# Simulated properties of Mg3Ga2B4O12, polymorph F3

The nominal charges in Mg3Ga2B4O12 are Mg +2, Ga +3, B +3 and O -2. A structure search gave the polymorphs and their orderings their names. “The learned potential” is the interatomic potential of that search. Our DFT code, like VASP, is a plane-wave DFT code. These logs supplement a report on the compound, whose other calculations supply the inputs that aren't derived here.

F3-1, one ordering of polymorph F3, as relaxed in r²SCAN+rVV10 with no U, in fractional coordinates:
P-1; a 3.119, b 7.619, c 8.721, α 78.8, β 79.9, γ 84.0
Mg 1d 0.500 0.000 0.000
Mg 2i 0.708 0.855 0.626
Ga 2i 0.093 0.691 0.966
B 2i 0.225 0.512 0.710
B 2i 0.882 0.811 0.290
O 2i 0.253 0.476 0.875
O 2i 0.989 0.858 0.125
O 2i 0.833 0.633 0.356
O 2i 0.240 0.681 0.637
O 2i 0.608 0.805 0.875
O 2i 0.825 0.939 0.381
Mg has 6 O at 1.98–2.24 Å; Ga has 5 O at 1.88–2.02 Å; B has 3 O at 1.33–1.43 Å.
By those neighbours, the Mg polyhedra share corners and edges with one another and form sheets; the Ga polyhedra share corners and edges with one another and form chains; the B polyhedra share corners with one another and form isolated groups. All the bonds between cations and anions together form a three-dimensional network.

F3-7, an ordering of polymorph F3, as relaxed in r²SCAN+rVV10 with no U, in fractional coordinates:
P1; a 8.624, b 9.044, c 9.629, α 96.6, β 111.8, γ 116.8
Mg 0.834 0.835 0.999
Mg 0.595 0.742 0.371
Mg 0.403 0.255 0.630
Mg 0.501 0.502 0.999
Mg 0.846 0.167 0.022
Mg 0.270 0.411 0.370
Mg 0.068 0.922 0.632
Mg 0.153 0.834 0.975
Mg 0.735 0.590 0.634
Ga 0.181 0.500 0.022
Ga 0.819 0.508 0.969
Ga 0.492 0.172 0.975
Ga 0.166 0.165 0.000
Ga 0.512 0.829 0.022
Ga 0.922 0.073 0.363
B 0.524 0.017 0.286
B 0.740 0.929 0.709
B 0.263 0.073 0.290
B 0.476 0.983 0.715
B 0.184 0.677 0.286
B 0.403 0.595 0.707
B 0.931 0.742 0.290
B 0.147 0.652 0.715
B 0.848 0.341 0.284
B 0.065 0.261 0.702
B 0.597 0.404 0.294
B 0.811 0.322 0.712
O 0.112 0.645 0.120
O 0.871 0.013 0.873
O 0.574 0.939 0.650
O 0.670 0.991 0.367
O 0.137 0.998 0.127
O 0.886 0.353 0.880
O 0.336 0.015 0.640
O 0.426 0.058 0.353
O 0.459 0.654 0.126
O 0.543 0.347 0.875
O 0.774 0.837 0.615
O 0.225 0.162 0.385
O 0.783 0.319 0.123
O 0.532 0.678 0.871
O 0.239 0.608 0.643
O 0.327 0.649 0.362
O 0.800 0.658 0.129
O 0.541 0.009 0.881
O 0.007 0.685 0.644
O 0.093 0.728 0.355
O 0.141 0.322 0.122
O 0.212 0.031 0.878
O 0.436 0.500 0.615
O 0.900 0.842 0.384
O 0.458 0.987 0.122
O 0.197 0.338 0.866
O 0.905 0.277 0.643
O 0.991 0.307 0.359
O 0.469 0.323 0.129
O 0.217 0.675 0.880
O 0.667 0.346 0.637
O 0.758 0.386 0.357
O 0.793 0.982 0.133
O 0.865 0.677 0.872
O 0.094 0.166 0.603
O 0.565 0.499 0.386
Mg has 6 O at 1.94–2.32 Å; Ga has 5 or 6 O at 1.85–2.27 Å (uncounted ones from 2.30); B has 3 O at 1.32–1.43 Å.
By those neighbours, the Mg polyhedra share corners and edges with one another and form sheets; the Ga polyhedra share corners and edges with one another and form sheets; the B polyhedra share corners with one another and form isolated groups. All the bonds between cations and anions together form a three-dimensional network.

A calculation below may use another cell or other axes, or relax the structure again.

## Charges and bonding of Mg3Ga2B4O12 in polymorph F3

Values are weighted means over 2 orderings of this polymorph, ordering F3-1 (P-1) (82%) and ordering F3-7 (P1) (18%), which together stand for 100% of its weight at 300 K. Each one's share includes the orderings that it stands for, which have no DFT of their own.

Bader's analysis divides space at the surfaces across which the electron density has no gradient, so that each nucleus has a basin. The basins were found in the density of all electrons, rebuilt from the projector-augmented waves, with the weights of Yu and Trinkle in critic2. The smooth valence density was then added up in them, since a grid can't resolve the cusps at the nuclei.

### Ordering F3-1 (P-1)

The cell has 21 atoms, and these vectors in Å, which fix the axes x, y and z and all fractional coordinates: a₁ = (3.1188, -0.0382, -0.0238); a₂ = (-0.7020, 7.5867, -0.0063); a₃ = (-1.5364, -1.5056, 8.4604). The density is that of r²SCAN+rVV10 in VASP at 600 eV, on an 8×3×3 mesh of k-points, and is tabulated on a grid of 54×128×150 points.

```
       N       E                     dE             d eps       ncg     rms          rms(c)
DAV:   1    -0.188126281570E+03   -0.18813E+03   -0.37624E+00  7712   0.183E+01    0.175E+00
DAV:   2    -0.188112820110E+03    0.13461E-01   -0.27583E-01 10216   0.481E+00    0.266E+00
DAV:   3    -0.188116177266E+03   -0.33572E-02   -0.22205E-02  8944   0.946E-01    0.275E+00
DAV:   4    -0.188116346655E+03   -0.16939E-03   -0.25140E-03 10936   0.302E-01    0.322E+00
DAV:   5    -0.188113449305E+03    0.28973E-02   -0.33717E-02  9104   0.134E+00    0.723E-01
DAV:   6    -0.188112944715E+03    0.50459E-03   -0.36251E-03 10944   0.431E-01    0.551E-01
DAV:   7    -0.188112324092E+03    0.62062E-03   -0.61860E-04  9952   0.123E-01    0.432E-01
DAV:   8    -0.188111400550E+03    0.92354E-03   -0.33198E-04 10468   0.200E-01    0.549E-01
DAV:   9    -0.188111322599E+03    0.77951E-04   -0.24757E-04 10104   0.163E-01    0.466E-01
DAV:  10    -0.188111306076E+03    0.16523E-04   -0.21489E-05  6012   0.437E-02    0.485E-01
DAV:  11    -0.188111442988E+03   -0.13691E-03   -0.74750E-05  8472   0.119E-01    0.321E-01
DAV:  12    -0.188111796473E+03   -0.35349E-03   -0.16354E-04  9988   0.142E-01    0.374E-02
DAV:  13    -0.188111839441E+03   -0.42968E-04   -0.18629E-05  5806   0.433E-02    0.142E-02
DAV:  14    -0.188111838138E+03    0.13035E-05   -0.32749E-06  4766   0.258E-02
   1 F= -.18811184E+03 E0= -.18811184E+03  d E =-.646788E-12
```

This is critic2's table, with the atoms in order of atomic number. Volumes are in bohr³, each of 0.14818 Å³. The last column has the valence electrons in each basin, and the columns cp, ncp and mult, which label the sites, aren't used. Nor are Pop and Lap, the sums of the whole density and its Laplacian, which the cusps spoil.

```
* Integrated atomic properties
# Integrable properties 1 to 4
# Id   cp   ncp   Name  Z   mult     Volume            Pop             Lap          electrons
  1    1    1      B    5   --   1.03427326E+01  2.58585475E+00  8.60489796E-03  5.97483487E-01
  2    2    2      B    5   --   1.08495150E+01  2.59690586E+00 -4.24627003E-04  6.05224623E-01
  3    3    2      B    5   --   1.08495150E+01  2.59690586E+00 -4.24627003E-04  6.05224623E-01
  4    4    1      B    5   --   1.03427326E+01  2.58585475E+00  8.60489796E-03  5.97483487E-01
  5    5    3      O    8   --   8.13879092E+01  9.50627532E+00 -1.02440955E-01  7.46979081E+00
  6    6    4      O    8   --   8.84023841E+01  9.61140413E+00 -8.82515857E-02  7.57866528E+00
  7    7    5      O    8   --   9.92009373E+01  9.63741433E+00 -5.82529164E-02  7.62252551E+00
  8    8    6      O    8   --   9.95114868E+01  9.61602537E+00  1.62967823E-01  7.60855805E+00
  9    9    4      O    8   --   8.84023841E+01  9.61140413E+00 -8.82515857E-02  7.57866528E+00
  10   10   3      O    8   --   8.13879092E+01  9.50627532E+00 -1.02440955E-01  7.46979081E+00
  11   11   6      O    8   --   9.95114868E+01  9.61602537E+00  1.62967823E-01  7.60855805E+00
  12   12   5      O    8   --   9.92009373E+01  9.63741433E+00 -5.82529164E-02  7.62252551E+00
  13   13   7      O    8   --   8.53439159E+01  9.45972460E+00  2.93051041E-01  7.39020135E+00
  14   14   7      O    8   --   8.53439159E+01  9.45972460E+00  2.93051041E-01  7.39020135E+00
  15   15   8      O    8   --   1.00585761E+02  9.67272895E+00  1.38802988E-01  7.62821223E+00
  16   16   8      O    8   --   1.00585761E+02  9.67272895E+00  1.38802988E-01  7.62821223E+00
  17   17   9      Mg   12  --   3.01484364E+01  1.11778631E+01 -4.84108543E-01  3.26978313E-01
  18   18   10     Mg   12  --   3.25418437E+01  1.02597966E+01 -1.25818310E-01  2.95654543E-01
  19   19   10     Mg   12  --   3.25418437E+01  1.02597966E+01 -1.25818310E-01  2.95654543E-01
  20   20   11     Ga   31  --   5.03187740E+01  2.81994771E+01  1.38159159E-02  1.10401927E+01
  21   21   11     Ga   31  --   5.03187740E+01  2.81994771E+01  1.38159159E-02  1.10401927E+01
------------------------------------------------------------------------------------------------
  Sum                            1.34711896E+03  2.13469077E+02 -1.23937249E-11  1.15999996E+02
```

critic2 took 3.8 s, reading the grids included, with 16 threads (AMD EPYC).

The basins hold 116.000 of the cell's 116 valence electrons, and fill 199.62 of its 199.62 Å³. An atom's charge is the valence count that the calculation gives it, less the electrons N in its basin. Its radius is that of a sphere of the basin's volume.

| Site | Atoms | Fractional position | Valence | N | Charge (e) | Volume (Å³) | Radius (Å) |
| --- | --- | --- | --- | --- | --- | --- | --- |
| Mg1 | 1 | 0.500 0.000 0.000 | 2 | 0.327 | +1.673 | 4.47 | 1.02 |
| Mg2 | 2 | 0.667 0.855 0.374 | 2 | 0.296 | +1.704 | 4.82 | 1.05 |
| Ga | 2 | 0.941 0.691 0.034 | 13 | 11.040 | +1.960 | 7.46 | 1.21 |
| B1 | 2 | 0.065 0.512 0.290 | 3 | 0.598 | +2.402 | 1.53 | 0.72 |
| B2 | 2 | 0.828 0.811 0.710 | 3 | 0.605 | +2.395 | 1.61 | 0.73 |
| O1 | 2 | 0.872 0.476 0.125 | 6 | 7.470 | -1.470 | 12.06 | 1.42 |
| O2 | 2 | 0.886 0.858 0.875 | 6 | 7.579 | -1.579 | 13.10 | 1.46 |
| O3 | 2 | 0.812 0.633 0.644 | 6 | 7.622 | -1.622 | 14.70 | 1.52 |
| O4 | 2 | 0.123 0.681 0.363 | 6 | 7.609 | -1.609 | 14.75 | 1.52 |
| O5 | 2 | 0.517 0.805 0.125 | 6 | 7.390 | -1.390 | 12.65 | 1.45 |
| O6 | 2 | 0.794 0.939 0.619 | 6 | 7.628 | -1.628 | 14.91 | 1.53 |

For an error bar the charges were found again in r²SCAN with lighter settings: 500 eV, a 3×2×1 mesh, a grid of 48×108×120 points and no rVV10.

```
* Integrated atomic properties
# Integrable properties 1 to 4
# Id   cp   ncp   Name  Z   mult     Volume            Pop             Lap          electrons
  1    1    1      B    5   --   1.03568527E+01  2.59983397E+00  6.52603260E-02  6.03419267E-01
  2    2    2      B    5   --   1.07280349E+01  2.59581761E+00 -1.93057384E-02  6.07604750E-01
  3    3    2      B    5   --   1.07280349E+01  2.59581761E+00 -1.93057384E-02  6.07604750E-01
  4    4    1      B    5   --   1.03568527E+01  2.59983397E+00  6.52603260E-02  6.03419267E-01
  5    5    3      O    8   --   8.12165900E+01  9.47830913E+00 -1.04231716E-01  7.46515280E+00
  6    6    4      O    8   --   8.81878993E+01  9.58022177E+00  4.50689276E-01  7.57487719E+00
  7    7    5      O    8   --   9.93339538E+01  9.61596707E+00 -8.08917825E-02  7.62088282E+00
  8    8    6      O    8   --   9.94255752E+01  9.58784048E+00 -2.27400477E-01  7.60537398E+00
  9    9    4      O    8   --   8.81878993E+01  9.58022177E+00  4.50689276E-01  7.57487719E+00
  10   10   3      O    8   --   8.12165900E+01  9.47830913E+00 -1.04231716E-01  7.46515280E+00
  11   11   6      O    8   --   9.94255752E+01  9.58784048E+00 -2.27400477E-01  7.60537398E+00
  12   12   5      O    8   --   9.93339538E+01  9.61596707E+00 -8.08917825E-02  7.62088282E+00
  13   13   7      O    8   --   8.52465559E+01  9.55303094E+00 -7.25300280E-01  7.39016791E+00
  14   14   7      O    8   --   8.52465559E+01  9.55303094E+00 -7.25300280E-01  7.39016791E+00
  15   15   8      O    8   --   1.00528891E+02  9.63918400E+00  9.80882947E-02  7.62750615E+00
  16   16   8      O    8   --   1.00528891E+02  9.63918400E+00  9.80882947E-02  7.62750615E+00
  17   17   9      Mg   12  --   3.03992421E+01  1.19739322E+01  3.21750880E-01  3.29060259E-01
  18   18   10     Mg   12  --   3.27562119E+01  1.03844040E+01  1.45037121E-03  2.97030540E-01
  19   19   10     Mg   12  --   3.27562119E+01  1.03844040E+01  1.45037121E-03  2.97030540E-01
  20   20   11     Ga   31  --   5.05792917E+01  2.82917088E+01  3.80766286E-01  1.10434518E+01
  21   21   11     Ga   31  --   5.05792917E+01  2.82917088E+01  3.80766286E-01  1.10434518E+01
------------------------------------------------------------------------------------------------
  Sum                            1.34711896E+03  2.14626568E+02  7.71405162E-12  1.15999995E+02
```

critic2 took 2.8 s, reading the grids included, with 16 threads (Intel(R) Xeon(R) Processor).

Then they were found with those settings in the hybrid HSE06.

```
       N       E                     dE             d eps       ncg     rms          rms(c)
DAV:   1    -0.178077497303E+03   -0.17808E+03   -0.11506E+00   868   0.136E+01    0.986E-01
DAV:   2    -0.178101606601E+03   -0.24109E-01   -0.24108E-01   716   0.339E+00    0.223E+00
DAV:   3    -0.178100864014E+03    0.74259E-03   -0.18837E-02   860   0.104E+00    0.194E+00
DAV:   4    -0.178101121137E+03   -0.25712E-03   -0.37317E-03   752   0.439E-01    0.156E+00
DAV:   5    -0.178101380311E+03   -0.25917E-03   -0.47613E-04   412   0.178E-01    0.120E+00
DAV:   6    -0.178101521082E+03   -0.14077E-03   -0.33774E-04   356   0.117E-01    0.927E-01
DAV:   7    -0.178101610477E+03   -0.89395E-04   -0.18783E-04   320   0.131E-01    0.708E-01
DAV:   8    -0.178101669549E+03   -0.59073E-04   -0.16982E-04   320   0.926E-02    0.549E-01
DAV:   9    -0.178101709829E+03   -0.40280E-04   -0.11902E-04   360   0.100E-01    0.424E-01
DAV:  10    -0.178101736590E+03   -0.26761E-04   -0.96154E-05   320   0.723E-02    0.333E-01
DAV:  11    -0.178101754889E+03   -0.18298E-04   -0.69475E-05   320   0.745E-02    0.260E-01
DAV:  12    -0.178101767099E+03   -0.12210E-04   -0.54964E-05   320   0.537E-02    0.207E-01
DAV:  13    -0.178101775377E+03   -0.82780E-05   -0.40033E-05   320   0.557E-02    0.163E-01
DAV:  14    -0.178101781082E+03   -0.57057E-05   -0.31320E-05   320   0.385E-02
   1 F= -.17810178E+03 E0= -.17810178E+03  d E =-.163038E-12
```

```
* Integrated atomic properties
# Integrable properties 1 to 4
# Id   cp   ncp   Name  Z   mult     Volume            Pop             Lap          electrons
  1    1    1      B    5   --   1.06002639E+01  2.61425875E+00  6.64823094E-02  6.17797507E-01
  2    2    2      B    5   --   1.09787908E+01  2.61075998E+00 -2.44524519E-02  6.22399482E-01
  3    3    2      B    5   --   1.09787907E+01  2.61075996E+00 -2.44524501E-02  6.22399477E-01
  4    4    1      B    5   --   1.06002636E+01  2.61425873E+00  6.64823074E-02  6.17797499E-01
  5    5    3      O    8   --   8.14091982E+01  9.48243071E+00 -9.85331395E-02  7.46901365E+00
  6    6    4      O    8   --   8.81486775E+01  9.57697686E+00  4.60563262E-01  7.57161776E+00
  7    7    5      O    8   --   9.92214429E+01  9.60705071E+00 -7.69136653E-02  7.61223297E+00
  8    8    6      O    8   --   9.92808979E+01  9.58128970E+00 -2.65698304E-01  7.59922458E+00
  9    9    4      O    8   --   8.81486777E+01  9.57697680E+00  4.60563649E-01  7.57161778E+00
  10   10   3      O    8   --   8.14091983E+01  9.48243068E+00 -9.85331840E-02  7.46901366E+00
  11   11   6      O    8   --   9.92808989E+01  9.58128990E+00 -2.65698456E-01  7.59922462E+00
  12   12   5      O    8   --   9.92214436E+01  9.60705066E+00 -7.69136493E-02  7.61223306E+00
  13   13   7      O    8   --   8.53857886E+01  9.55719128E+00 -7.32999801E-01  7.39424331E+00
  14   14   7      O    8   --   8.53857901E+01  9.55719128E+00 -7.33000148E-01  7.39424341E+00
  15   15   8      O    8   --   1.00370875E+02  9.63164608E+00  8.38310916E-02  7.62024368E+00
  16   16   8      O    8   --   1.00370875E+02  9.63164616E+00  8.38312372E-02  7.62024364E+00
  17   17   9      Mg   12  --   3.04948526E+01  1.19807877E+01  3.04352660E-01  3.35401527E-01
  18   18   10     Mg   12  --   3.28810206E+01  1.03906803E+01  3.30497727E-02  3.02555361E-01
  19   19   10     Mg   12  --   3.28810205E+01  1.03906803E+01  3.30497751E-02  3.02555369E-01
  20   20   11     Ga   31  --   5.00350948E+01  2.82705737E+01  4.02494542E-01  1.10229681E+01
  21   21   11     Ga   31  --   5.00350939E+01  2.82705735E+01  4.02494641E-01  1.10229681E+01
------------------------------------------------------------------------------------------------
  Sum                            1.34711896E+03  2.14626504E+02 -7.15316695E-13  1.15999995E+02
```

The error bar is the root of the sum of the squares of the two changes in each element's mean. It covers the settings and the choice between these two functionals, and not the choice of how to divide space.

| Element | First run (e) | Lighter settings (e) | HSE06 (e) | ± |
| --- | --- | --- | --- | --- |
| Mg | +1.694 | +1.692 | +1.686 | 0.006 |
| Ga | +1.960 | +1.957 | +1.977 | 0.021 |
| B | +2.399 | +2.394 | +2.380 | 0.015 |
| O | -1.550 | -1.547 | -1.544 | 0.004 |

Hirshfeld's rule divides space otherwise. It shares the density at each point among the atoms in proportion to their free, neutral densities, and usually gives smaller charges. Here it was applied to the smooth valence density of the first run.

```
* Integrated atomic properties
# Integrable properties 1 to 4
# Id   cp   ncp   Name  Z   mult     Volume            Pop             Lap          electrons
  1    1    1      B    5   --   6.71679473E+01  4.71115861E+00  4.10056803E+00  2.73961459E+00
  2    2    2      B    5   --   6.60503554E+01  4.70317617E+00  3.99258516E+00  2.72404159E+00
  3    3    2      B    5   --   6.60503554E+01  4.70317617E+00  3.99258516E+00  2.72404159E+00
  4    4    1      B    5   --   6.71679473E+01  4.71115861E+00  4.10056803E+00  2.73961459E+00
  5    5    3      O    8   --   4.82661801E+01  8.28970061E+00 -2.77971990E+00  6.24324663E+00
  6    6    4      O    8   --   4.88367707E+01  8.28238440E+00 -3.02471852E+00  6.23411861E+00
  7    7    5      O    8   --   5.64569426E+01  8.21292583E+00 -2.91627112E+00  6.18412093E+00
  8    8    6      O    8   --   5.52190299E+01  8.29928531E+00 -2.82537385E+00  6.27281912E+00
  9    9    4      O    8   --   4.88367707E+01  8.28238440E+00 -3.02471852E+00  6.23411861E+00
  10   10   3      O    8   --   4.82661801E+01  8.28970061E+00 -2.77971990E+00  6.24324663E+00
  11   11   6      O    8   --   5.52190299E+01  8.29928531E+00 -2.82537385E+00  6.27281912E+00
  12   12   5      O    8   --   5.64569426E+01  8.21292583E+00 -2.91627112E+00  6.18412093E+00
  13   13   7      O    8   --   5.01269213E+01  8.38074709E+00 -2.57504823E+00  6.29639781E+00
  14   14   7      O    8   --   5.01269213E+01  8.38074709E+00 -2.57504823E+00  6.29639781E+00
  15   15   8      O    8   --   5.30210922E+01  8.30365051E+00 -3.05836059E+00  6.24383647E+00
  16   16   8      O    8   --   5.30210922E+01  8.30365051E+00 -3.05836059E+00  6.24383647E+00
  17   17   9      Mg   12  --   8.15678842E+01  1.25692711E+01  3.71905322E+00  1.77564516E+00
  18   18   10     Mg   12  --   9.38754982E+01  1.16207704E+01  3.77931883E+00  1.69237399E+00
  19   19   10     Mg   12  --   9.38754982E+01  1.16207704E+01  3.77931883E+00  1.69237399E+00
  20   20   11     Ga   31  --   9.37547980E+01  2.96461041E+01  3.44749357E+00  1.24816054E+01
  21   21   11     Ga   31  --   9.37547980E+01  2.96461041E+01  3.44749357E+00  1.24816054E+01
------------------------------------------------------------------------------------------------
  Sum                            1.34711896E+03  2.13469077E+02  1.81255011E-11  1.15999996E+02
```

critic2 took 12.6 s, reading the grids included, with 16 threads (AMD EPYC).

| Element | Valence | Mean N | Hirshfeld charge (e) | Bader charge (e) |
| --- | --- | --- | --- | --- |
| Mg | 2 | 1.720 | +0.280 | +1.694 |
| Ga | 13 | 12.482 | +0.518 | +1.960 |
| B | 3 | 2.732 | +0.268 | +2.399 |
| O | 6 | 6.246 | -0.246 | -1.550 |

The nominal charges are oxidation states that were assumed with the composition, and not calculated, so they need not be this structure's. Against them the mean Bader charges are Mg +1.69 for +2 (85%), Ga +1.96 for +3 (65%), B +2.40 for +3 (80%) and O -1.55 for -2 (77%).

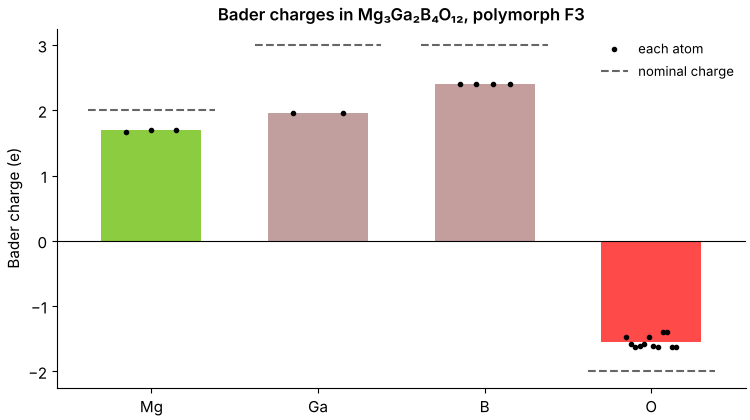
Ordering F3-1 (P-1). The Bader charge of each atom (dots) and each element's mean (bars), with the assumed nominal charges (dashed).

Neighbours are pairs with no third atom in the sphere that they span, and within 1.2 times either atom's nearest distance, with each distance scaled by the two covalent radii. A contact with under a fifth of the density of the densest one between the same elements is left out, as is one whose line dips twice. Along each pair's straight line the density of all electrons was interpolated, and its least value found. That lies close to the bond critical point of an unbent bond. It is low where closed shells touch, and higher where electrons are shared. Its place divides the distance into two radii.

| Pair | Distance (Å) | In the cell | Least density (e/Å³) | First radius (Å) | Second radius (Å) |
| --- | --- | --- | --- | --- | --- |
| B1–O4 | 1.328 | 2 | 1.611 | 0.44 | 0.89 |
| B2–O6 | 1.359 | 2 | 1.488 | 0.45 | 0.91 |
| B1–O3 | 1.376 | 2 | 1.380 | 0.45 | 0.92 |
| B2–O3 | 1.380 | 2 | 1.369 | 0.46 | 0.92 |
| B2–O2 | 1.401 | 2 | 1.304 | 0.46 | 0.94 |
| B1–O1 | 1.428 | 2 | 1.210 | 0.47 | 0.96 |
| Ga–O5 | 1.878 | 2 | 0.779 | 0.90 | 0.98 |
| Ga–O5 | 1.884 | 2 | 0.763 | 0.90 | 0.98 |
| Ga–O1 | 1.939 | 2 | 0.672 | 0.93 | 1.01 |
| Ga–O1 | 1.945 | 2 | 0.650 | 0.93 | 1.01 |
| Ga–O2 | 2.024 | 2 | 0.544 | 0.97 | 1.05 |
| Mg1–O5 | 1.977 | 2 | 0.361 | 0.85 | 1.13 |
| Mg2–O4 | 2.016 | 2 | 0.305 | 0.89 | 1.13 |
| Mg2–O4 | 2.044 | 2 | 0.285 | 0.88 | 1.17 |
| Mg1–O2 | 2.046 | 2 | 0.286 | 0.88 | 1.17 |
| Mg2–O6 | 2.083 | 2 | 0.268 | 0.90 | 1.19 |
| Mg2–O5 | 2.106 | 2 | 0.246 | 0.91 | 1.20 |
| Mg1–O2 | 2.115 | 2 | 0.239 | 0.91 | 1.21 |
| Mg2–O6 | 2.164 | 2 | 0.209 | 0.93 | 1.23 |
| Mg2–O6 | 2.237 | 2 | 0.174 | 0.96 | 1.28 |

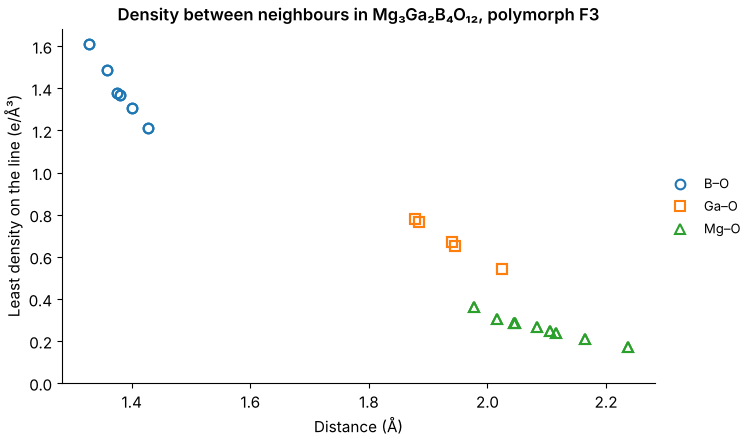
Ordering F3-1 (P-1). The least electron density on the straight line between each pair of neighbours, against their distance.

This is the density in e/Å³ along the densest contact of each pair of elements, against the share of the way from the first atom to the second.

| Share | B–O, 1.33 Å | Ga–O, 1.88 Å | Mg–O, 1.98 Å |
| --- | --- | --- | --- |
| 0.15 | 13.3 | 51.3 | 18.6 |
| 0.20 | 4.83 | 23.9 | 7.88 |
| 0.25 | 2.34 | 9.81 | 3.21 |
| 0.30 | 1.69 | 4.08 | 1.33 |
| 0.35 | 1.62 | 1.9 | 0.627 |
| 0.40 | 1.77 | 1.08 | 0.394 |
| 0.45 | 2.02 | 0.813 | 0.367 |
| 0.50 | 2.36 | 0.79 | 0.451 |
| 0.55 | 2.78 | 0.919 | 0.627 |
| 0.60 | 3.33 | 1.2 | 0.923 |
| 0.65 | 4.03 | 1.67 | 1.41 |
| 0.70 | 4.89 | 2.4 | 2.15 |
| 0.75 | 5.88 | 3.46 | 3.29 |
| 0.80 | 7.27 | 4.88 | 4.92 |
| 0.85 | 12.4 | 6.71 | 6.97 |

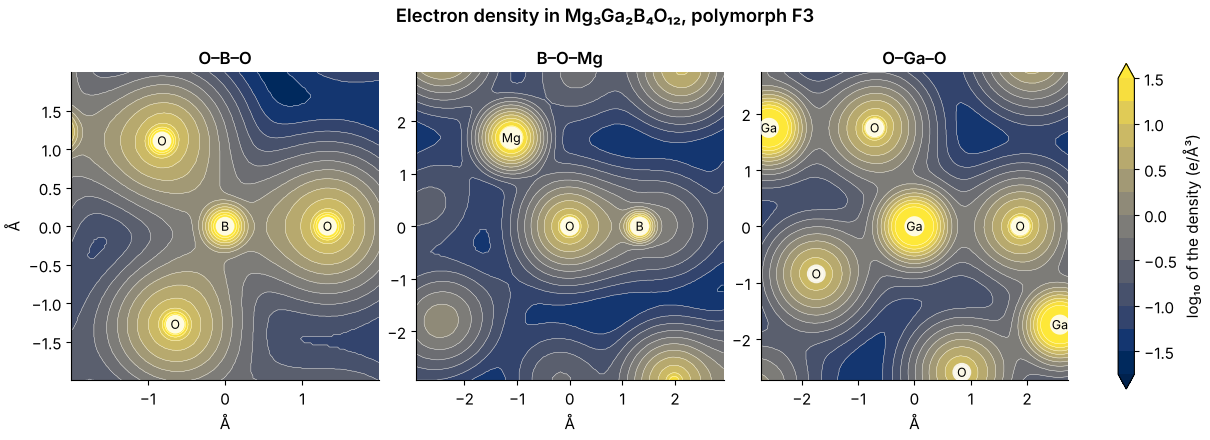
Ordering F3-1 (P-1). The density of all electrons in planes through O–B–O, B–O–Mg and O–Ga–O, with contours a quarter of a decade apart. Atoms within 0.35 Å of a plane are labelled.

The electron localisation function, ELF, is near 1 where electrons pair, 0.5 in a uniform gas, and near 0 between closed shells. It was found from the smooth valence orbitals on a grid of 20×48×54 points, so it is only qualitative near a nucleus, and means nothing inside the cores. These are its values along the same lines.

| Share | B–O | Ga–O | Mg–O |
| --- | --- | --- | --- |
| 0.25 | 0.50 | 0.05 | 0.07 |
| 0.30 | 0.71 | 0.11 | 0.20 |
| 0.35 | 0.82 | 0.16 | 0.38 |
| 0.40 | 0.86 | 0.18 | 0.55 |
| 0.45 | 0.87 | 0.19 | 0.68 |
| 0.50 | 0.88 | 0.32 | 0.76 |
| 0.55 | 0.87 | 0.55 | 0.82 |
| 0.60 | 0.85 | 0.75 | 0.85 |
| 0.65 | 0.81 | 0.82 | 0.87 |
| 0.70 | 0.73 | 0.82 | 0.88 |
| 0.75 | 0.62 | 0.79 | 0.85 |

| Pair | Mean ELF where the density is least |
| --- | --- |
| B–O | 0.76 |
| Ga–O | 0.22 |
| Mg–O | 0.58 |

Only the outer shell of Mg and B counts in this ELF, which raises it beside those elements even where a bond is ionic. A high value there doesn't show covalent bonding.

Its maxima above 0.6 that lie over 0.45 Å from every nucleus mark bonding pairs, lone pairs, or the closed outer shell of an anion or a cation. One this close to a heavy atom can lie inside its core. In a void with almost no density the function is unreliable. Those over 0.5 Å beyond the nearest atom's covalent radius aren't listed. This is the highest beside each site.

| Nearest site | ELF | Fractional position | Distance (Å) | Next nearest | Its distance (Å) |
| --- | --- | --- | --- | --- | --- |
| O3 | 0.91 | 0.250 0.375 0.426 | 0.60 | B2 | 1.66 |
| B1 | 0.89 | 0.150 0.438 0.315 | 0.70 | O3 | 0.70 |
| O2 | 0.89 | 0.850 0.833 0.796 | 0.67 | B2 | 0.73 |
| B2 | 0.88 | 0.800 0.875 0.667 | 0.67 | O6 | 0.69 |
| O1 | 0.88 | 0.950 0.479 0.204 | 0.68 | B1 | 0.76 |
| O6 | 0.88 | 0.250 0.083 0.463 | 0.69 | Mg2 | 1.39 |
| O5 | 0.88 | 0.550 0.812 0.204 | 0.67 | Mg2 | 1.44 |
| O4 | 0.88 | 0.250 0.708 0.426 | 0.61 | B1 | 1.73 |

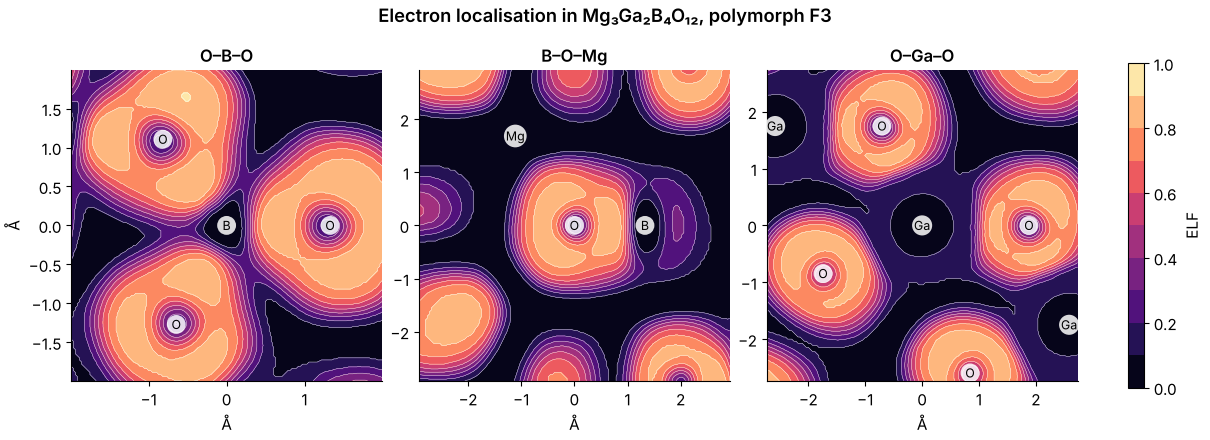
Ordering F3-1 (P-1). The electron localisation function of the valence electrons in planes through O–B–O, B–O–Mg and O–Ga–O. Atoms within 0.35 Å of a plane are labelled, and values inside their cores mean nothing. Any specks or ragged edges where the density is low are numerical noise.

VASP averages an electron's electrostatic energy in the smooth density over a small sphere round each nucleus. Between atoms of one element, a lower energy tends to bind the core electrons more tightly. It isn't a core level, which also feels exchange and correlation, and the true shape of the atom's own shells inside its sphere. So calculated core levels can split by more or less. These are VASP's values in eV, with the atoms in order of atomic number.

```
 average (electrostatic) potential at core
       1 -29.2969       2 -29.4887       3 -29.4888       4 -29.2970       5-120.1187
       6-119.8064       7-119.7034       8-118.3912       9-119.8064      10-120.1187
      11-118.3912      12-119.7034      13-119.2642      14-119.2642      15-118.9877
      16-118.9877      17 -38.2548      18 -37.9354      19 -37.9354      20-116.1575
      21-116.1575
```

| Site | Energy at the core (eV) | Below the element's mean (eV) | Madelung potential of the Bader charges (V) | Of the nominal charges (V) |
| --- | --- | --- | --- | --- |
| Mg1 | -38.255 | +0.21 | -18.87 | -23.24 |
| Mg2 | -37.935 | -0.11 | -21.96 | -27.51 |
| Ga | -116.157 | 0.00 | -21.63 | -31.32 |
| B1 | -29.297 | -0.10 | -34.24 | -42.76 |
| B2 | -29.489 | +0.10 | -34.43 | -43.33 |
| O1 | -120.119 | +0.74 | +23.14 | +32.80 |
| O2 | -119.806 | +0.43 | +24.05 | +30.66 |
| O3 | -119.703 | +0.32 | +25.59 | +31.65 |
| O4 | -118.391 | -0.99 | +21.67 | +26.25 |
| O5 | -119.264 | -0.11 | +18.49 | +26.65 |
| O6 | -118.988 | -0.39 | +21.38 | +25.10 |

The Madelung potentials are Ewald sums over point charges at the other nuclei. A higher one binds electrons more tightly, but it leaves out the atom's own charge and the shapes of its neighbours, so it need not follow small shifts. Their energy, E = ½ Σ qV, is -22.34 eV per atom with the Bader charges and -36.99 with the nominal ones.

### Ordering F3-7 (P1)

The cell has 63 atoms, and these vectors in Å, which fix the axes x, y and z and all fractional coordinates: a₁ = (8.6239, -0.0011, -0.0022); a₂ = (-4.0833, 8.0700, 0.0266); a₃ = (-3.5775, -3.0779, 8.3937). The density is that of r²SCAN+rVV10 in VASP at 600 eV, on a 3×3×2 mesh of k-points, and is tabulated on a grid of 144×160×162 points.

```
       N       E                     dE             d eps       ncg     rms          rms(c)
DAV:   1    -0.564122164703E+03   -0.56412E+03   -0.11458E+01  6064   0.189E+01    0.289E+00
DAV:   2    -0.564087523715E+03    0.34641E-01   -0.84875E-01  7720   0.559E+00    0.411E+00
DAV:   3    -0.564099021871E+03   -0.11498E-01   -0.11308E-01  7664   0.142E+00    0.420E+00
DAV:   4    -0.564111687449E+03   -0.12666E-01   -0.53140E-02  8216   0.291E+00    0.355E+00
DAV:   5    -0.564131807774E+03   -0.20120E-01   -0.12792E-01  8320   0.332E+00    0.337E+00
DAV:   6    -0.564091929275E+03    0.39878E-01   -0.97540E-02  8136   0.336E+00    0.905E-01
DAV:   7    -0.564090149513E+03    0.17798E-02   -0.17199E-02  8136   0.869E-01    0.515E-01
DAV:   8    -0.564090963389E+03   -0.81388E-03   -0.37411E-03  8136   0.363E-01    0.629E-01
DAV:   9    -0.564089134718E+03    0.18287E-02   -0.23383E-03  7472   0.592E-01    0.495E-01
DAV:  10    -0.564088031948E+03    0.11028E-02   -0.40447E-03  8024   0.733E-01    0.251E-01
DAV:  11    -0.564088248584E+03   -0.21664E-03   -0.15806E-03  8360   0.181E-01    0.161E-01
DAV:  12    -0.564088294394E+03   -0.45810E-04   -0.26830E-04  4928   0.657E-02    0.159E-01
DAV:  13    -0.564088295132E+03   -0.73836E-06   -0.42148E-05  4592   0.164E-02
   1 F= -.56408830E+03 E0= -.56408830E+03  d E =-.103328E-18
```

This is critic2's table, with the atoms in order of atomic number. Volumes are in bohr³, each of 0.14818 Å³. The last column has the valence electrons in each basin, and the columns cp, ncp and mult, which label the sites, aren't used. Nor are Pop and Lap, the sums of the whole density and its Laplacian, which the cusps spoil.

```
* Integrated atomic properties
# Integrable properties 1 to 4
# Id   cp   ncp   Name  Z   mult     Volume            Pop             Lap          electrons
  1    1    1      B    5   --   1.02323091E+01  2.58801993E+00 -2.24885623E-01  5.96158001E-01
  2    2    2      B    5   --   1.03073512E+01  2.59136775E+00 -1.92266504E-01  5.97579714E-01
  3    3    3      B    5   --   1.02938946E+01  2.59430686E+00 -3.02298524E-01  5.97595025E-01
  4    4    4      B    5   --   1.03380029E+01  2.59235773E+00 -4.55693443E-01  6.00089671E-01
  5    5    5      B    5   --   1.02839123E+01  2.59079350E+00 -3.56947906E-01  5.98399159E-01
  6    6    6      B    5   --   1.02793490E+01  2.59133996E+00 -2.67612565E-01  5.99034260E-01
  7    7    7      B    5   --   1.03485845E+01  2.59521655E+00 -2.90939549E-01  5.96768470E-01
  8    8    8      B    5   --   1.02022741E+01  2.59407744E+00 -2.86675296E-01  6.00085735E-01
  9    9    9      B    5   --   1.01790160E+01  2.58851892E+00 -2.41371685E-01  5.94893508E-01
  10   10   10     B    5   --   1.03173173E+01  2.58935817E+00 -2.44135856E-02  5.97840146E-01
  11   11   11     B    5   --   1.04156044E+01  2.59268410E+00 -1.21541544E-01  6.00104657E-01
  12   12   12     B    5   --   1.02154263E+01  2.58927017E+00 -3.15785332E-01  5.98353646E-01
  13   13   13     O    8   --   8.15737788E+01  9.51040032E+00  4.60021498E-01  7.50475340E+00
  14   14   14     O    8   --   8.58202833E+01  9.59901884E+00  3.35853365E-02  7.58453056E+00
  15   15   15     O    8   --   9.73624001E+01  9.61321828E+00  9.71550990E-01  7.62414590E+00
  16   16   16     O    8   --   9.16803497E+01  9.54736722E+00 -1.56427827E+00  7.54193188E+00
  17   17   17     O    8   --   8.58915808E+01  9.61374951E+00 -3.13208128E-01  7.58930485E+00
  18   18   18     O    8   --   8.10225412E+01  9.50218838E+00 -7.06489591E-01  7.50393326E+00
  19   19   19     O    8   --   9.85049523E+01  9.62504537E+00  1.28978439E+00  7.60870842E+00
  20   20   20     O    8   --   9.69697376E+01  9.63579294E+00 -6.57173585E-02  7.61908700E+00
  21   21   21     O    8   --   8.54902505E+01  9.42150470E+00 -1.48140865E-01  7.40742088E+00
  22   22   22     O    8   --   8.47481348E+01  9.42124538E+00  1.50038031E+00  7.40297597E+00
  23   23   23     O    8   --   9.84412208E+01  9.64440994E+00  1.07242218E+00  7.63040551E+00
  24   24   24     O    8   --   9.41143359E+01  9.60770577E+00 -2.08783543E+00  7.58890900E+00
  25   25   25     O    8   --   8.32049789E+01  9.58730006E+00  5.00590614E-01  7.55057483E+00
  26   26   26     O    8   --   8.52922262E+01  9.59118273E+00 -4.89662739E-02  7.57469698E+00
  27   27   27     O    8   --   9.62632476E+01  9.64301244E+00 -1.35323491E-02  7.62485795E+00
  28   28   28     O    8   --   9.95022344E+01  9.63554855E+00  1.39988873E+00  7.60853476E+00
  29   29   29     O    8   --   8.64403625E+01  9.61991787E+00  4.33221058E-01  7.58341305E+00
  30   30   30     O    8   --   8.15577815E+01  9.52523233E+00  1.30359147E+00  7.52372191E+00
  31   31   31     O    8   --   1.00767304E+02  9.63066216E+00  6.29470397E-01  7.61539877E+00
  32   32   32     O    8   --   9.73777172E+01  9.61386794E+00  3.56449898E-01  7.62087150E+00
  33   33   33     O    8   --   8.58602476E+01  9.41514511E+00 -6.41827173E-02  7.40020769E+00
  34   34   34     O    8   --   8.51715945E+01  9.40409820E+00 -4.62675789E-01  7.38754705E+00
  35   35   35     O    8   --   9.84535066E+01  9.66482599E+00  2.44194055E+00  7.62894468E+00
  36   36   36     O    8   --   9.30772106E+01  9.58094462E+00  3.14760896E+00  7.56819404E+00
  37   37   37     O    8   --   8.19999206E+01  9.60180239E+00 -4.85455520E-01  7.53747967E+00
  38   38   38     O    8   --   8.33579514E+01  9.57306564E+00  2.52323625E-02  7.54377256E+00
  39   39   39     O    8   --   9.44934741E+01  9.64431391E+00 -3.20194334E-02  7.62302434E+00
  40   40   40     O    8   --   9.32280078E+01  9.55056867E+00 -4.67485538E-01  7.54136302E+00
  41   41   41     O    8   --   8.17703337E+01  9.54453333E+00 -1.94492893E-01  7.53604005E+00
  42   42   42     O    8   --   8.12373175E+01  9.54625255E+00  1.38877883E-01  7.54185808E+00
  43   43   43     O    8   --   9.73551737E+01  9.63483793E+00  4.51896856E-02  7.60736315E+00
  44   44   44     O    8   --   9.61725437E+01  9.62378202E+00 -4.58014633E-01  7.61858801E+00
  45   45   45     O    8   --   8.47115894E+01  9.43279051E+00  1.46509637E+00  7.41214678E+00
  46   46   46     O    8   --   8.96596997E+01  9.53002772E+00  2.43992619E-01  7.48487752E+00
  47   47   47     O    8   --   9.25319403E+01  9.56060525E+00 -1.82169207E+00  7.55361715E+00
  48   48   48     O    8   --   9.91495044E+01  9.64331165E+00  3.00906132E+00  7.62839785E+00
  49   49   49     Mg   12  --   2.99120585E+01  1.02125943E+01 -2.86805931E+00  3.28373831E-01
  50   50   50     Mg   12  --   3.24324145E+01  1.02224999E+01 -1.24466288E+00  2.98386870E-01
  51   51   51     Mg   12  --   3.21539503E+01  1.04114926E+01 -1.24912236E+00  2.99876822E-01
  52   52   52     Mg   12  --   3.01611254E+01  1.02704162E+01  2.96534879E-01  3.25140454E-01
  53   53   53     Mg   12  --   3.07508471E+01  1.02081116E+01 -6.99664833E-01  3.22472415E-01
  54   54   54     Mg   12  --   3.23848571E+01  1.04980639E+01 -5.10219378E+00  2.97839015E-01
  55   55   55     Mg   12  --   3.22755044E+01  1.01627957E+01 -1.12329505E+00  2.98507553E-01
  56   56   56     Mg   12  --   3.09294230E+01  1.02536516E+01  2.92039718E-01  3.21963817E-01
  57   57   57     Mg   12  --   3.19730942E+01  1.01778517E+01 -8.91433609E-01  3.00906773E-01
  58   58   58     Ga   31  --   4.80912829E+01  2.83625594E+01 -2.10563280E-01  1.10239778E+01
  59   59   59     Ga   31  --   4.85520945E+01  2.95025526E+01  9.61021438E-01  1.10375451E+01
  60   60   60     Ga   31  --   4.79178240E+01  2.91516015E+01  9.27121869E-01  1.10227147E+01
  61   61   61     Ga   31  --   4.74562987E+01  2.84847754E+01 -3.02714278E-01  1.10232305E+01
  62   62   62     Ga   31  --   4.77046643E+01  2.89313150E+01 -9.94286067E-01  1.10232648E+01
  63   63   63     Ga   31  --   4.96291239E+01  2.95566381E+01  3.75593935E+00  1.09772999E+01
------------------------------------------------------------------------------------------------
  Sum                            3.94599304E+03  6.42043507E+02 -1.52540203E-11  3.48000000E+02
```

critic2 took 18.4 s, reading the grids included, with 16 threads (AMD EPYC).

The basins hold 348.000 of the cell's 348 valence electrons, and fill 584.74 of its 584.74 Å³. An atom's charge is the valence count that the calculation gives it, less the electrons N in its basin. Its radius is that of a sphere of the basin's volume.

| Site | Atoms | Fractional position | Valence | N | Charge (e) | Volume (Å³) | Radius (Å) |
| --- | --- | --- | --- | --- | --- | --- | --- |
| Mg1 | 1 | 0.834 0.835 0.999 | 2 | 0.328 | +1.672 | 4.43 | 1.02 |
| Mg2 | 1 | 0.595 0.742 0.371 | 2 | 0.298 | +1.702 | 4.81 | 1.05 |
| Mg3 | 1 | 0.403 0.255 0.630 | 2 | 0.300 | +1.700 | 4.76 | 1.04 |
| Mg4 | 1 | 0.501 0.502 0.999 | 2 | 0.325 | +1.675 | 4.47 | 1.02 |
| Mg5 | 1 | 0.846 0.167 0.022 | 2 | 0.323 | +1.677 | 4.56 | 1.03 |
| Mg6 | 1 | 0.270 0.411 0.370 | 2 | 0.298 | +1.702 | 4.80 | 1.05 |
| Mg7 | 1 | 0.068 0.922 0.632 | 2 | 0.298 | +1.702 | 4.78 | 1.05 |
| Mg8 | 1 | 0.153 0.834 0.975 | 2 | 0.322 | +1.678 | 4.58 | 1.03 |
| Mg9 | 1 | 0.735 0.590 0.634 | 2 | 0.301 | +1.699 | 4.74 | 1.04 |
| Ga1 | 1 | 0.181 0.500 0.022 | 13 | 11.024 | +1.976 | 7.13 | 1.19 |
| Ga2 | 1 | 0.819 0.508 0.969 | 13 | 11.037 | +1.963 | 7.19 | 1.20 |
| Ga3 | 1 | 0.492 0.172 0.975 | 13 | 11.023 | +1.977 | 7.10 | 1.19 |
| Ga4 | 1 | 0.166 0.165 0.000 | 13 | 11.023 | +1.977 | 7.03 | 1.19 |
| Ga5 | 1 | 0.512 0.829 0.022 | 13 | 11.023 | +1.977 | 7.07 | 1.19 |
| Ga6 | 1 | 0.922 0.073 0.363 | 13 | 10.977 | +2.023 | 7.35 | 1.21 |
| B1 | 1 | 0.524 0.017 0.286 | 3 | 0.596 | +2.404 | 1.52 | 0.71 |
| B2 | 1 | 0.740 0.929 0.709 | 3 | 0.598 | +2.402 | 1.53 | 0.71 |
| B3 | 1 | 0.263 0.073 0.290 | 3 | 0.598 | +2.402 | 1.53 | 0.71 |
| B4 | 1 | 0.476 0.983 0.715 | 3 | 0.600 | +2.400 | 1.53 | 0.72 |
| B5 | 1 | 0.184 0.677 0.286 | 3 | 0.598 | +2.402 | 1.52 | 0.71 |
| B6 | 1 | 0.403 0.595 0.707 | 3 | 0.599 | +2.401 | 1.52 | 0.71 |
| B7 | 1 | 0.931 0.743 0.290 | 3 | 0.597 | +2.403 | 1.53 | 0.72 |
| B8 | 1 | 0.147 0.652 0.715 | 3 | 0.600 | +2.400 | 1.51 | 0.71 |
| B9 | 1 | 0.848 0.341 0.284 | 3 | 0.595 | +2.405 | 1.51 | 0.71 |
| B10 | 1 | 0.065 0.261 0.702 | 3 | 0.598 | +2.402 | 1.53 | 0.71 |
| B11 | 1 | 0.597 0.404 0.294 | 3 | 0.600 | +2.400 | 1.54 | 0.72 |
| B12 | 1 | 0.811 0.322 0.712 | 3 | 0.598 | +2.402 | 1.51 | 0.71 |
| O1 | 1 | 0.112 0.645 0.120 | 6 | 7.505 | -1.505 | 12.09 | 1.42 |
| O2 | 1 | 0.871 0.013 0.873 | 6 | 7.585 | -1.585 | 12.72 | 1.45 |
| O3 | 1 | 0.574 0.939 0.650 | 6 | 7.624 | -1.624 | 14.43 | 1.51 |
| O4 | 1 | 0.670 0.991 0.367 | 6 | 7.542 | -1.542 | 13.59 | 1.48 |
| O5 | 1 | 0.137 0.998 0.127 | 6 | 7.589 | -1.589 | 12.73 | 1.45 |
| O6 | 1 | 0.886 0.353 0.880 | 6 | 7.504 | -1.504 | 12.01 | 1.42 |
| O7 | 1 | 0.336 0.015 0.640 | 6 | 7.609 | -1.609 | 14.60 | 1.52 |
| O8 | 1 | 0.426 0.058 0.353 | 6 | 7.619 | -1.619 | 14.37 | 1.51 |
| O9 | 1 | 0.459 0.654 0.126 | 6 | 7.407 | -1.407 | 12.67 | 1.45 |
| O10 | 1 | 0.543 0.347 0.875 | 6 | 7.403 | -1.403 | 12.56 | 1.44 |
| O11 | 1 | 0.774 0.837 0.615 | 6 | 7.630 | -1.630 | 14.59 | 1.52 |
| O12 | 1 | 0.225 0.162 0.385 | 6 | 7.589 | -1.589 | 13.95 | 1.49 |
| O13 | 1 | 0.783 0.319 0.123 | 6 | 7.551 | -1.551 | 12.33 | 1.43 |
| O14 | 1 | 0.532 0.678 0.871 | 6 | 7.575 | -1.575 | 12.64 | 1.45 |
| O15 | 1 | 0.239 0.608 0.643 | 6 | 7.625 | -1.625 | 14.26 | 1.50 |
| O16 | 1 | 0.327 0.649 0.362 | 6 | 7.609 | -1.609 | 14.74 | 1.52 |
| O17 | 1 | 0.800 0.658 0.129 | 6 | 7.583 | -1.583 | 12.81 | 1.45 |
| O18 | 1 | 0.541 0.009 0.881 | 6 | 7.524 | -1.524 | 12.09 | 1.42 |
| O19 | 1 | 0.007 0.685 0.644 | 6 | 7.615 | -1.615 | 14.93 | 1.53 |
| O20 | 1 | 0.093 0.728 0.355 | 6 | 7.621 | -1.621 | 14.43 | 1.51 |
| O21 | 1 | 0.141 0.322 0.122 | 6 | 7.400 | -1.400 | 12.72 | 1.45 |
| O22 | 1 | 0.212 0.031 0.878 | 6 | 7.388 | -1.388 | 12.62 | 1.44 |
| O23 | 1 | 0.436 0.500 0.615 | 6 | 7.629 | -1.629 | 14.59 | 1.52 |
| O24 | 1 | 0.900 0.842 0.384 | 6 | 7.568 | -1.568 | 13.79 | 1.49 |
| O25 | 1 | 0.458 0.987 0.122 | 6 | 7.537 | -1.537 | 12.15 | 1.43 |
| O26 | 1 | 0.197 0.338 0.866 | 6 | 7.544 | -1.544 | 12.35 | 1.43 |
| O27 | 1 | 0.905 0.277 0.643 | 6 | 7.623 | -1.623 | 14.00 | 1.50 |
| O28 | 1 | 0.991 0.307 0.359 | 6 | 7.541 | -1.541 | 13.81 | 1.49 |
| O29 | 1 | 0.469 0.323 0.129 | 6 | 7.536 | -1.536 | 12.12 | 1.42 |
| O30 | 1 | 0.217 0.675 0.880 | 6 | 7.542 | -1.542 | 12.04 | 1.42 |
| O31 | 1 | 0.667 0.346 0.637 | 6 | 7.607 | -1.607 | 14.43 | 1.51 |
| O32 | 1 | 0.758 0.386 0.357 | 6 | 7.619 | -1.619 | 14.25 | 1.50 |
| O33 | 1 | 0.793 0.982 0.133 | 6 | 7.412 | -1.412 | 12.55 | 1.44 |
| O34 | 1 | 0.865 0.677 0.872 | 6 | 7.485 | -1.485 | 13.29 | 1.47 |
| O35 | 1 | 0.094 0.166 0.603 | 6 | 7.554 | -1.554 | 13.71 | 1.48 |
| O36 | 1 | 0.565 0.499 0.386 | 6 | 7.628 | -1.628 | 14.69 | 1.52 |

For an error bar the charges were found again in r²SCAN with lighter settings: 500 eV, a 2×2×1 mesh, a grid of 120×128×144 points and no rVV10.

```
* Integrated atomic properties
# Integrable properties 1 to 4
# Id   cp   ncp   Name  Z   mult     Volume            Pop             Lap          electrons
  1    1    1      B    5   --   1.05580596E+01  2.60977895E+00  7.61966955E-01  6.09976575E-01
  2    2    2      B    5   --   1.05790937E+01  2.60965907E+00  9.06447461E-01  6.10390764E-01
  3    3    3      B    5   --   1.05792832E+01  2.60123688E+00  2.97515481E-01  6.10794237E-01
  4    4    4      B    5   --   1.06362566E+01  2.61618209E+00  9.51225487E-01  6.13122710E-01
  5    5    5      B    5   --   1.05833263E+01  2.60263551E+00  1.62025471E-01  6.11332849E-01
  6    6    6      B    5   --   1.05364837E+01  2.60507229E+00  3.40291320E-01  6.11312376E-01
  7    7    7      B    5   --   1.05988952E+01  2.60619847E+00  3.11976692E-01  6.09306247E-01
  8    8    8      B    5   --   1.05008644E+01  2.60473578E+00  6.10035924E-01  6.13305552E-01
  9    9    9      B    5   --   1.04849302E+01  2.60532192E+00  4.44792645E-01  6.08630382E-01
  10   10   10     B    5   --   1.05982549E+01  2.60191814E+00  1.76739001E-01  6.11091546E-01
  11   11   11     B    5   --   1.06731573E+01  2.60344438E+00  4.65493342E-01  6.12146801E-01
  12   12   12     B    5   --   1.05239784E+01  2.60267558E+00  6.35900391E-01  6.11399820E-01
  13   13   13     O    8   --   8.15343379E+01  9.48716700E+00  9.74453000E-01  7.50086067E+00
  14   14   14     O    8   --   8.57146234E+01  9.59565849E+00  3.50445967E+00  7.57982781E+00
  15   15   15     O    8   --   9.71387786E+01  9.59744928E+00 -3.86164818E-01  7.61590682E+00
  16   16   16     O    8   --   9.14039618E+01  9.53455200E+00 -9.58557896E-01  7.53541317E+00
  17   17   17     O    8   --   8.58176692E+01  9.58367423E+00  2.29420189E+00  7.58466067E+00
  18   18   18     O    8   --   8.09355115E+01  9.49382771E+00  1.71898102E+00  7.49983977E+00
  19   19   19     O    8   --   9.82214191E+01  9.62276099E+00 -5.00428066E+00  7.60271910E+00
  20   20   20     O    8   --   9.67599213E+01  9.58847295E+00 -1.17374919E-01  7.61052405E+00
  21   21   21     O    8   --   8.54469900E+01  9.45472436E+00  5.86926646E-01  7.40554609E+00
  22   22   22     O    8   --   8.46992804E+01  9.44460282E+00 -1.79775483E+00  7.40095672E+00
  23   23   23     O    8   --   9.82321931E+01  9.63126848E+00 -2.34501803E+00  7.62436192E+00
  24   24   24     O    8   --   9.39177671E+01  9.59565970E+00 -3.36222037E-01  7.58310036E+00
  25   25   25     O    8   --   8.31407676E+01  9.61979446E+00  2.04644159E+00  7.54640796E+00
  26   26   26     O    8   --   8.52047230E+01  9.58505284E+00  1.05447145E+00  7.57032914E+00
  27   27   27     O    8   --   9.60719411E+01  9.63097446E+00  4.35645193E-01  7.61679483E+00
  28   28   28     O    8   --   9.92241052E+01  9.72875296E+00 -1.22010980E+00  7.60248366E+00
  29   29   29     O    8   --   8.63257772E+01  9.59407253E+00 -1.34259864E+00  7.57850804E+00
  30   30   30     O    8   --   8.14928897E+01  9.62009688E+00  1.00114186E+00  7.51999478E+00
  31   31   31     O    8   --   1.00447139E+02  9.67033040E+00 -2.83203075E+00  7.60934090E+00
  32   32   32     O    8   --   9.71914251E+01  9.69659833E+00  5.81874514E-01  7.61263162E+00
  33   33   33     O    8   --   8.58334371E+01  9.40584724E+00  3.82491866E+00  7.39836103E+00
  34   34   34     O    8   --   8.51050501E+01  9.38720060E+00 -2.58034448E+00  7.38482439E+00
  35   35   35     O    8   --   9.82568235E+01  9.63090907E+00  3.30664062E-01  7.62328345E+00
  36   36   36     O    8   --   9.28933822E+01  9.60014864E+00  3.66488007E+00  7.56208222E+00
  37   37   37     O    8   --   8.18718727E+01  9.51534837E+00  2.13249117E+00  7.53252839E+00
  38   38   38     O    8   --   8.32488669E+01  9.52560176E+00 -1.48867908E+00  7.53877201E+00
  39   39   39     O    8   --   9.42648514E+01  9.59751793E+00  2.82760140E-01  7.61415786E+00
  40   40   40     O    8   --   9.28950132E+01  9.52241043E+00 -1.65003965E+00  7.53414217E+00
  41   41   41     O    8   --   8.17097331E+01  9.52624674E+00  4.62408409E-01  7.53213302E+00
  42   42   42     O    8   --   8.11968232E+01  9.52730030E+00  1.79239797E+00  7.53847415E+00
  43   43   43     O    8   --   9.70786079E+01  9.61225018E+00 -1.08565800E+00  7.60093049E+00
  44   44   44     O    8   --   9.59888668E+01  9.58074449E+00 -6.32934976E-02  7.61032351E+00
  45   45   45     O    8   --   8.47108435E+01  9.42622311E+00 -1.27164507E+00  7.41089810E+00
  46   46   46     O    8   --   8.96360657E+01  9.52312085E+00 -2.57698905E+00  7.48407830E+00
  47   47   47     O    8   --   9.23810147E+01  9.57656972E+00 -2.48119771E+00  7.54796861E+00
  48   48   48     O    8   --   9.89236975E+01  9.65010106E+00 -1.50494422E+00  7.62233761E+00
  49   49   49     Mg   12  --   3.00288202E+01  1.04436242E+01  4.93187217E+00  3.29466386E-01
  50   50   50     Mg   12  --   3.26044237E+01  1.01970185E+01  3.08335926E+00  2.99633428E-01
  51   51   51     Mg   12  --   3.23150498E+01  1.01085686E+01  8.07160404E-01  3.01069720E-01
  52   52   52     Mg   12  --   3.02570823E+01  1.03693264E+01  2.46590163E+00  3.25902879E-01
  53   53   53     Mg   12  --   3.08356632E+01  1.01993857E+01 -9.16693357E+00  3.22899085E-01
  54   54   54     Mg   12  --   3.25716435E+01  1.01309857E+01  1.14039830E+00  2.99253382E-01
  55   55   55     Mg   12  --   3.24544683E+01  1.07124748E+01  8.95579990E+00  2.99874008E-01
  56   56   56     Mg   12  --   3.09788155E+01  1.01362247E+01 -2.15792544E+00  3.22089565E-01
  57   57   57     Mg   12  --   3.21623384E+01  1.01632975E+01  9.95784015E-01  3.02547333E-01
  58   58   58     Ga   31  --   4.81714044E+01  2.88666415E+01 -3.48840781E+00  1.10271825E+01
  59   59   59     Ga   31  --   4.86455397E+01  2.81238451E+01 -1.43379647E+00  1.10408668E+01
  60   60   60     Ga   31  --   4.79974725E+01  2.86645942E+01  5.58048863E-01  1.10256140E+01
  61   61   61     Ga   31  --   4.75849915E+01  3.37391735E+01 -1.13036219E+00  1.10273425E+01
  62   62   62     Ga   31  --   4.77965566E+01  2.88856897E+01 -3.05219386E+00  1.10264610E+01
  63   63   63     Ga   31  --   4.98200139E+01  2.77536970E+01 -4.21932955E+00  1.09814881E+01
------------------------------------------------------------------------------------------------
  Sum                            3.94599304E+03  6.44146438E+02 -2.93560731E-11  3.48000004E+02
```

critic2 took 10.2 s, reading the grids included, with 16 threads (Intel(R) Xeon(R) Processor).

Then they were found with those settings in the hybrid HSE06.

```
       N       E                     dE             d eps       ncg     rms          rms(c)
DAV:   1    -0.533782207320E+03   -0.53378E+03   -0.38514E+00  2460   0.148E+01    0.364E+00
DAV:   2    -0.533831566374E+03   -0.49359E-01   -0.50762E-01  2028   0.362E+00    0.340E+00
DAV:   3    -0.533827048187E+03    0.45182E-02   -0.51358E-02  2304   0.102E+00    0.290E+00
DAV:   4    -0.533827841949E+03   -0.79376E-03   -0.11457E-02  2020   0.456E-01    0.233E+00
DAV:   5    -0.533828428741E+03   -0.58679E-03   -0.12074E-03   928   0.176E-01    0.178E+00
DAV:   6    -0.533828707704E+03   -0.27896E-03   -0.91755E-04   872   0.130E-01    0.137E+00
DAV:   7    -0.533828899538E+03   -0.19183E-03   -0.62308E-04   876   0.147E-01    0.105E+00
DAV:   8    -0.533829033928E+03   -0.13439E-03   -0.54225E-04   872   0.107E-01    0.818E-01
DAV:   9    -0.533829130621E+03   -0.96693E-04   -0.36619E-04   836   0.113E-01    0.634E-01
DAV:  10    -0.533829195677E+03   -0.65056E-04   -0.29677E-04   824   0.845E-02    0.501E-01
DAV:  11    -0.533829241076E+03   -0.45399E-04   -0.20773E-04   804   0.847E-02    0.392E-01
DAV:  12    -0.533829271205E+03   -0.30129E-04   -0.16190E-04   800   0.623E-02    0.314E-01
DAV:  13    -0.533829291742E+03   -0.20537E-04   -0.11484E-04   800   0.638E-02    0.248E-01
DAV:  14    -0.533829305530E+03   -0.13788E-04   -0.88689E-05   800   0.445E-02
   1 F= -.53382931E+03 E0= -.53382931E+03  d E =-.245453E-20
```

```
* Integrated atomic properties
# Integrable properties 1 to 4
# Id   cp   ncp   Name  Z   mult     Volume            Pop             Lap          electrons
  1    1    1      B    5   --   1.07955330E+01  2.62437242E+00  7.41692350E-01  6.24482788E-01
  2    2    2      B    5   --   1.08306632E+01  2.62477125E+00  8.88971349E-01  6.25386079E-01
  3    3    3      B    5   --   1.08301244E+01  2.61628791E+00  2.96859824E-01  6.25743141E-01
  4    4    4      B    5   --   1.08742195E+01  2.63067293E+00  9.73761518E-01  6.27527066E-01
  5    5    5      B    5   --   1.08257313E+01  2.61727081E+00  1.94549392E-01  6.25873319E-01
  6    6    6      B    5   --   1.07868149E+01  2.62013300E+00  3.41880933E-01  6.26259743E-01
  7    7    7      B    5   --   1.08483604E+01  2.62114977E+00  3.16264743E-01  6.24145763E-01
  8    8    8      B    5   --   1.07407083E+01  2.61944528E+00  6.29016710E-01  6.27917818E-01
  9    9    9      B    5   --   1.07225699E+01  2.61997596E+00  4.57388683E-01  6.23197045E-01
  10   10   10     B    5   --   1.08415192E+01  2.61669292E+00  1.92782613E-01  6.25769051E-01
  11   11   11     B    5   --   1.09214623E+01  2.61823637E+00  4.58233690E-01  6.26843842E-01
  12   12   12     B    5   --   1.07614498E+01  2.61717541E+00  6.30566933E-01  6.25809333E-01
  13   13   13     O    8   --   8.16102597E+01  9.48821703E+00  1.07633925E+00  7.50186894E+00
  14   14   14     O    8   --   8.56522929E+01  9.59089373E+00  3.67584435E+00  7.57521792E+00
  15   15   15     O    8   --   9.70442008E+01  9.58895362E+00 -4.16906974E-01  7.60745705E+00
  16   16   16     O    8   --   9.13371154E+01  9.53115708E+00 -1.04322178E+00  7.53212819E+00
  17   17   17     O    8   --   8.57527839E+01  9.57841697E+00  2.87425780E+00  7.57959030E+00
  18   18   18     O    8   --   8.10138557E+01  9.49499941E+00  1.71284252E+00  7.50099386E+00
  19   19   19     O    8   --   9.80566430E+01  9.61583748E+00 -4.96571424E+00  7.59604135E+00
  20   20   20     O    8   --   9.66534883E+01  9.57954330E+00 -1.44438525E-01  7.60169639E+00
  21   21   21     O    8   --   8.55678574E+01  9.45872156E+00  6.20836251E-01  7.40961690E+00
  22   22   22     O    8   --   8.48238377E+01  9.44867169E+00 -1.79372670E+00  7.40504101E+00
  23   23   23     O    8   --   9.80506239E+01  9.62331972E+00 -2.04529773E+00  7.61665941E+00
  24   24   24     O    8   --   9.38531713E+01  9.59178801E+00 -4.49520269E-01  7.57937811E+00
  25   25   25     O    8   --   8.31860178E+01  9.61862554E+00  2.07446590E+00  7.54531528E+00
  26   26   26     O    8   --   8.51547969E+01  9.58115728E+00  1.02978085E+00  7.56657840E+00
  27   27   27     O    8   --   9.59589564E+01  9.62204891E+00  3.89235540E-01  7.60792601E+00
  28   28   28     O    8   --   9.90538803E+01  9.72164211E+00 -1.28788861E+00  7.59568567E+00
  29   29   29     O    8   --   8.62743522E+01  9.58994627E+00 -1.32087247E+00  7.57457062E+00
  30   30   30     O    8   --   8.15620476E+01  9.62045220E+00  9.88762960E-01  7.52036151E+00
  31   31   31     O    8   --   1.00285739E+02  9.66319335E+00 -2.90971385E+00  7.60243362E+00
  32   32   32     O    8   --   9.70784190E+01  9.68761913E+00  5.44182091E-01  7.60380322E+00
  33   33   33     O    8   --   8.59451608E+01  9.41007391E+00  3.78654523E+00  7.40256324E+00
  34   34   34     O    8   --   8.52171382E+01  9.39184957E+00 -2.99509871E+00  7.38938700E+00
  35   35   35     O    8   --   9.80873676E+01  9.62327908E+00  4.04457058E-01  7.61588032E+00
  36   36   36     O    8   --   9.28252021E+01  9.59659764E+00  3.53480719E+00  7.55867164E+00
  37   37   37     O    8   --   8.19244600E+01  9.51497557E+00  1.96491499E+00  7.53218358E+00
  38   38   38     O    8   --   8.32953425E+01  9.52496410E+00 -2.22210427E+00  7.53820420E+00
  39   39   39     O    8   --   9.41390700E+01  9.58859668E+00  2.64922736E-01  7.60533810E+00
  40   40   40     O    8   --   9.28321917E+01  9.51908123E+00 -1.61951061E+00  7.53091721E+00
  41   41   41     O    8   --   8.17405334E+01  9.52584019E+00  5.38239087E-01  7.53169546E+00
  42   42   42     O    8   --   8.12452494E+01  9.52676361E+00  1.62140478E+00  7.53796066E+00
  43   43   43     O    8   --   9.69143127E+01  9.60514090E+00 -1.10187091E+00  7.59405002E+00
  44   44   44     O    8   --   9.58694111E+01  9.57181395E+00 -9.91861770E-02  7.60147559E+00
  45   45   45     O    8   --   8.48408696E+01  9.43078020E+00 -1.19201734E+00  7.41550501E+00
  46   46   46     O    8   --   8.96437670E+01  9.52203895E+00 -2.60056189E+00  7.48324140E+00
  47   47   47     O    8   --   9.23233696E+01  9.57395290E+00 -2.25177589E+00  7.54545072E+00
  48   48   48     O    8   --   9.87504943E+01  9.64229588E+00 -1.39580774E+00  7.61481098E+00
  49   49   49     Mg   12  --   3.01260767E+01  1.04506519E+01  4.82027051E+00  3.35932726E-01
  50   50   50     Mg   12  --   3.27303470E+01  1.02030837E+01  3.17469418E+00  3.05124388E-01
  51   51   51     Mg   12  --   3.24393869E+01  1.01146726E+01  8.28286120E-01  3.06592571E-01
  52   52   52     Mg   12  --   3.03492467E+01  1.03761486E+01  2.36952928E+00  3.32216182E-01
  53   53   53     Mg   12  --   3.09237327E+01  1.02055286E+01 -9.13992532E+00  3.28571837E-01
  54   54   54     Mg   12  --   3.26985180E+01  1.01371472E+01  1.06732830E+00  3.04837432E-01
  55   55   55     Mg   12  --   3.25802791E+01  1.07185797E+01  8.63068691E+00  3.05390431E-01
  56   56   56     Mg   12  --   3.10674146E+01  1.01423491E+01 -2.27198378E+00  3.27737891E-01
  57   57   57     Mg   12  --   3.22873795E+01  1.01696413E+01  9.03779182E-01  3.08267972E-01
  58   58   58     Ga   31  --   4.77301655E+01  2.88466503E+01 -3.33056791E+00  1.10075534E+01
  59   59   59     Ga   31  --   4.81927400E+01  2.81040723E+01 -1.39890313E+00  1.10213969E+01
  60   60   60     Ga   31  --   4.75549297E+01  2.86450052E+01  8.21041792E-01  1.10065436E+01
  61   61   61     Ga   31  --   4.72137952E+01  3.37223500E+01 -9.83479895E-01  1.10110528E+01
  62   62   62     Ga   31  --   4.73793926E+01  2.88666252E+01 -2.93530752E+00  1.10077387E+01
  63   63   63     Ga   31  --   4.93761979E+01  2.77342773E+01 -3.92402135E+00  1.09623934E+01
------------------------------------------------------------------------------------------------
  Sum                            3.94599304E+03  6.44146216E+02  2.38209452E-12  3.48000004E+02
```

The error bar is the root of the sum of the squares of the two changes in each element's mean. It covers the settings and the choice between these two functionals, and not the choice of how to divide space.

| Element | First run (e) | Lighter settings (e) | HSE06 (e) | ± |
| --- | --- | --- | --- | --- |
| Mg | +1.690 | +1.689 | +1.683 | 0.006 |
| Ga | +1.982 | +1.978 | +1.997 | 0.019 |
| B | +2.402 | +2.389 | +2.374 | 0.020 |
| O | -1.553 | -1.548 | -1.545 | 0.006 |

Hirshfeld's rule divides space otherwise. It shares the density at each point among the atoms in proportion to their free, neutral densities, and usually gives smaller charges. Here it was applied to the smooth valence density of the first run.

```
* Integrated atomic properties
# Integrable properties 1 to 4
# Id   cp   ncp   Name  Z   mult     Volume            Pop             Lap          electrons
  1    1    1      B    5   --   6.45137751E+01  4.70654222E+00  4.08671143E+00  2.73072116E+00
  2    2    2      B    5   --   6.40209473E+01  4.70404308E+00  3.99086124E+00  2.72175870E+00
  3    3    3      B    5   --   6.37008512E+01  4.70717668E+00  4.00454458E+00  2.72401036E+00
  4    4    4      B    5   --   6.52412961E+01  4.71191920E+00  4.05986279E+00  2.73407457E+00
  5    5    5      B    5   --   6.59429587E+01  4.71223066E+00  4.06373536E+00  2.73597471E+00
  6    6    6      B    5   --   6.37100423E+01  4.70673490E+00  3.99609642E+00  2.72678367E+00
  7    7    7      B    5   --   6.43403018E+01  4.70643436E+00  4.00558427E+00  2.72201067E+00
  8    8    8      B    5   --   6.47567638E+01  4.71815134E+00  4.05245944E+00  2.73772209E+00
  9    9    9      B    5   --   6.47640102E+01  4.70996061E+00  4.09459209E+00  2.73236393E+00
  10   10   10     B    5   --   6.36713016E+01  4.70284136E+00  4.04226787E+00  2.72785078E+00
  11   11   11     B    5   --   6.41953901E+01  4.70170244E+00  4.00540289E+00  2.72283903E+00
  12   12   12     B    5   --   6.46287754E+01  4.71063610E+00  4.06535060E+00  2.73572422E+00
  13   13   13     O    8   --   4.71413080E+01  8.24250741E+00 -2.90979302E+00  6.22576375E+00
  14   14   14     O    8   --   4.78860166E+01  8.26039647E+00 -3.02912044E+00  6.22968435E+00
  15   15   15     O    8   --   5.55601144E+01  8.18520846E+00 -2.93861089E+00  6.18208131E+00
  16   16   16     O    8   --   5.30399729E+01  8.28111616E+00 -2.74596359E+00  6.26120711E+00
  17   17   17     O    8   --   4.79992613E+01  8.27218511E+00 -3.02247944E+00  6.23097686E+00
  18   18   18     O    8   --   4.70622698E+01  8.23527676E+00 -2.91013183E+00  6.22593312E+00
  19   19   19     O    8   --   5.49612745E+01  8.30964677E+00 -2.80586053E+00  6.27418495E+00
  20   20   20     O    8   --   5.55681527E+01  8.20974836E+00 -2.91802909E+00  6.17911056E+00
  21   21   21     O    8   --   5.02682538E+01  8.33959379E+00 -2.58898473E+00  6.31083424E+00
  22   22   22     O    8   --   4.98355322E+01  8.33826904E+00 -2.57917797E+00  6.30487053E+00
  23   23   23     O    8   --   5.24220996E+01  8.27258887E+00 -3.04411321E+00  6.24279739E+00
  24   24   24     O    8   --   5.15873859E+01  8.27717028E+00 -2.97737565E+00  6.24382526E+00
  25   25   25     O    8   --   4.80467963E+01  8.30046684E+00 -2.90813385E+00  6.24917205E+00
  26   26   26     O    8   --   4.78074188E+01  8.25822388E+00 -3.01530124E+00  6.22601267E+00
  27   27   27     O    8   --   5.55327717E+01  8.21929969E+00 -2.90629777E+00  6.18716533E+00
  28   28   28     O    8   --   5.50450893E+01  8.31673939E+00 -2.80807389E+00  6.27015386E+00
  29   29   29     O    8   --   4.82287612E+01  8.28026035E+00 -3.00547109E+00  6.22744179E+00
  30   30   30     O    8   --   4.71860114E+01  8.24761231E+00 -2.93189695E+00  6.23349381E+00
  31   31   31     O    8   --   5.52274291E+01  8.30079507E+00 -2.84642661E+00  6.26604701E+00
  32   32   32     O    8   --   5.57853095E+01  8.18838906E+00 -2.90378482E+00  6.18120261E+00
  33   33   33     O    8   --   5.03675273E+01  8.33693268E+00 -2.58567289E+00  6.30800596E+00
  34   34   34     O    8   --   5.00815785E+01  8.33101186E+00 -2.56770700E+00  6.30065348E+00
  35   35   35     O    8   --   5.24380974E+01  8.29466275E+00 -3.03966860E+00  6.24302274E+00
  36   36   36     O    8   --   5.11023584E+01  8.26247749E+00 -2.97341818E+00  6.23681507E+00
  37   37   37     O    8   --   4.75252820E+01  8.31789414E+00 -2.91133969E+00  6.24080228E+00
  38   38   38     O    8   --   4.76954225E+01  8.27406669E+00 -2.96717611E+00  6.23192306E+00
  39   39   39     O    8   --   5.46756859E+01  8.21951118E+00 -2.89216953E+00  6.18389048E+00
  40   40   40     O    8   --   5.32399006E+01  8.27918437E+00 -2.77600460E+00  6.25610777E+00
  41   41   41     O    8   --   4.69670560E+01  8.25064152E+00 -2.95952413E+00  6.23011771E+00
  42   42   42     O    8   --   4.70838986E+01  8.26257217E+00 -2.94587098E+00  6.24464110E+00
  43   43   43     O    8   --   5.44158060E+01  8.31484589E+00 -2.80609841E+00  6.26738174E+00
  44   44   44     O    8   --   5.54663468E+01  8.20020804E+00 -2.90612907E+00  6.18098647E+00
  45   45   45     O    8   --   4.98831400E+01  8.35012772E+00 -2.60179805E+00  6.31551623E+00
  46   46   46     O    8   --   5.09649436E+01  8.39640868E+00 -2.64374671E+00  6.33098711E+00
  47   47   47     O    8   --   5.11520518E+01  8.24854979E+00 -2.94626433E+00  6.22914491E+00
  48   48   48     O    8   --   5.25377186E+01  8.26882605E+00 -3.04528217E+00  6.23803077E+00
  49   49   49     Mg   12  --   7.97337324E+01  1.16047229E+01  3.68378253E+00  1.77205156E+00
  50   50   50     Mg   12  --   9.27151256E+01  1.15864372E+01  3.79076692E+00  1.70229052E+00
  51   51   51     Mg   12  --   9.20619305E+01  1.17796891E+01  3.79647804E+00  1.70796429E+00
  52   52   52     Mg   12  --   7.99784889E+01  1.16659237E+01  3.75235678E+00  1.78081180E+00
  53   53   53     Mg   12  --   8.08684896E+01  1.16020432E+01  3.78045874E+00  1.77304503E+00
  54   54   54     Mg   12  --   9.24498850E+01  1.18625637E+01  3.78762851E+00  1.70105126E+00
  55   55   55     Mg   12  --   9.25242761E+01  1.15296118E+01  3.80175628E+00  1.70483824E+00
  56   56   56     Mg   12  --   8.11191995E+01  1.16414528E+01  3.74487437E+00  1.76331097E+00
  57   57   57     Mg   12  --   9.15375412E+01  1.15438840E+01  3.74312048E+00  1.70288943E+00
  58   58   58     Ga   31  --   8.99852455E+01  2.98300298E+01  3.53306855E+00  1.24851891E+01
  59   59   59     Ga   31  --   9.03649456E+01  3.09550227E+01  3.39786319E+00  1.24772512E+01
  60   60   60     Ga   31  --   8.97196211E+01  3.06223565E+01  3.49796381E+00  1.24866873E+01
  61   61   61     Ga   31  --   8.98784040E+01  2.99533743E+01  3.46007848E+00  1.24806178E+01
  62   62   62     Ga   31  --   8.93982123E+01  3.04027309E+01  3.49244940E+00  1.24834864E+01
  63   63   63     Ga   31  --   9.83834842E+01  3.10218763E+01  3.63278200E+00  1.24366961E+01
------------------------------------------------------------------------------------------------
  Sum                            3.94599304E+03  6.42043507E+02  1.98320471E-10  3.48000000E+02
```

critic2 took 43.1 s, reading the grids included, with 16 threads (AMD EPYC).

| Element | Valence | Mean N | Hirshfeld charge (e) | Bader charge (e) |
| --- | --- | --- | --- | --- |
| Mg | 2 | 1.734 | +0.266 | +1.690 |
| Ga | 13 | 12.475 | +0.525 | +1.982 |
| B | 3 | 2.729 | +0.271 | +2.402 |
| O | 6 | 6.244 | -0.244 | -1.553 |

The nominal charges are oxidation states that were assumed with the composition, and not calculated, so they need not be this structure's. Against them the mean Bader charges are Mg +1.69 for +2 (84%), Ga +1.98 for +3 (66%), B +2.40 for +3 (80%) and O -1.55 for -2 (78%).

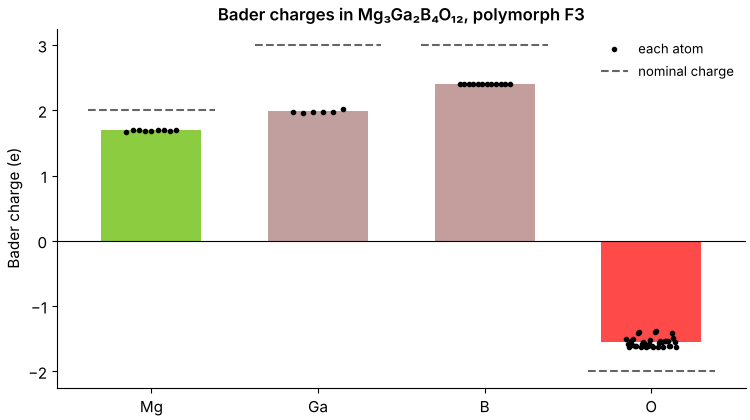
Ordering F3-7 (P1). The Bader charge of each atom (dots) and each element's mean (bars), with the assumed nominal charges (dashed).

Neighbours are pairs with no third atom in the sphere that they span, and within 1.2 times either atom's nearest distance, with each distance scaled by the two covalent radii. A contact with under a fifth of the density of the densest one between the same elements is left out, as is one whose line dips twice. Along each pair's straight line the density of all electrons was interpolated, and its least value found. That lies close to the bond critical point of an unbent bond. It is low where closed shells touch, and higher where electrons are shared. Its place divides the distance into two radii.

| Pair | Distance (Å) | In the cell | Least density (e/Å³) | First radius (Å) | Second radius (Å) |
| --- | --- | --- | --- | --- | --- |
| B12–O31 | 1.319 | 1 | 1.648 | 0.44 | 0.88 |
| B5–O16 | 1.325 | 1 | 1.618 | 0.44 | 0.89 |
| B4–O7 | 1.328 | 1 | 1.610 | 0.44 | 0.89 |
| B8–O19 | 1.330 | 1 | 1.600 | 0.44 | 0.89 |
| B11–O36 | 1.351 | 1 | 1.518 | 0.45 | 0.91 |
| B1–O4 | 1.356 | 1 | 1.489 | 0.45 | 0.91 |
| B2–O11 | 1.356 | 1 | 1.498 | 0.45 | 0.91 |
| B6–O23 | 1.357 | 1 | 1.494 | 0.45 | 0.91 |
| B9–O28 | 1.361 | 1 | 1.472 | 0.45 | 0.91 |
| B10–O27 | 1.364 | 1 | 1.424 | 0.45 | 0.91 |
| B3–O12 | 1.367 | 1 | 1.455 | 0.45 | 0.92 |
| B7–O20 | 1.374 | 1 | 1.392 | 0.45 | 0.92 |
| B10–O35 | 1.374 | 1 | 1.429 | 0.45 | 0.92 |
| B9–O32 | 1.376 | 1 | 1.378 | 0.45 | 0.92 |
| B7–O17 | 1.380 | 1 | 1.381 | 0.46 | 0.92 |
| B6–O15 | 1.381 | 1 | 1.368 | 0.46 | 0.93 |
| B12–O27 | 1.381 | 1 | 1.349 | 0.46 | 0.93 |
| B2–O3 | 1.382 | 1 | 1.351 | 0.46 | 0.93 |
| B7–O24 | 1.382 | 1 | 1.399 | 0.46 | 0.93 |
| B8–O15 | 1.382 | 1 | 1.354 | 0.46 | 0.93 |
| B1–O8 | 1.383 | 1 | 1.352 | 0.46 | 0.93 |
| B5–O20 | 1.383 | 1 | 1.349 | 0.46 | 0.93 |
| B4–O3 | 1.384 | 1 | 1.341 | 0.46 | 0.93 |
| B11–O32 | 1.384 | 1 | 1.355 | 0.46 | 0.93 |
| B3–O8 | 1.386 | 1 | 1.344 | 0.46 | 0.93 |
| B3–O5 | 1.389 | 1 | 1.355 | 0.46 | 0.93 |
| B9–O13 | 1.394 | 1 | 1.337 | 0.46 | 0.93 |
| B2–O2 | 1.399 | 1 | 1.309 | 0.46 | 0.94 |
| B6–O14 | 1.400 | 1 | 1.306 | 0.46 | 0.94 |
| B1–O25 | 1.403 | 1 | 1.306 | 0.46 | 0.94 |
| B10–O26 | 1.403 | 1 | 1.304 | 0.46 | 0.94 |
| B11–O29 | 1.408 | 1 | 1.278 | 0.46 | 0.94 |
| B8–O30 | 1.423 | 1 | 1.235 | 0.47 | 0.95 |
| B5–O1 | 1.425 | 1 | 1.228 | 0.47 | 0.95 |
| B4–O18 | 1.430 | 1 | 1.212 | 0.47 | 0.96 |
| B12–O6 | 1.431 | 1 | 1.210 | 0.47 | 0.96 |
| Ga2–O34 | 1.851 | 1 | 0.831 | 0.89 | 0.96 |
| Ga4–O22 | 1.869 | 1 | 0.802 | 0.90 | 0.97 |
| Ga4–O21 | 1.876 | 1 | 0.789 | 0.90 | 0.98 |
| Ga2–O10 | 1.888 | 1 | 0.763 | 0.91 | 0.98 |
| Ga1–O9 | 1.890 | 1 | 0.763 | 0.91 | 0.98 |
| Ga3–O22 | 1.892 | 1 | 0.758 | 0.91 | 0.98 |
| Ga5–O33 | 1.907 | 1 | 0.730 | 0.92 | 0.99 |
| Ga3–O10 | 1.908 | 1 | 0.725 | 0.92 | 0.99 |
| Ga1–O21 | 1.929 | 1 | 0.693 | 0.93 | 1.00 |
| Ga6–O33 | 1.932 | 1 | 0.678 | 0.93 | 1.00 |
| Ga5–O9 | 1.936 | 1 | 0.681 | 0.93 | 1.01 |
| Ga6–O28 | 1.937 | 1 | 0.651 | 0.93 | 1.01 |
| Ga3–O18 | 1.939 | 1 | 0.673 | 0.93 | 1.01 |
| Ga5–O25 | 1.950 | 1 | 0.652 | 0.94 | 1.01 |
| Ga1–O1 | 1.952 | 1 | 0.651 | 0.94 | 1.02 |
| Ga2–O6 | 1.966 | 1 | 0.629 | 0.94 | 1.02 |
| Ga6–O4 | 1.971 | 1 | 0.602 | 0.95 | 1.02 |
| Ga5–O14 | 1.990 | 1 | 0.589 | 0.96 | 1.03 |
| Ga4–O2 | 1.998 | 1 | 0.563 | 0.96 | 1.04 |
| Ga3–O13 | 2.000 | 1 | 0.571 | 0.96 | 1.04 |
| Ga5–O30 | 2.012 | 1 | 0.559 | 0.97 | 1.05 |
| Ga1–O6 | 2.015 | 1 | 0.554 | 0.97 | 1.05 |
| Ga3–O29 | 2.020 | 1 | 0.546 | 0.97 | 1.05 |
| Ga2–O1 | 2.021 | 1 | 0.542 | 0.97 | 1.05 |
| Ga2–O17 | 2.031 | 1 | 0.531 | 0.97 | 1.06 |
| Ga4–O5 | 2.031 | 1 | 0.523 | 0.97 | 1.06 |
| Ga6–O35 | 2.034 | 1 | 0.534 | 0.98 | 1.06 |
| Ga6–O24 | 2.048 | 1 | 0.503 | 0.98 | 1.06 |
| Ga4–O29 | 2.056 | 1 | 0.492 | 0.99 | 1.07 |
| Ga1–O26 | 2.059 | 1 | 0.501 | 0.99 | 1.07 |
| Ga4–O26 | 2.137 | 1 | 0.410 | 1.03 | 1.11 |
| Ga1–O30 | 2.206 | 1 | 0.345 | 1.06 | 1.15 |
| Ga5–O18 | 2.225 | 1 | 0.328 | 1.07 | 1.16 |
| Ga6–O12 | 2.272 | 1 | 0.302 | 1.07 | 1.20 |
| Mg1–O34 | 1.945 | 1 | 0.397 | 0.86 | 1.09 |
| Mg8–O34 | 1.958 | 1 | 0.383 | 0.84 | 1.12 |
| Mg4–O10 | 1.976 | 1 | 0.364 | 0.85 | 1.13 |
| Mg5–O13 | 1.979 | 1 | 0.354 | 0.85 | 1.13 |
| Mg4–O9 | 1.980 | 1 | 0.361 | 0.85 | 1.13 |
| Mg1–O33 | 1.982 | 1 | 0.355 | 0.85 | 1.13 |
| Mg7–O19 | 1.991 | 1 | 0.327 | 0.88 | 1.11 |
| Mg8–O30 | 1.996 | 1 | 0.339 | 0.86 | 1.14 |
| Mg6–O16 | 1.999 | 1 | 0.320 | 0.88 | 1.12 |
| Mg9–O34 | 2.003 | 1 | 0.329 | 0.86 | 1.14 |
| Mg3–O7 | 2.004 | 1 | 0.315 | 0.88 | 1.12 |
| Mg5–O21 | 2.004 | 1 | 0.338 | 0.86 | 1.14 |
| Mg3–O31 | 2.013 | 1 | 0.308 | 0.89 | 1.13 |
| Mg9–O31 | 2.015 | 1 | 0.304 | 0.89 | 1.13 |
| Mg5–O2 | 2.022 | 1 | 0.313 | 0.87 | 1.15 |
| Mg4–O17 | 2.029 | 1 | 0.296 | 0.87 | 1.16 |
| Mg2–O16 | 2.031 | 1 | 0.295 | 0.87 | 1.16 |
| Mg7–O7 | 2.041 | 1 | 0.289 | 0.88 | 1.16 |
| Mg1–O14 | 2.046 | 1 | 0.284 | 0.88 | 1.17 |
| Mg2–O4 | 2.046 | 1 | 0.283 | 0.88 | 1.17 |
| Mg8–O5 | 2.052 | 1 | 0.287 | 0.88 | 1.17 |
| Mg8–O22 | 2.054 | 1 | 0.294 | 0.88 | 1.17 |
| Mg9–O19 | 2.057 | 1 | 0.274 | 0.88 | 1.17 |
| Mg5–O33 | 2.060 | 1 | 0.291 | 0.89 | 1.17 |
| Mg1–O5 | 2.061 | 1 | 0.272 | 0.89 | 1.17 |
| Mg2–O9 | 2.062 | 1 | 0.281 | 0.89 | 1.18 |
| Mg3–O10 | 2.062 | 1 | 0.279 | 0.89 | 1.18 |
| Mg2–O11 | 2.067 | 1 | 0.280 | 0.89 | 1.18 |
| Mg4–O26 | 2.070 | 1 | 0.266 | 0.89 | 1.18 |
| Mg6–O23 | 2.070 | 1 | 0.278 | 0.89 | 1.18 |
| Mg7–O22 | 2.072 | 1 | 0.270 | 0.89 | 1.18 |
| Mg5–O18 | 2.073 | 1 | 0.272 | 0.89 | 1.18 |
| Mg3–O12 | 2.080 | 1 | 0.268 | 0.89 | 1.19 |
| Mg8–O25 | 2.084 | 1 | 0.262 | 0.90 | 1.19 |
| Mg6–O21 | 2.087 | 1 | 0.261 | 0.90 | 1.19 |
| Mg9–O36 | 2.096 | 1 | 0.256 | 0.90 | 1.19 |
| Mg6–O28 | 2.099 | 1 | 0.245 | 0.90 | 1.20 |
| Mg7–O24 | 2.101 | 1 | 0.253 | 0.90 | 1.20 |
| Mg1–O2 | 2.106 | 1 | 0.244 | 0.91 | 1.20 |
| Mg4–O14 | 2.110 | 1 | 0.244 | 0.91 | 1.20 |
| Mg2–O36 | 2.123 | 1 | 0.232 | 0.91 | 1.21 |
| Mg1–O17 | 2.129 | 1 | 0.229 | 0.92 | 1.21 |
| Mg3–O23 | 2.129 | 1 | 0.229 | 0.92 | 1.21 |
| Mg6–O12 | 2.137 | 1 | 0.225 | 0.92 | 1.22 |
| Mg4–O29 | 2.143 | 1 | 0.222 | 0.92 | 1.22 |
| Mg9–O11 | 2.148 | 1 | 0.217 | 0.92 | 1.22 |
| Mg7–O35 | 2.173 | 1 | 0.203 | 0.93 | 1.24 |
| Mg7–O11 | 2.228 | 1 | 0.180 | 0.96 | 1.27 |
| Mg6–O36 | 2.232 | 1 | 0.177 | 0.96 | 1.27 |
| Mg9–O23 | 2.254 | 1 | 0.167 | 0.95 | 1.31 |
| Mg5–O6 | 2.277 | 1 | 0.154 | 0.98 | 1.30 |
| Mg3–O35 | 2.305 | 1 | 0.146 | 0.97 | 1.34 |
| Mg8–O1 | 2.315 | 1 | 0.140 | 0.97 | 1.34 |
| Mg2–O24 | 2.316 | 1 | 0.143 | 0.97 | 1.34 |

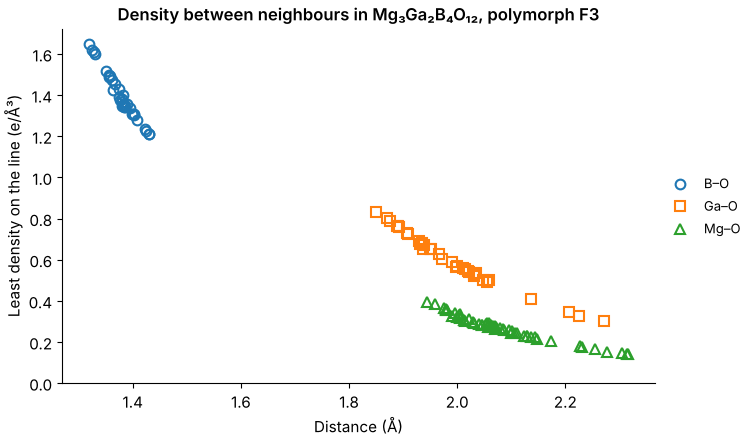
Ordering F3-7 (P1). The least electron density on the straight line between each pair of neighbours, against their distance.

This is the density in e/Å³ along the densest contact of each pair of elements, against the share of the way from the first atom to the second.

| Share | B–O, 1.32 Å | Ga–O, 1.85 Å | Mg–O, 1.94 Å |
| --- | --- | --- | --- |
| 0.15 | 13.6 | 52.9 | 19.3 |
| 0.20 | 4.96 | 25.1 | 8.36 |
| 0.25 | 2.4 | 10.5 | 3.46 |
| 0.30 | 1.73 | 4.39 | 1.46 |
| 0.35 | 1.66 | 2.04 | 0.691 |
| 0.40 | 1.81 | 1.17 | 0.435 |
| 0.45 | 2.07 | 0.871 | 0.401 |
| 0.50 | 2.41 | 0.843 | 0.487 |
| 0.55 | 2.84 | 0.975 | 0.67 |
| 0.60 | 3.39 | 1.27 | 0.978 |
| 0.65 | 4.09 | 1.75 | 1.47 |
| 0.70 | 4.95 | 2.47 | 2.22 |
| 0.75 | 5.93 | 3.52 | 3.36 |
| 0.80 | 7.34 | 4.91 | 4.94 |
| 0.85 | 12.6 | 6.72 | 6.93 |

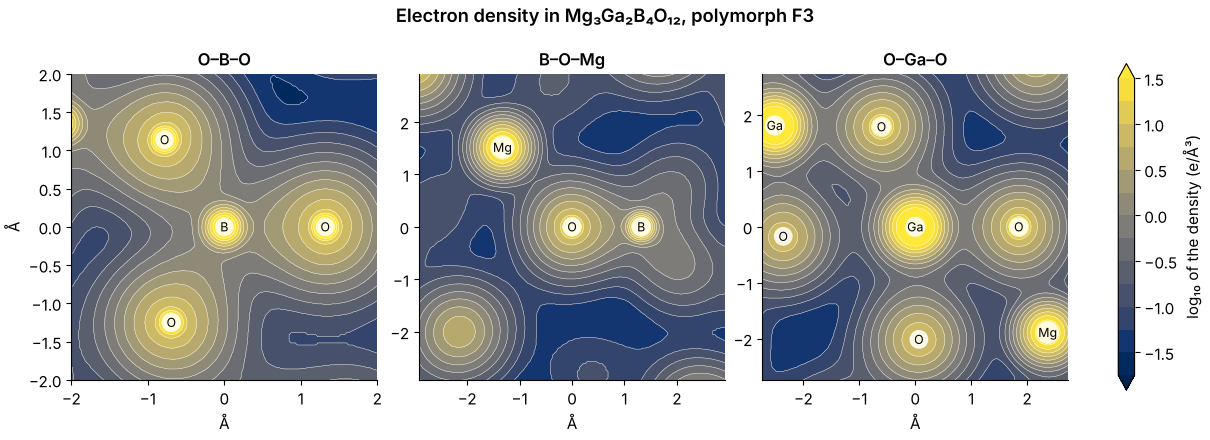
Ordering F3-7 (P1). The density of all electrons in planes through O–B–O, B–O–Mg and O–Ga–O, with contours a quarter of a decade apart. Atoms within 0.35 Å of a plane are labelled.

The electron localisation function, ELF, is near 1 where electrons pair, 0.5 in a uniform gas, and near 0 between closed shells. It was found from the smooth valence orbitals on a grid of 54×54×60 points, so it is only qualitative near a nucleus, and means nothing inside the cores. These are its values along the same lines.

| Share | B–O | Ga–O | Mg–O |
| --- | --- | --- | --- |
| 0.25 | 0.51 | 0.04 | 0.09 |
| 0.30 | 0.69 | 0.10 | 0.20 |
| 0.35 | 0.81 | 0.16 | 0.37 |
| 0.40 | 0.86 | 0.18 | 0.55 |
| 0.45 | 0.88 | 0.20 | 0.68 |
| 0.50 | 0.88 | 0.31 | 0.75 |
| 0.55 | 0.87 | 0.54 | 0.81 |
| 0.60 | 0.84 | 0.73 | 0.85 |
| 0.65 | 0.80 | 0.81 | 0.87 |
| 0.70 | 0.73 | 0.81 | 0.86 |
| 0.75 | 0.62 | 0.77 | 0.83 |

| Pair | Mean ELF where the density is least |
| --- | --- |
| B–O | 0.76 |
| Ga–O | 0.20 |
| Mg–O | 0.58 |

Only the outer shell of Mg and B counts in this ELF, which raises it beside those elements even where a bond is ionic. A high value there doesn't show covalent bonding.

Its maxima above 0.6 that lie over 0.45 Å from every nucleus mark bonding pairs, lone pairs, or the closed outer shell of an anion or a cation. One this close to a heavy atom can lie inside its core. In a void with almost no density the function is unreliable. Those over 0.5 Å beyond the nearest atom's covalent radius aren't listed. This is the highest beside each site.

| Nearest site | ELF | Fractional position | Distance (Å) | Next nearest | Its distance (Å) |
| --- | --- | --- | --- | --- | --- |
| O32 | 0.91 | 0.796 0.407 0.433 | 0.65 | B11 | 1.73 |
| O15 | 0.91 | 0.185 0.574 0.567 | 0.65 | B8 | 1.73 |
| O27 | 0.91 | 0.852 0.241 0.567 | 0.65 | B10 | 1.72 |
| O20 | 0.90 | 0.148 0.759 0.433 | 0.66 | B5 | 1.72 |
| O8 | 0.90 | 0.463 0.074 0.417 | 0.54 | B1 | 1.65 |
| O3 | 0.90 | 0.537 0.926 0.583 | 0.57 | B4 | 1.66 |
| O13 | 0.89 | 0.815 0.278 0.100 | 0.62 | Mg5 | 1.37 |
| O4 | 0.89 | 0.685 0.000 0.433 | 0.59 | B1 | 1.66 |
| O30 | 0.89 | 0.185 0.722 0.900 | 0.65 | Mg8 | 1.36 |
| O24 | 0.89 | 0.963 0.870 0.467 | 0.71 | Mg7 | 1.39 |
| B6 | 0.89 | 0.315 0.593 0.683 | 0.69 | O15 | 0.71 |
| O2 | 0.89 | 0.852 0.056 0.917 | 0.65 | Mg5 | 1.37 |
| O1 | 0.89 | 0.148 0.667 0.200 | 0.68 | B5 | 0.75 |
| O5 | 0.89 | 0.148 0.944 0.083 | 0.67 | Mg8 | 1.39 |
| O12 | 0.89 | 0.278 0.185 0.467 | 0.70 | Mg3 | 1.39 |
| O6 | 0.89 | 0.852 0.333 0.800 | 0.68 | B12 | 0.76 |
| B9 | 0.89 | 0.796 0.352 0.317 | 0.67 | O32 | 0.72 |
| B10 | 0.89 | 0.130 0.296 0.783 | 0.70 | O26 | 0.71 |
| O25 | 0.89 | 0.370 0.963 0.083 | 0.62 | Mg8 | 1.50 |
| B12 | 0.89 | 0.870 0.315 0.683 | 0.69 | O27 | 0.71 |
| B11 | 0.89 | 0.685 0.407 0.317 | 0.69 | O32 | 0.73 |
| O18 | 0.89 | 0.630 0.037 0.917 | 0.61 | Mg5 | 1.49 |
| B3 | 0.89 | 0.241 0.111 0.333 | 0.64 | O12 | 0.73 |
| O36 | 0.88 | 0.630 0.537 0.467 | 0.69 | Mg9 | 1.41 |
| O35 | 0.88 | 0.074 0.204 0.650 | 0.65 | B10 | 0.73 |
| O26 | 0.88 | 0.278 0.352 0.883 | 0.60 | Mg4 | 1.58 |
| O11 | 0.88 | 0.704 0.796 0.533 | 0.70 | Mg2 | 1.37 |
| O23 | 0.88 | 0.370 0.463 0.533 | 0.70 | Mg6 | 1.38 |
| B2 | 0.88 | 0.759 0.889 0.667 | 0.63 | O11 | 0.73 |
| O28 | 0.88 | 0.037 0.333 0.433 | 0.63 | B9 | 1.76 |
| O10 | 0.88 | 0.500 0.315 0.800 | 0.63 | Mg3 | 1.43 |
| O16 | 0.88 | 0.352 0.667 0.433 | 0.61 | B5 | 1.65 |
| O17 | 0.88 | 0.722 0.648 0.100 | 0.59 | Mg4 | 1.54 |
| B7 | 0.88 | 0.926 0.796 0.333 | 0.63 | O24 | 0.76 |
| O14 | 0.88 | 0.611 0.685 0.900 | 0.60 | Mg1 | 1.56 |
| O21 | 0.88 | 0.204 0.352 0.200 | 0.67 | Mg6 | 1.46 |
| O9 | 0.88 | 0.500 0.685 0.200 | 0.62 | Mg2 | 1.44 |
| O22 | 0.88 | 0.167 0.019 0.800 | 0.67 | Mg7 | 1.45 |
| O31 | 0.88 | 0.630 0.333 0.567 | 0.60 | B12 | 1.73 |
| O7 | 0.88 | 0.296 0.000 0.567 | 0.62 | B4 | 1.76 |
| B8 | 0.88 | 0.074 0.667 0.683 | 0.66 | O19 | 0.67 |
| B4 | 0.88 | 0.407 0.000 0.683 | 0.65 | O7 | 0.68 |
| O19 | 0.88 | 0.000 0.704 0.583 | 0.62 | B8 | 1.70 |
| O33 | 0.88 | 0.833 0.944 0.117 | 0.63 | Mg1 | 1.42 |
| O34 | 0.88 | 0.815 0.648 0.800 | 0.61 | Mg9 | 1.40 |
| O29 | 0.87 | 0.463 0.370 0.083 | 0.66 | Mg4 | 1.50 |

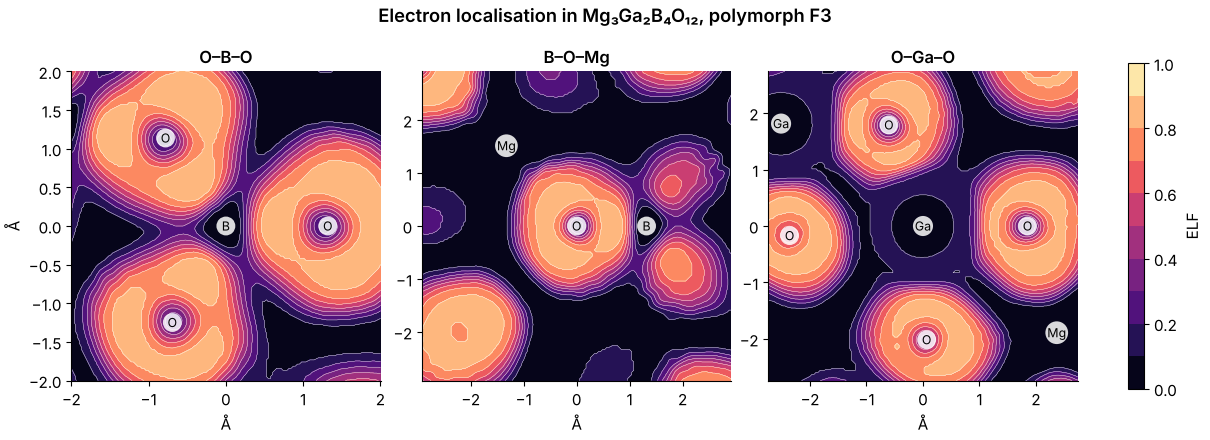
Ordering F3-7 (P1). The electron localisation function of the valence electrons in planes through O–B–O, B–O–Mg and O–Ga–O. Atoms within 0.35 Å of a plane are labelled, and values inside their cores mean nothing. Any specks or ragged edges where the density is low are numerical noise.

VASP averages an electron's electrostatic energy in the smooth density over a small sphere round each nucleus. Between atoms of one element, a lower energy tends to bind the core electrons more tightly. It isn't a core level, which also feels exchange and correlation, and the true shape of the atom's own shells inside its sphere. So calculated core levels can split by more or less. These are VASP's values in eV, with the atoms in order of atomic number.

```
 average (electrostatic) potential at core
       1 -29.4154       2 -29.2836       3 -29.4582       4 -29.0655       5 -29.1583
       6 -29.1844       7 -29.4840       8 -28.9717       9 -29.3716      10 -29.6132
      11 -29.4547      12 -29.1388      13-119.8597      14-119.5318      15-119.4882
      16-118.8544      17-119.5288      18-119.8968      19-118.1035      20-119.6503
      21-118.6575      22-118.6743      23-118.7593      24-119.0823      25-119.4816
      26-119.4898      27-119.4130      28-118.2374      29-119.5582      30-119.6673
      31-118.1058      32-119.6124      33-118.7518      34-118.7775      35-118.6675
      36-119.2809      37-119.6543      38-119.8719      39-119.6792      40-118.8902
      41-119.8823      42-119.4358      43-118.1266      44-119.6674      45-118.5916
      46-117.7507      47-119.4429      48-118.8792      49 -37.7178      50 -37.7959
      51 -37.5954      52 -38.0151      53 -37.9231      54 -37.7962      55 -37.6944
      56 -37.7917      57 -37.3952      58-115.8527      59-115.6201      60-115.7767
      61-115.9159      62-115.7246      63-115.8138
```

| Site | Energy at the core (eV) | Below the element's mean (eV) | Madelung potential of the Bader charges (V) | Of the nominal charges (V) |
| --- | --- | --- | --- | --- |
| Mg1 | -37.718 | -0.03 | -19.24 | -23.93 |
| Mg2 | -37.796 | +0.05 | -21.62 | -26.91 |
| Mg3 | -37.595 | -0.15 | -22.00 | -27.45 |
| Mg4 | -38.015 | +0.27 | -18.85 | -22.93 |
| Mg5 | -37.923 | +0.18 | -18.61 | -22.66 |
| Mg6 | -37.796 | +0.05 | -21.67 | -27.04 |
| Mg7 | -37.694 | -0.05 | -21.87 | -27.37 |
| Mg8 | -37.792 | +0.04 | -18.79 | -23.00 |
| Mg9 | -37.395 | -0.35 | -22.21 | -27.90 |
| Ga1 | -115.853 | +0.07 | -21.90 | -31.45 |
| Ga2 | -115.620 | -0.16 | -22.19 | -32.17 |
| Ga3 | -115.777 | -0.01 | -22.07 | -31.68 |
| Ga4 | -115.916 | +0.13 | -22.33 | -32.27 |
| Ga5 | -115.725 | -0.06 | -22.06 | -31.73 |
| Ga6 | -115.814 | +0.03 | -24.92 | -35.22 |
| B1 | -29.415 | +0.12 | -33.79 | -42.22 |
| B2 | -29.284 | -0.02 | -34.65 | -43.61 |
| B3 | -29.458 | +0.16 | -34.22 | -42.90 |
| B4 | -29.066 | -0.23 | -34.41 | -43.18 |
| B5 | -29.158 | -0.14 | -34.36 | -43.10 |
| B6 | -29.184 | -0.12 | -34.61 | -43.49 |
| B7 | -29.484 | +0.18 | -34.25 | -43.03 |
| B8 | -28.972 | -0.33 | -34.42 | -43.05 |
| B9 | -29.372 | +0.07 | -33.86 | -42.26 |
| B10 | -29.613 | +0.31 | -34.01 | -42.55 |
| B11 | -29.455 | +0.15 | -34.20 | -42.88 |
| B12 | -29.139 | -0.16 | -34.31 | -42.82 |
| O1 | -119.860 | +0.72 | +23.34 | +31.79 |
| O2 | -119.532 | +0.39 | +24.14 | +30.47 |
| O3 | -119.488 | +0.35 | +25.44 | +31.21 |
| O4 | -118.854 | -0.28 | +21.34 | +27.79 |
| O5 | -119.529 | +0.39 | +24.35 | +30.77 |
| O6 | -119.897 | +0.76 | +23.38 | +31.99 |
| O7 | -118.103 | -1.04 | +21.55 | +26.09 |
| O8 | -119.650 | +0.51 | +25.56 | +31.53 |
| O9 | -118.657 | -0.48 | +18.42 | +26.33 |
| O10 | -118.674 | -0.46 | +18.30 | +26.20 |
| O11 | -118.759 | -0.38 | +21.52 | +25.34 |
| O12 | -119.082 | -0.06 | +21.21 | +26.23 |
| O13 | -119.482 | +0.34 | +24.07 | +31.88 |
| O14 | -119.490 | +0.35 | +23.96 | +30.52 |
| O15 | -119.413 | +0.27 | +25.48 | +31.48 |
| O16 | -118.237 | -0.90 | +21.75 | +26.26 |
| O17 | -119.558 | +0.42 | +24.25 | +30.83 |
| O18 | -119.667 | +0.53 | +23.47 | +31.45 |
| O19 | -118.106 | -1.03 | +21.62 | +25.83 |
| O20 | -119.612 | +0.47 | +25.56 | +31.50 |
| O21 | -118.752 | -0.39 | +18.26 | +26.16 |
| O22 | -118.778 | -0.36 | +18.04 | +25.98 |
| O23 | -118.668 | -0.47 | +21.40 | +25.21 |
| O24 | -119.281 | +0.14 | +21.05 | +26.46 |
| O25 | -119.654 | +0.52 | +23.95 | +32.08 |
| O26 | -119.872 | +0.73 | +23.79 | +31.54 |
| O27 | -119.679 | +0.54 | +25.93 | +32.31 |
| O28 | -118.890 | -0.25 | +21.26 | +27.48 |
| O29 | -119.882 | +0.74 | +23.74 | +31.79 |
| O30 | -119.436 | +0.30 | +23.77 | +31.69 |
| O31 | -118.127 | -1.01 | +21.69 | +26.33 |
| O32 | -119.667 | +0.53 | +25.71 | +31.93 |
| O33 | -118.592 | -0.55 | +18.42 | +26.18 |
| O34 | -117.751 | -1.39 | +18.74 | +24.56 |
| O35 | -119.443 | +0.30 | +20.83 | +26.49 |
| O36 | -118.879 | -0.26 | +21.69 | +25.63 |

The Madelung potentials are Ewald sums over point charges at the other nuclei. A higher one binds electrons more tightly, but it leaves out the atom's own charge and the shapes of its neighbours, so it need not follow small shifts. Their energy, E = ½ Σ qV, is -22.43 eV per atom with the Bader charges and -37.00 with the nominal ones.

### Means over the orderings

The weights are scaled to add to one: 0.821 and 0.179. The spread is the weighted standard deviation.

| Element | Bader charge (e) | Spread between orderings (e) | Volume (Å³) |
| --- | --- | --- | --- |
| Mg | +1.693 | 0.002 | 4.70 |
| Ga | +1.964 | 0.009 | 7.40 |
| B | +2.399 | 0.001 | 1.56 |
| O | -1.550 | 0.001 | 13.64 |

| Pair | Distance (Å) | Least density (e/Å³) | Orderings that have it |
| --- | --- | --- | --- |
| B–O | 1.379 | 1.393 | F3-1 (P-1) and F3-7 (P1) |
| Ga–O | 1.945 | 0.667 | F3-1 (P-1) and F3-7 (P1) |
| Mg–O | 2.087 | 0.265 | F3-1 (P-1) and F3-7 (P1) |

## Thermal expansion and heat capacity of polymorph F3

The phonons here are calculated in the learned interatomic potential that was used for the structure search.

A harmonic crystal doesn't expand. A real one does because its frequencies change with strain, so that straining it can lower the phonons' free energy at the cost of some elastic energy. Two routes are taken. The first expands to first order about the static structure, which gives every direction. The second finds the least of the free energy over several volumes, which also gives the bulk modulus against temperature, but it keeps the static shape of the cell at each volume. Neither includes the change of frequency that the phonons' own amplitudes bring.

Polymorph F3 is an ensemble of orderings. The values are for ordering F3-1 (P-1, 21 atoms) and ordering F3-7 (P1, 63 atoms), which stand for 82% and 18% of its weight at 300 K, each for itself and for any uncalculated orderings that are assigned to it. Its values are their averages with those weights, scaled to add up to one, at every temperature, and a spread is their weighted standard deviation. Each is a periodic ordering, so disorder within a crystal isn't included.

### Ordering F3-1

The ordering (P-1, 21 atoms) was taken from DFT and relaxed again in the learned potential, since phonons need a structure at rest in the forces that are used. Its volume went from 9.506 to 9.594 Å³ per atom, a change of 0.9%, and the furthest that an atom moved within the cell was 0.082 Å. The conventional cell is then a = 3.139, b = 7.617 and c = 8.744 Å, with α = 79.2°, β = 79.2° and γ = 85.4°.

The force constants come from moving each of the 21 atoms of the primitive cell by ±0.02 Å along three axes, in a supercell of 3423 atoms. On a mesh of 18×8×6 wave vectors, which avoids Γ, the frequencies reach 47.82 THz and average 16.60 THz. The lowest is 0.36 THz, so none is imaginary.

The mesh's modes are spread as follows, per atom of the crystal. Each mode is divided among the elements by their shares of its kinetic energy.

| Frequency (THz) | All | B | O | Mg | Ga |
| --- | --- | --- | --- | --- | --- |
| 0.00 to 1.59 | 0.0075 | 0.0006 | 0.0031 | 0.0012 | 0.0025 |
| 1.59 to 3.19 | 0.0449 | 0.0038 | 0.0193 | 0.0062 | 0.0156 |
| 3.19 to 4.78 | 0.1877 | 0.0145 | 0.0803 | 0.0137 | 0.0792 |
| 4.78 to 6.38 | 0.2445 | 0.0178 | 0.1271 | 0.0526 | 0.0469 |
| 6.38 to 7.97 | 0.2634 | 0.0172 | 0.1258 | 0.0762 | 0.0442 |
| 7.97 to 9.57 | 0.2210 | 0.0156 | 0.1202 | 0.0576 | 0.0276 |
| 9.57 to 11.16 | 0.2318 | 0.0133 | 0.1324 | 0.0722 | 0.0139 |
| 11.16 to 12.75 | 0.2694 | 0.0126 | 0.1603 | 0.0774 | 0.0190 |
| 12.75 to 14.35 | 0.1012 | 0.0047 | 0.0538 | 0.0339 | 0.0088 |
| 14.35 to 15.94 | 0.1356 | 0.0083 | 0.1134 | 0.0065 | 0.0073 |
| 15.94 to 17.54 | 0.1890 | 0.0188 | 0.1540 | 0.0080 | 0.0082 |
| 17.54 to 19.13 | 0.0992 | 0.0071 | 0.0713 | 0.0173 | 0.0036 |
| 19.13 to 20.73 | 0.1351 | 0.0197 | 0.1091 | 0.0015 | 0.0049 |
| 20.73 to 22.32 | 0.1791 | 0.0639 | 0.1113 | 0.0016 | 0.0022 |
| 22.32 to 23.91 | 0.1190 | 0.0741 | 0.0433 | 0.0009 | 0.0007 |
| 25.51 to 27.10 | 0.0952 | 0.0080 | 0.0860 | 0.0007 | 0.0006 |
| 27.10 to 28.70 | 0.0003 | 0.0001 | 0.0003 | 0.0000 | 0.0000 |
| 28.70 to 30.29 | 0.0949 | 0.0145 | 0.0802 | 0.0002 | 0.0000 |
| 35.07 to 36.67 | 0.0704 | 0.0434 | 0.0269 | 0.0000 | 0.0001 |
| 36.67 to 38.26 | 0.0933 | 0.0591 | 0.0338 | 0.0002 | 0.0002 |
| 38.26 to 39.86 | 0.0549 | 0.0381 | 0.0166 | 0.0001 | 0.0000 |
| 39.86 to 41.45 | 0.0507 | 0.0349 | 0.0156 | 0.0002 | 0.0000 |
| 41.45 to 43.04 | 0.0220 | 0.0158 | 0.0061 | 0.0001 | 0.0000 |
| 43.04 to 44.64 | 0.0678 | 0.0500 | 0.0177 | 0.0001 | 0.0000 |
| 44.64 to 46.23 | 0.0160 | 0.0115 | 0.0044 | 0.0000 | 0.0000 |
| 46.23 to 47.83 | 0.0058 | 0.0040 | 0.0018 | 0.0000 | 0.0000 |

#### Heat capacity and entropy

With x = hν/kT, a mode adds k·x²eˣ/(eˣ − 1)² to the heat capacity, k[x/(eˣ − 1) − ln(1 − e⁻ˣ)] to the entropy, and hν/2 + kT ln(1 − e⁻ˣ) to the free energy. These are averaged over the mesh, and given per atom. The mean square frequency is 397.36 THz², which corresponds to a Debye temperature of (h/k)·√(5⟨ν²⟩/3) = 1235 K.

| T (K) | Free energy (meV) | Energy (meV) | Entropy (k) | Cv (k) | Cv (J/(g K)) |
| --- | --- | --- | --- | --- | --- |
| 0 | 102.97 | 102.97 | 0.0000 | 0.0000 | 0.0000 |
| 30 | 102.96 | 102.99 | 0.0118 | 0.0358 | 0.0139 |
| 40 | 102.94 | 103.04 | 0.0280 | 0.0832 | 0.0324 |
| 50 | 102.91 | 103.14 | 0.0533 | 0.1486 | 0.0580 |
| 75 | 102.70 | 103.67 | 0.1513 | 0.3550 | 0.1385 |
| 100 | 102.23 | 104.68 | 0.2841 | 0.5792 | 0.2259 |
| 125 | 101.46 | 106.16 | 0.4368 | 0.7957 | 0.3104 |
| 150 | 100.34 | 108.10 | 0.5999 | 0.9957 | 0.3884 |
| 200 | 97.04 | 113.15 | 0.9352 | 1.3397 | 0.5226 |
| 250 | 92.29 | 119.54 | 1.2649 | 1.6152 | 0.6301 |
| 300 | 86.16 | 126.99 | 1.5796 | 1.8354 | 0.7160 |
| 350 | 78.71 | 135.30 | 1.8763 | 2.0128 | 0.7852 |
| 400 | 70.02 | 144.29 | 2.1548 | 2.1567 | 0.8413 |
| 450 | 60.16 | 153.85 | 2.4159 | 2.2745 | 0.8873 |
| 500 | 49.22 | 163.86 | 2.6607 | 2.3715 | 0.9251 |
| 600 | 24.33 | 184.97 | 3.1069 | 2.5190 | 0.9826 |
| 700 | −4.18 | 207.15 | 3.5035 | 2.6228 | 1.0232 |
| 800 | −35.93 | 230.09 | 3.8589 | 2.6979 | 1.0524 |
| 900 | −70.59 | 253.59 | 4.1800 | 2.7534 | 1.0741 |
| 1000 | −107.89 | 277.51 | 4.4724 | 2.7954 | 1.0905 |

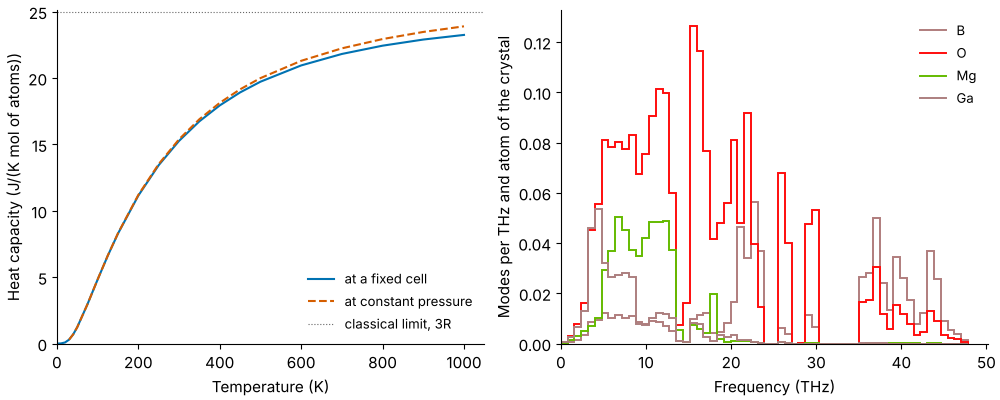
The lattice's heat capacity in ordering F3-1 (left), and the density of the phonons from which it comes, divided among the elements by their shares of each mode's kinetic energy (right).

#### Stiffness

The cell was strained by ±0.6% in each of the six Voigt directions, with shears as engineering strains, and its atoms were relaxed each time. x, y and z are the Cartesian axes in which the conventional cell's unit vectors are a = (−1.000, 0.000, 0.000), b = (−0.080, 0.997, 0.000), c = (−0.187, 0.173, −0.967). Stresses are in GPa, and positive in tension.

| Strain | xx | yy | zz | yz | xz | xy | Energy (meV/atom) | Largest shift (Å) |
| --- | --- | --- | --- | --- | --- | --- | --- | --- |
| +xx | 1.046 | 0.332 | 0.232 | 0.015 | −0.041 | −0.141 | 0.189 | 0.011 |
| −xx | −1.085 | −0.349 | −0.236 | −0.015 | 0.046 | 0.149 | 0.194 | 0.011 |
| +yy | 0.320 | 2.099 | 0.377 | −0.043 | 0.013 | −0.260 | 0.380 | 0.012 |
| −yy | −0.360 | −2.199 | −0.387 | 0.038 | −0.012 | 0.292 | 0.392 | 0.011 |
| +zz | 0.224 | 0.373 | 1.254 | −0.087 | −0.028 | −0.078 | 0.227 | 0.014 |
| −zz | −0.245 | −0.392 | −1.341 | 0.093 | 0.028 | 0.074 | 0.239 | 0.014 |
| +yz | 0.013 | −0.037 | −0.092 | 0.483 | −0.026 | 0.035 | 0.088 | 0.012 |
| −yz | −0.017 | 0.043 | 0.087 | −0.492 | 0.026 | −0.035 | 0.088 | 0.011 |
| +xz | −0.042 | 0.010 | −0.029 | −0.027 | 0.192 | −0.068 | 0.035 | 0.009 |
| −xz | 0.045 | −0.014 | 0.028 | 0.026 | −0.194 | 0.066 | 0.035 | 0.009 |
| +xy | −0.144 | −0.279 | −0.078 | 0.035 | −0.067 | 0.200 | 0.036 | 0.010 |
| −xy | 0.147 | 0.275 | 0.073 | −0.034 | 0.067 | −0.205 | 0.037 | 0.009 |

Each column of the stiffness is the difference between two such stresses over 0.012. So C₁₁ = (1.046 − (−1.085))/0.012 = 177.6 GPa. Making the matrix symmetric and giving it the relaxed structure's symmetry changes no entry by more than 0.1 GPa.

| C (GPa) | xx | yy | zz | yz | xz | xy |
| --- | --- | --- | --- | --- | --- | --- |
| xx | 177.6 | 56.7 | 39.0 | 2.5 | −7.2 | −24.2 |
| yy | 56.7 | 358.1 | 63.7 | −6.7 | 2.0 | −46.1 |
| zz | 39.0 | 63.7 | 216.3 | −15.0 | −4.7 | −12.7 |
| yz | 2.5 | −6.7 | −15.0 | 81.3 | −4.3 | 5.8 |
| xz | −7.2 | 2.0 | −4.7 | −4.3 | 32.2 | −11.1 |
| xy | −24.2 | −46.1 | −12.7 | 5.8 | −11.1 | 33.8 |

Its least eigenvalue is 16.6 GPa, so it resists every strain. Its inverse is the compliance S, and one over the sum of S's upper left nine entries is the static bulk modulus under even pressure, 84.1 GPa.

#### Grüneisen parameters

The force constants were calculated again in each of the twelve strained cells. A mode with eigenvector e and angular frequency ω then has γᵢ = −⟨e|∂D/∂εᵢ|e⟩/(2ω²) = −∂ln ω/∂εᵢ, where D is the dynamical matrix, and its volume parameter is the mean of γ along x, y and z. The optical modes at Γ are these. Modes within 0.005 THz share their mean. No separate long-range electric term is added to the phonons, so the splitting of longitudinal from transverse optical modes is missing at Γ and rough near it.

| Mode | THz | Mostly | γ xx | γ yy | γ zz | γ volume |
| --- | --- | --- | --- | --- | --- | --- |
| 4 | 2.93 | O 62% | −0.22 | −0.95 | 1.90 | 0.24 |
| 5 | 3.35 | O 44% | 0.21 | 1.60 | 1.91 | 1.24 |
| 6 | 3.78 | O 63% | −0.80 | −2.21 | 0.98 | −0.68 |
| 7 | 4.38 | Ga 52% | 0.75 | 1.00 | 0.98 | 0.91 |
| 8 | 4.78 | O 75% | −0.49 | −1.74 | 0.82 | −0.47 |
| 9 | 5.03 | O 49% | 1.30 | 1.33 | 1.19 | 1.27 |
| 10 | 5.09 | O 48% | 0.01 | 1.24 | 0.14 | 0.46 |
| 11 | 5.34 | O 46% | 2.32 | 3.53 | 1.88 | 2.58 |
| 12 | 5.55 | O 54% | 1.91 | 2.23 | 0.19 | 1.44 |
| 13 | 5.95 | O 51% | 2.10 | 3.00 | 1.38 | 2.16 |
| 14 | 6.27 | O 64% | 1.30 | 1.77 | 2.21 | 1.76 |
| 15 | 6.56 | Mg 47% | 0.64 | 1.93 | 0.53 | 1.04 |
| 16 | 6.85 | O 85% | 1.51 | 2.80 | 1.23 | 1.85 |
| 17 | 7.14 | O 48% | −0.38 | 0.47 | 0.00 | 0.03 |
| 18 | 7.86 | Ga 68% | 0.39 | 1.12 | 0.83 | 0.78 |
| 19 | 8.44 | O 67% | 1.36 | 1.54 | 1.02 | 1.30 |
| 20 | 8.53 | Mg 47% | 0.77 | 0.71 | 1.38 | 0.95 |
| 21 | 9.00 | O 83% | 1.08 | 0.92 | 0.66 | 0.88 |
| 22 | 9.52 | O 59% | 1.33 | 1.88 | 2.93 | 2.05 |
| 23 | 10.06 | Mg 44% | 1.33 | 0.97 | 2.56 | 1.62 |
| 24 | 10.26 | O 57% | 1.03 | 0.48 | 0.94 | 0.81 |
| 25 | 10.93 | O 50% | 1.78 | 3.15 | 0.85 | 1.92 |
| 26 | 11.18 | Mg 62% | 1.45 | 1.87 | 2.72 | 2.01 |
| 27 | 11.36 | O 47% | 1.01 | 0.95 | 3.84 | 1.93 |
| 28 | 11.55 | O 67% | 0.75 | 1.02 | 2.31 | 1.36 |
| 29 | 11.63 | O 52% | 1.30 | 1.58 | 1.56 | 1.48 |
| 30 | 11.79 | O 66% | 0.94 | 1.63 | 1.49 | 1.35 |
| 31 | 12.10 | O 49% | 1.38 | 1.80 | 0.95 | 1.38 |
| 32 | 12.55 | O 77% | 0.62 | 1.58 | 0.91 | 1.03 |
| 33 | 13.36 | O 54% | 1.11 | 1.09 | 0.77 | 0.99 |
| 34 | 14.84 | O 92% | 0.65 | 1.60 | 1.57 | 1.28 |
| 35 | 15.54 | O 79% | 1.01 | 0.58 | 0.44 | 0.68 |
| 36 | 15.59 | O 81% | 1.05 | 0.93 | 0.74 | 0.91 |
| 37 | 16.54 | O 69% | 0.84 | 1.57 | 0.25 | 0.89 |
| 38 | 16.95 | O 83% | 0.96 | 1.06 | 0.89 | 0.97 |
| 39 | 17.04 | O 85% | 0.61 | 1.14 | 0.43 | 0.73 |
| 40 | 17.49 | O 78% | 0.35 | 0.75 | 0.16 | 0.42 |
| 41 | 18.28 | O 63% | 0.74 | 1.83 | 0.85 | 1.14 |
| 42 | 18.68 | O 87% | 0.95 | 0.79 | −0.06 | 0.56 |
| 43 | 18.79 | O 87% | 0.99 | 0.92 | −0.08 | 0.61 |
| 44 | 19.84 | O 88% | 0.23 | 0.30 | 0.67 | 0.40 |
| 45 | 20.28 | O 85% | 0.31 | 0.31 | 0.64 | 0.42 |
| 46 | 20.59 | B 76% | −0.35 | −0.08 | −0.05 | −0.16 |
| 47 | 20.65 | B 76% | −0.36 | −0.04 | −0.02 | −0.14 |
| 48 | 21.13 | B 70% | −0.25 | 0.08 | −0.13 | −0.10 |
| 49 | 21.17 | B 74% | −0.29 | 0.06 | −0.13 | −0.12 |
| 50 | 21.95 | O 85% | −0.05 | 0.51 | 0.11 | 0.19 |
| 51 | 22.23 | O 88% | −0.02 | 0.61 | 0.14 | 0.24 |
| 52 | 26.49 | O 90% | 0.14 | 0.58 | 0.43 | 0.38 |
| 53 | 26.50 | O 91% | 0.13 | 0.67 | 0.43 | 0.41 |
| 54 | 28.72 | O 79% | −0.13 | 0.27 | 0.43 | 0.19 |
| 55 | 30.10 | O 90% | −0.04 | 0.28 | 0.31 | 0.19 |
| 56 | 35.44 | B 62% | −0.05 | 0.76 | 0.08 | 0.27 |
| 57 | 37.37 | B 68% | 0.34 | 0.84 | 0.60 | 0.59 |
| 58 | 37.57 | B 57% | 0.05 | 0.76 | 0.27 | 0.36 |
| 59 | 40.00 | B 69% | 0.30 | 1.08 | 0.58 | 0.65 |
| 60 | 40.15 | B 73% | 0.15 | 0.65 | 0.34 | 0.38 |
| 61 | 41.09 | B 67% | 0.30 | 1.02 | 0.49 | 0.60 |
| 62 | 44.84 | B 74% | 0.36 | 0.95 | 0.41 | 0.57 |
| 63 | 45.27 | B 74% | 0.37 | 0.89 | 0.39 | 0.55 |

Over the whole mesh, with the branches numbered by frequency at each wave vector:

| Branch | Range (THz) | Mean γ | Its standard deviation | Heat capacity at 300 K (k) | Mostly |
| --- | --- | --- | --- | --- | --- |
| 1 | 0.36 to 4.02 | 0.25 | 0.85 | 0.980 | Ga 47% |
| 2 | 0.68 to 4.09 | 0.47 | 0.61 | 0.976 | Ga 48% |
| 3 | 0.95 to 4.95 | 0.89 | 0.50 | 0.968 | Ga 46% |
| 4 | 2.59 to 5.42 | 0.76 | 0.36 | 0.959 | O 54% |
| 5 | 3.27 to 5.66 | 0.87 | 0.63 | 0.954 | O 55% |
| 6 | 3.74 to 5.91 | 0.68 | 0.54 | 0.950 | O 60% |
| 7 | 4.10 to 6.16 | 1.02 | 0.44 | 0.943 | O 47% |
| 8 | 4.42 to 6.57 | 0.97 | 0.47 | 0.936 | O 46% |
| 9 | 4.65 to 6.96 | 1.14 | 0.45 | 0.929 | O 45% |
| 10 | 4.99 to 7.12 | 1.40 | 0.50 | 0.922 | O 48% |
| 11 | 5.37 to 7.33 | 1.37 | 0.47 | 0.915 | O 49% |
| 12 | 5.51 to 7.63 | 1.42 | 0.59 | 0.908 | O 50% |
| 13 | 5.71 to 7.94 | 1.33 | 0.52 | 0.900 | O 48% |
| 14 | 6.01 to 8.16 | 1.31 | 0.42 | 0.892 | O 49% |
| 15 | 6.52 to 8.34 | 1.32 | 0.46 | 0.885 | O 49% |
| 16 | 6.82 to 8.62 | 1.22 | 0.45 | 0.879 | O 54% |
| 17 | 7.05 to 8.82 | 1.06 | 0.42 | 0.872 | O 56% |
| 18 | 7.22 to 9.33 | 1.20 | 0.44 | 0.862 | O 52% |
| 19 | 7.62 to 9.64 | 1.24 | 0.30 | 0.850 | O 52% |
| 20 | 8.48 to 10.12 | 1.26 | 0.30 | 0.836 | O 56% |
| 21 | 8.73 to 10.34 | 1.27 | 0.27 | 0.823 | O 56% |
| 22 | 9.28 to 10.62 | 1.32 | 0.31 | 0.811 | O 59% |
| 23 | 9.77 to 10.92 | 1.23 | 0.30 | 0.800 | O 59% |
| 24 | 10.07 to 11.18 | 1.14 | 0.24 | 0.790 | O 58% |
| 25 | 10.20 to 11.75 | 1.25 | 0.31 | 0.780 | O 57% |
| 26 | 10.70 to 11.93 | 1.21 | 0.27 | 0.769 | O 59% |
| 27 | 11.14 to 12.16 | 1.31 | 0.22 | 0.758 | O 57% |
| 28 | 11.34 to 12.34 | 1.26 | 0.26 | 0.750 | O 60% |
| 29 | 11.59 to 12.66 | 1.35 | 0.21 | 0.740 | O 58% |
| 30 | 11.88 to 12.84 | 1.30 | 0.19 | 0.729 | O 59% |
| 31 | 12.16 to 13.12 | 1.20 | 0.21 | 0.719 | O 62% |
| 32 | 12.38 to 13.43 | 1.14 | 0.15 | 0.707 | O 54% |
| 33 | 12.77 to 13.96 | 1.19 | 0.10 | 0.691 | O 52% |
| 34 | 14.84 to 15.37 | 1.01 | 0.19 | 0.626 | O 84% |
| 35 | 15.28 to 15.69 | 0.89 | 0.16 | 0.614 | O 83% |
| 36 | 15.62 to 16.30 | 0.97 | 0.18 | 0.600 | O 83% |
| 37 | 15.90 to 16.84 | 0.98 | 0.23 | 0.588 | O 83% |
| 38 | 16.04 to 17.09 | 0.96 | 0.16 | 0.578 | O 82% |
| 39 | 16.33 to 17.52 | 0.79 | 0.13 | 0.566 | O 82% |
| 40 | 16.80 to 18.14 | 0.67 | 0.16 | 0.551 | O 78% |
| 41 | 17.46 to 18.60 | 1.17 | 0.16 | 0.530 | O 61% |
| 42 | 18.63 to 19.56 | 0.45 | 0.09 | 0.489 | O 84% |
| 43 | 18.80 to 19.83 | 0.43 | 0.10 | 0.476 | O 82% |
| 44 | 19.81 to 20.43 | 0.46 | 0.07 | 0.447 | O 86% |
| 45 | 20.09 to 20.96 | 0.38 | 0.09 | 0.433 | O 81% |
| 46 | 20.64 to 21.65 | 0.10 | 0.13 | 0.411 | O 60% |
| 47 | 20.68 to 21.72 | 0.13 | 0.11 | 0.408 | O 61% |
| 48 | 21.13 to 22.90 | −0.03 | 0.04 | 0.388 | B 58% |
| 49 | 21.18 to 23.01 | 0.02 | 0.07 | 0.381 | B 55% |
| 50 | 21.90 to 23.68 | 0.09 | 0.06 | 0.367 | B 55% |
| 51 | 22.18 to 23.79 | 0.11 | 0.06 | 0.358 | B 51% |
| 52 | 25.77 to 26.50 | 0.38 | 0.01 | 0.277 | O 90% |
| 53 | 26.04 to 26.56 | 0.43 | 0.01 | 0.271 | O 90% |
| 54 | 28.66 to 29.21 | 0.22 | 0.02 | 0.214 | O 80% |
| 55 | 29.66 to 30.10 | 0.14 | 0.03 | 0.195 | O 89% |
| 56 | 35.07 to 36.48 | 0.32 | 0.03 | 0.109 | B 60% |
| 57 | 36.14 to 37.61 | 0.35 | 0.15 | 0.096 | B 63% |
| 58 | 36.60 to 39.58 | 0.47 | 0.13 | 0.091 | B 64% |
| 59 | 37.15 to 40.34 | 0.53 | 0.07 | 0.083 | B 68% |
| 60 | 39.11 to 41.74 | 0.63 | 0.03 | 0.067 | B 68% |
| 61 | 39.39 to 43.42 | 0.63 | 0.03 | 0.062 | B 69% |
| 62 | 42.93 to 44.92 | 0.56 | 0.01 | 0.045 | B 74% |
| 63 | 43.07 to 47.82 | 0.56 | 0.02 | 0.041 | B 72% |

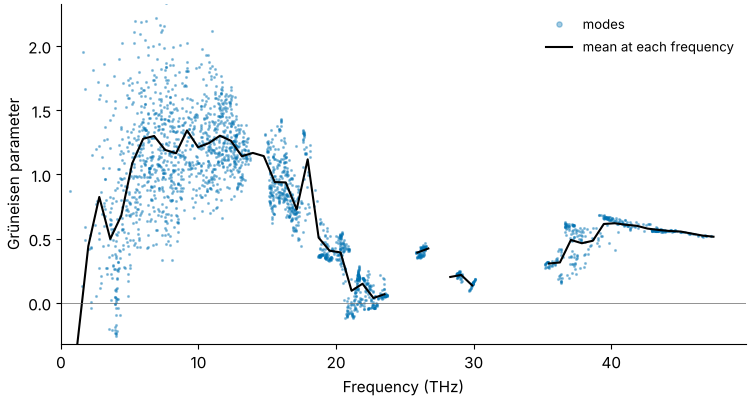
The volume Grüneisen parameters of 2,500 modes of ordering F3-1 picked at random from the mesh, of which 22 lie outside the plot. A positive one softens as the crystal swells. Modes with a negative one hold 3.5% of the heat capacity at 300 K.

#### Expansion to first order

Warming at a fixed cell builds up a thermal pressure, positive in compression, whose slope with temperature is Σ c·γᵢ/V over the modes, where c is a mode's heat capacity. Letting the cell yield turns that into α = S·Σ c·γ/V. At 300 K, Cv = 1.8354 k per atom and V = 9.594 Å³ per atom, so Cv/V = 2.6413 MPa/K.

| Direction | γ, weighted by heat capacity | Thermal pressure's slope (MPa/K) | α (10⁻⁶/K) |
| --- | --- | --- | --- |
| xx | 1.030 | 2.720 | 13.96 |
| yy | 0.999 | 2.639 | 5.87 |
| zz | 0.878 | 2.319 | 7.77 |
| yz | 0.115 | 0.304 | 4.28 |
| xz | −0.080 | −0.211 | 3.37 |
| xy | −0.071 | −0.188 | 15.75 |

The first three add up to a volume coefficient of 27.6×10⁻⁶/K, and the shears are engineering strains. The tensor's principal values are 0.9, 7.3, 19.3×10⁻⁶/K. Zero-point motion alone swells the static cell by 0.98% in volume. The heat capacity at constant pressure adds T·V·α·C·α, which is 0.0144 k per atom at 300 K.

| T (K) | γ = αBV/Cv | α along a (10⁻⁶/K) | along b | along c | α volume | Volume over the static one (%) | Cp (J/(K mol of atoms)) |
| --- | --- | --- | --- | --- | --- | --- | --- |
| 30 | 0.607 | 0.18 | −0.01 | 0.13 | 0.37 | 0.976 | 0.297 |
| 40 | 0.751 | 0.58 | 0.05 | 0.32 | 1.07 | 0.976 | 0.691 |
| 50 | 0.845 | 1.21 | 0.16 | 0.56 | 2.15 | 0.978 | 1.235 |
| 75 | 0.968 | 3.36 | 0.67 | 1.40 | 5.88 | 0.988 | 2.953 |
| 100 | 1.012 | 5.60 | 1.30 | 2.41 | 10.03 | 1.008 | 4.821 |
| 125 | 1.019 | 7.56 | 1.92 | 3.42 | 13.87 | 1.038 | 6.628 |
| 150 | 1.008 | 9.19 | 2.49 | 4.33 | 17.17 | 1.077 | 8.301 |
| 200 | 0.965 | 11.54 | 3.42 | 5.72 | 22.11 | 1.176 | 11.190 |
| 250 | 0.919 | 13.02 | 4.12 | 6.66 | 25.38 | 1.295 | 13.514 |
| 300 | 0.879 | 13.96 | 4.66 | 7.31 | 27.60 | 1.428 | 15.381 |
| 350 | 0.847 | 14.59 | 5.08 | 7.78 | 29.16 | 1.570 | 16.892 |
| 400 | 0.822 | 15.01 | 5.42 | 8.14 | 30.32 | 1.719 | 18.127 |
| 450 | 0.802 | 15.31 | 5.70 | 8.42 | 31.19 | 1.872 | 19.144 |
| 500 | 0.786 | 15.53 | 5.94 | 8.64 | 31.88 | 2.030 | 19.989 |
| 600 | 0.763 | 15.82 | 6.30 | 8.97 | 32.87 | 2.354 | 21.291 |
| 700 | 0.747 | 16.00 | 6.55 | 9.20 | 33.53 | 2.687 | 22.231 |
| 800 | 0.737 | 16.12 | 6.74 | 9.36 | 34.00 | 3.024 | 22.930 |
| 900 | 0.729 | 16.20 | 6.88 | 9.48 | 34.34 | 3.366 | 23.466 |
| 1000 | 0.724 | 16.26 | 6.99 | 9.57 | 34.60 | 3.711 | 23.889 |

Under 30 K the mesh is too coarse for the few modes that count.

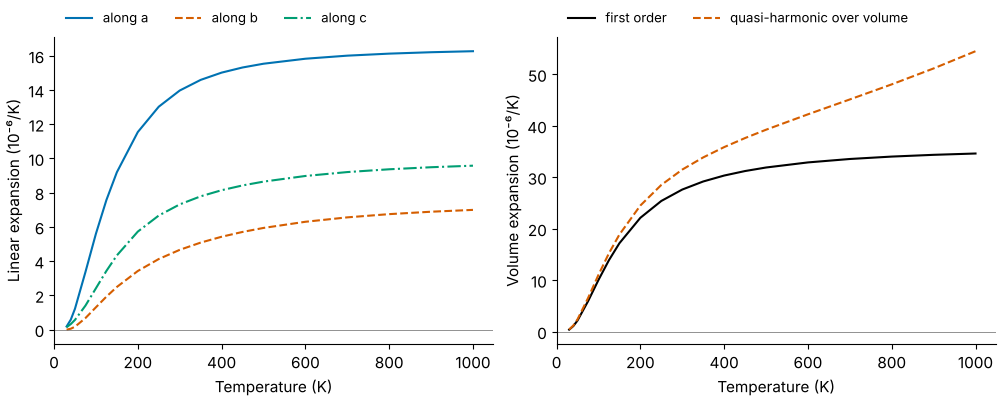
The coefficients of thermal expansion of ordering F3-1, along the conventional cell's axes to first order (left) and of its volume (right). The quasi-harmonic curve ends where its least free energy leaves the volumes in the fit, or at 1,000 K.

#### The quasi-harmonic approximation over volume

At each of these volumes the cell's shape and the atoms were relaxed in the static potential, and the phonons were calculated again. Energies are in meV per atom, the static one being measured from the static minimum.

| Change (%) | Volume (Å³/atom) | Static energy | Static pressure (GPa) | Lowest mode (THz) | Mean (THz) | Phonons' free energy at 0 K | 300 K | 600 K | 900 K | In the fit |
| --- | --- | --- | --- | --- | --- | --- | --- | --- | --- | --- |
| −3.5 | 9.258 | 3.08 | 2.817 | 0.33i | 16.839 | 104.46 | 88.31 | 27.87 | −65.53 | no |
| −2.0 | 9.402 | 1.01 | 1.725 | 0.32 | 16.754 | 103.93 | 87.56 | 26.63 | −67.31 | yes |
| −1.0 | 9.498 | 0.25 | 0.837 | 0.19 | 16.675 | 103.44 | 86.84 | 25.45 | −69.00 | yes |
| 0.0 | 9.594 | 0.00 | 0.000 | 0.35 | 16.598 | 102.97 | 86.16 | 24.33 | −70.59 | yes |
| 1.0 | 9.690 | 0.25 | −0.833 | 0.39 | 16.516 | 102.46 | 85.40 | 23.08 | −72.39 | yes |
| 2.0 | 9.786 | 0.99 | −1.649 | 0.40 | 16.434 | 101.95 | 84.64 | 21.80 | −74.21 | yes |
| 3.5 | 9.930 | 3.01 | −2.828 | 0.43 | 16.310 | 101.18 | 83.46 | 19.84 | −77.03 | yes |
| 5.0 | 10.074 | 6.05 | −3.929 | 0.44 | 16.186 | 100.41 | 82.26 | 17.80 | −79.97 | yes |
| 7.0 | 10.266 | 11.56 | −5.238 | 0.39 | 16.028 | 99.43 | 80.63 | 14.98 | −84.05 | yes |
| 9.5 | 10.505 | 20.44 | −6.574 | 0.27 | 15.845 | 98.29 | 78.54 | 11.31 | −89.41 | yes |

Modes that are imaginary or under 0.1 THz are left out of the sums, and take their entropy with them. So the fit uses the longest run of volumes round the static one in which a real lowest mode keeps a third of its frequency, the share that is left out changes by under 0.05%, the cell relaxed, and the results lie on smooth curves.

The static energy is fitted by a third-order Birch–Murnaghan curve, which gives the calculated pressures within 0.12 GPa, and the phonons' free energy by a parabola, which misses it at 300 K by at most 0.032 meV per atom. Their sum F is least at the equilibrium volume. There B = V·∂²F/∂V², α = (∂s/∂V)/B with s the entropy, and Cp = Cv + T·V·B·α².

| T (K) | Volume (Å³/atom) | B (GPa) | α volume (10⁻⁶/K) | The same to first order | Cp (J/(K mol of atoms)) |
| --- | --- | --- | --- | --- | --- |
| 0 | 9.6874 | 84.5 | 0.0 | 0.0 | 0.000 |
| 50 | 9.6876 | 84.4 | 2.4 | 2.1 | 1.265 |
| 75 | 9.6888 | 84.2 | 6.5 | 5.9 | 3.016 |
| 100 | 9.6910 | 83.9 | 11.0 | 10.0 | 4.908 |
| 125 | 9.6940 | 83.5 | 15.2 | 13.9 | 6.728 |
| 150 | 9.6981 | 83.1 | 18.9 | 17.2 | 8.408 |
| 200 | 9.7089 | 82.1 | 24.5 | 22.1 | 11.298 |
| 250 | 9.7219 | 81.1 | 28.5 | 25.4 | 13.620 |
| 300 | 9.7365 | 80.1 | 31.5 | 27.6 | 15.486 |
| 350 | 9.7522 | 79.0 | 33.8 | 29.2 | 17.001 |
| 400 | 9.7693 | 77.9 | 35.8 | 30.3 | 18.243 |
| 450 | 9.7872 | 76.7 | 37.6 | 31.2 | 19.271 |
| 500 | 9.8060 | 75.6 | 39.2 | 31.9 | 20.130 |
| 600 | 9.8460 | 73.2 | 42.2 | 32.9 | 21.472 |
| 700 | 9.8893 | 70.8 | 45.1 | 33.5 | 22.468 |
| 800 | 9.9353 | 68.3 | 48.0 | 34.0 | 23.242 |
| 900 | 9.9847 | 65.8 | 51.1 | 34.3 | 23.876 |
| 1000 | 10.0374 | 63.2 | 54.5 | 34.6 | 24.424 |

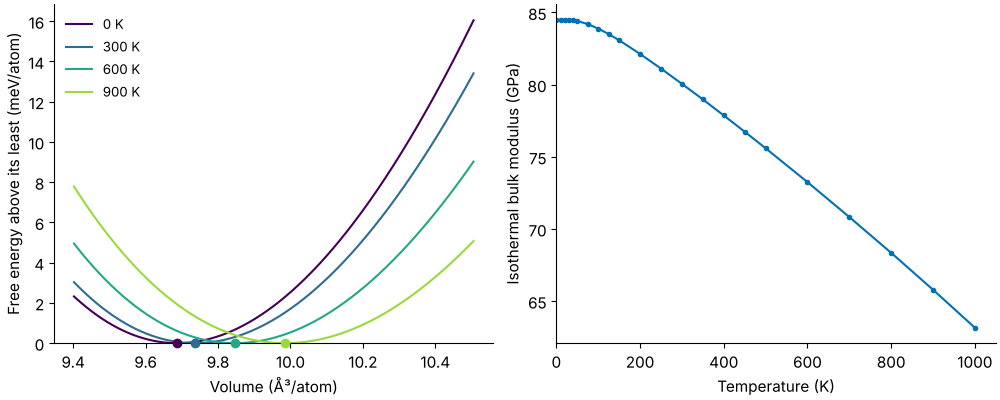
The fitted quasi-harmonic free energy of ordering F3-1 against volume, each curve measured from its own lowest value, with a dot on each minimum that lies inside the range (left). The bulk modulus is the curvature at the minimum (right).

#### Error bars

The first-order calculation was repeated with a supercell of 1554 atoms, a mesh of 12×6×4 and strains of ±1.0%. Its lowest mode is 0.71 THz. At 300 K the two runs give the following.

| Run | α along a (10⁻⁶/K) | along b | along c | α volume | γ = αBV/Cv | Static B (GPa) | Cp (J/(K mol of atoms)) | Entropy (J/(K mol of atoms)) |
| --- | --- | --- | --- | --- | --- | --- | --- | --- |
| Main | 13.96 | 4.66 | 7.31 | 27.60 | 0.88 | 84.13 | 15.38 | 13.13 |
| Repeated | 14.37 | 4.43 | 7.58 | 28.06 | 0.89 | 84.17 | 15.38 | 13.13 |

The fit over volume was repeated without an outer volume.

| Fit | B (GPa) | α volume (10⁻⁶/K) |
| --- | --- | --- |
| All volumes | 80.06 | 31.47 |
| Without the smallest | 81.50 | 30.81 |
| Without the largest | 79.06 | 31.92 |

| Value | Source | Arithmetic | Change |
| --- | --- | --- | --- |
| Volume expansion, first order (10⁻⁶/K) | supercell, mesh and strain | 28.06 − 27.60 | 0.46 |
| Volume expansion, first order (10⁻⁶/K) | the two theories | 31.47 − 27.60 | 3.87 |
| Volume expansion, quasi-harmonic over volume (10⁻⁶/K) | the two theories | 27.60 − 31.47 | −3.87 |
| Volume expansion, quasi-harmonic over volume (10⁻⁶/K) | the fit's range | 30.81 − 31.47 | −0.66 |
| Grüneisen parameter, αBV/Cv | supercell, mesh and strain | 0.89 − 0.88 | 0.01 |
| Grüneisen parameter, αBV/Cv | the two theories | 3.87 × 0.0318, which is BV/Cv in 10⁶ K | 0.12 |
| Cp (J/(K mol of atoms)) | supercell, mesh and strain | 15.38 − 15.38 | 0.00 |
| Cp (J/(K mol of atoms)) | the expansion's bar | 2 × 3.90/27.60 × 0.12, which is Cp − Cv | 0.03 |
| Vibrational entropy (J/(K mol of atoms)) | supercell, mesh and strain | 13.13 − 13.13 | 0.00 |
| Static bulk modulus (GPa) | supercell, mesh and strain | 84.17 − 84.13 | 0.04 |
| Bulk modulus, quasi-harmonic over volume (GPa) | the fit's range | 81.50 − 80.06 | 1.44 |

A value's bar is the root of the sum of the squares of its changes, and at least one in the last place that is printed.

### Ordering F3-7

The ordering (P1, 63 atoms) was taken from DFT and relaxed again in the learned potential, since phonons need a structure at rest in the forces that are used. Its volume went from 9.281 to 9.297 Å³ per atom, a change of 0.2%, and the furthest that an atom moved within the cell was 0.052 Å. The conventional cell is then a = 8.602, b = 9.081 and c = 9.644 Å, with α = 97.1°, β = 111.7° and γ = 116.7°.

The force constants come from moving each of the 63 atoms of the primitive cell by ±0.02 Å along three axes, in a supercell of 3528 atoms whose shortest repeat is 33.8 Å. On a mesh of 8×6×6 wave vectors, which avoids Γ, the frequencies reach 47.34 THz and average 16.59 THz. The lowest is 0.42 THz, so none is imaginary.

The mesh's modes are spread as follows, per atom of the crystal. Each mode is divided among the elements by their shares of its kinetic energy.

| Frequency (THz) | All | B | O | Mg | Ga |
| --- | --- | --- | --- | --- | --- |
| 0.00 to 1.58 | 0.0062 | 0.0005 | 0.0025 | 0.0010 | 0.0021 |
| 1.58 to 3.16 | 0.0487 | 0.0036 | 0.0182 | 0.0065 | 0.0204 |
| 3.16 to 4.73 | 0.1718 | 0.0116 | 0.0680 | 0.0183 | 0.0738 |
| 4.73 to 6.31 | 0.2294 | 0.0158 | 0.1076 | 0.0469 | 0.0591 |
| 6.31 to 7.89 | 0.2401 | 0.0172 | 0.1161 | 0.0657 | 0.0412 |
| 7.89 to 9.47 | 0.2402 | 0.0189 | 0.1348 | 0.0589 | 0.0277 |
| 9.47 to 11.05 | 0.2369 | 0.0149 | 0.1427 | 0.0624 | 0.0169 |
| 11.05 to 12.63 | 0.2352 | 0.0120 | 0.1460 | 0.0625 | 0.0148 |
| 12.63 to 14.20 | 0.1645 | 0.0078 | 0.0942 | 0.0537 | 0.0087 |
| 14.20 to 15.78 | 0.1226 | 0.0072 | 0.0934 | 0.0176 | 0.0044 |
| 15.78 to 17.36 | 0.1781 | 0.0164 | 0.1418 | 0.0149 | 0.0050 |
| 17.36 to 18.94 | 0.1219 | 0.0090 | 0.0985 | 0.0101 | 0.0043 |
| 18.94 to 20.52 | 0.1480 | 0.0172 | 0.1214 | 0.0048 | 0.0046 |
| 20.52 to 22.10 | 0.1570 | 0.0524 | 0.1006 | 0.0026 | 0.0014 |
| 22.10 to 23.67 | 0.1201 | 0.0800 | 0.0388 | 0.0009 | 0.0005 |
| 23.67 to 25.25 | 0.0078 | 0.0054 | 0.0023 | 0.0000 | 0.0000 |
| 25.25 to 26.83 | 0.0952 | 0.0084 | 0.0856 | 0.0009 | 0.0004 |
| 28.41 to 29.99 | 0.0952 | 0.0145 | 0.0805 | 0.0002 | 0.0001 |
| 34.72 to 36.30 | 0.0519 | 0.0332 | 0.0186 | 0.0001 | 0.0001 |
| 36.30 to 37.88 | 0.0903 | 0.0584 | 0.0316 | 0.0001 | 0.0002 |
| 37.88 to 39.46 | 0.0604 | 0.0408 | 0.0194 | 0.0002 | 0.0001 |
| 39.46 to 41.04 | 0.0716 | 0.0494 | 0.0220 | 0.0002 | 0.0001 |
| 41.04 to 42.61 | 0.0357 | 0.0258 | 0.0098 | 0.0001 | 0.0000 |
| 42.61 to 44.19 | 0.0392 | 0.0285 | 0.0107 | 0.0001 | 0.0000 |
| 44.19 to 45.77 | 0.0255 | 0.0183 | 0.0071 | 0.0000 | 0.0000 |
| 45.77 to 47.35 | 0.0063 | 0.0043 | 0.0020 | 0.0000 | 0.0000 |

#### Heat capacity and entropy

With x = hν/kT, a mode adds k·x²eˣ/(eˣ − 1)² to the heat capacity, k[x/(eˣ − 1) − ln(1 − e⁻ˣ)] to the entropy, and hν/2 + kT ln(1 − e⁻ˣ) to the free energy. These are averaged over the mesh, and given per atom. The mean square frequency is 394.10 THz², which corresponds to a Debye temperature of (h/k)·√(5⟨ν²⟩/3) = 1230 K.

| T (K) | Free energy (meV) | Energy (meV) | Entropy (k) | Cv (k) | Cv (J/(g K)) |
| --- | --- | --- | --- | --- | --- |
| 0 | 102.92 | 102.92 | 0.0000 | 0.0000 | 0.0000 |
| 30 | 102.91 | 102.94 | 0.0111 | 0.0355 | 0.0138 |
| 40 | 102.90 | 102.99 | 0.0271 | 0.0817 | 0.0319 |
| 50 | 102.86 | 103.09 | 0.0519 | 0.1448 | 0.0565 |
| 75 | 102.66 | 103.61 | 0.1470 | 0.3449 | 0.1346 |
| 100 | 102.21 | 104.59 | 0.2764 | 0.5660 | 0.2208 |
| 125 | 101.45 | 106.04 | 0.4262 | 0.7823 | 0.3052 |
| 150 | 100.36 | 107.95 | 0.5869 | 0.9838 | 0.3838 |
| 200 | 97.12 | 112.96 | 0.9194 | 1.3322 | 0.5197 |
| 250 | 92.45 | 119.33 | 1.2478 | 1.6112 | 0.6285 |
| 300 | 86.39 | 126.77 | 1.5620 | 1.8338 | 0.7154 |
| 350 | 79.01 | 135.07 | 1.8586 | 2.0127 | 0.7851 |
| 400 | 70.40 | 144.06 | 2.1371 | 2.1576 | 0.8417 |
| 450 | 60.62 | 153.62 | 2.3983 | 2.2759 | 0.8878 |
| 500 | 49.75 | 163.65 | 2.6433 | 2.3732 | 0.9258 |
| 600 | 25.01 | 184.77 | 3.0899 | 2.5209 | 0.9834 |
| 700 | −3.36 | 206.97 | 3.4867 | 2.6247 | 1.0239 |
| 800 | −34.96 | 229.92 | 3.8423 | 2.6995 | 1.0531 |
| 900 | −69.48 | 253.44 | 4.1637 | 2.7549 | 1.0747 |
| 1000 | −106.64 | 277.36 | 4.4562 | 2.7967 | 1.0910 |

#### Stiffness

The cell was strained by ±0.6% in each of the six Voigt directions, with shears as engineering strains, and its atoms were relaxed each time. x, y and z are the Cartesian axes in which the conventional cell's unit vectors are a = (1.000, 0.000, 0.000), b = (−0.449, 0.894, −0.001), c = (−0.370, −0.324, 0.870). Stresses are in GPa, and positive in tension.

| Strain | xx | yy | zz | yz | xz | xy | Energy (meV/atom) | Largest shift (Å) |
| --- | --- | --- | --- | --- | --- | --- | --- | --- |
| +xx | 1.835 | 0.447 | 0.479 | −0.011 | −0.114 | −0.253 | 0.331 | 0.026 |
| −xx | −2.050 | −0.503 | −0.492 | 0.007 | 0.104 | 0.265 | 0.356 | 0.020 |
| +yy | 0.464 | 0.661 | 0.316 | 0.145 | 0.003 | 0.071 | 0.123 | 0.022 |
| −yy | −0.488 | −0.759 | −0.342 | −0.132 | −0.001 | −0.064 | 0.134 | 0.019 |
| +zz | 0.479 | 0.316 | 1.540 | 0.099 | −0.043 | −0.078 | 0.276 | 0.014 |
| −zz | −0.494 | −0.343 | −1.635 | −0.104 | 0.045 | 0.081 | 0.287 | 0.014 |
| +yz | −0.007 | 0.137 | 0.100 | 0.294 | −0.104 | 0.005 | 0.056 | 0.008 |
| −yz | 0.010 | −0.141 | −0.103 | −0.287 | 0.103 | −0.003 | 0.055 | 0.008 |
| +xz | −0.110 | 0.001 | −0.046 | −0.103 | 0.481 | 0.012 | 0.089 | 0.013 |
| −xz | 0.108 | −0.003 | 0.043 | 0.104 | −0.486 | −0.015 | 0.089 | 0.013 |
| +xy | −0.258 | 0.064 | −0.080 | 0.005 | 0.013 | 0.467 | 0.086 | 0.007 |
| −xy | 0.260 | −0.072 | 0.079 | −0.003 | −0.014 | −0.470 | 0.086 | 0.007 |

Each column of the stiffness is the difference between two such stresses over 0.012. So C₁₁ = (1.835 − (−2.050))/0.012 = 323.8 GPa. Making the matrix symmetric and giving it the relaxed structure's symmetry changes no entry by more than 0.1 GPa.

| C (GPa) | xx | yy | zz | yz | xz | xy |
| --- | --- | --- | --- | --- | --- | --- |
| xx | 323.8 | 79.2 | 81.0 | −1.5 | −18.1 | −43.2 |
| yy | 79.2 | 118.4 | 54.9 | 23.1 | 0.3 | 11.3 |
| zz | 81.0 | 54.9 | 264.6 | 16.9 | −7.3 | −13.3 |
| yz | −1.5 | 23.1 | 16.9 | 48.4 | −17.2 | 0.6 |
| xz | −18.1 | 0.3 | −7.3 | −17.2 | 80.6 | 2.2 |
| xy | −43.2 | 11.3 | −13.3 | 0.6 | 2.2 | 78.1 |

Its least eigenvalue is 30.4 GPa, so it resists every strain. Its inverse is the compliance S, and one over the sum of S's upper left nine entries is the static bulk modulus under even pressure, 92.7 GPa.

#### Grüneisen parameters

The force constants were calculated again in each of the twelve strained cells. A mode with eigenvector e and angular frequency ω then has γᵢ = −⟨e|∂D/∂εᵢ|e⟩/(2ω²) = −∂ln ω/∂εᵢ, where D is the dynamical matrix, and its volume parameter is the mean of γ along x, y and z. The optical modes at Γ are these. Modes within 0.005 THz share their mean. No separate long-range electric term is added to the phonons, so the splitting of longitudinal from transverse optical modes is missing at Γ and rough near it.

| Mode | THz | Mostly | γ xx | γ yy | γ zz | γ volume |
| --- | --- | --- | --- | --- | --- | --- |
| 4 | 3.08 | Ga 50% | 2.04 | 2.13 | 0.73 | 1.63 |
| 5 | 3.29 | Ga 44% | −0.29 | 4.06 | 1.78 | 1.85 |
| 6 | 3.45 | Ga 62% | −0.15 | 6.10 | 1.36 | 2.44 |
| 7 | 3.67 | Ga 52% | 0.51 | 4.13 | 0.45 | 1.70 |
| 8 | 3.89 | Ga 68% | 0.64 | 3.00 | 2.30 | 1.98 |
| 9 | 4.02 | O 45% | 0.11 | 1.39 | 1.31 | 0.94 |
| 10 | 4.25 | Ga 47% | 0.80 | 1.67 | 1.52 | 1.33 |
| 11 | 4.32 | O 48% | −0.46 | 2.76 | 1.31 | 1.20 |
| 12 | 4.48 | Ga 49% | 0.85 | 3.35 | 0.59 | 1.60 |
| 13 | 4.54 | Ga 43% | 0.57 | 1.30 | 0.83 | 0.90 |
| 14 | 4.65 | Ga 43% | 0.34 | 2.29 | 0.50 | 1.05 |
| 15 | 4.82 | O 42% | 0.74 | 2.84 | 0.43 | 1.34 |
| 16 | 4.88 | O 42% | 0.11 | 1.70 | 0.26 | 0.69 |
| 17 | 5.02 | O 47% | 0.74 | 1.84 | 0.37 | 0.99 |
| 18 | 5.14 | O 49% | 0.88 | 1.79 | 0.68 | 1.11 |
| 19 | 5.20 | O 56% | 0.16 | 1.70 | 0.30 | 0.72 |
| 20 | 5.29 | O 47% | 1.00 | 1.46 | 0.60 | 1.02 |
| 21 | 5.40 | O 54% | 0.86 | 1.36 | 0.84 | 1.02 |
| 22 | 5.43 | O 41% | 0.73 | 2.09 | 0.54 | 1.12 |
| 23 | 5.57 | O 57% | 0.75 | 1.60 | 1.05 | 1.13 |
| 24 | 5.74 | Ga 38% | 1.22 | 1.48 | 0.83 | 1.18 |
| 25 | 5.79 | O 66% | 1.03 | 1.65 | 0.54 | 1.07 |
| 26 | 5.86 | O 54% | 0.65 | 3.02 | 0.85 | 1.51 |
| 27 | 5.94 | O 45% | 1.55 | 1.84 | 0.59 | 1.33 |
| 28 | 6.03 | O 43% | 1.64 | 1.66 | 0.38 | 1.22 |
| 29 | 6.26 | O 46% | 1.50 | 1.49 | 0.87 | 1.29 |
| 30 | 6.32 | O 43% | 0.65 | 1.11 | 0.76 | 0.84 |
| 31 | 6.45 | O 50% | 0.96 | 1.22 | 0.85 | 1.01 |
| 32 | 6.51 | Ga 35% | 1.06 | 1.01 | 0.77 | 0.94 |
| 33 | 6.63 | O 46% | 1.95 | 1.82 | 0.70 | 1.49 |
| 34 | 6.77 | Mg 40% | 1.31 | 1.45 | 1.16 | 1.31 |
| 35 | 7.11 | O 68% | 2.80 | 2.39 | 1.18 | 2.12 |
| 36 | 7.15 | O 44% | 1.55 | 1.01 | 1.01 | 1.19 |
| 37 | 7.19 | O 49% | 1.96 | 1.59 | 0.68 | 1.41 |
| 38 | 7.22 | O 52% | 1.15 | 1.59 | 1.10 | 1.28 |
| 39 | 7.33 | O 60% | 1.77 | 1.73 | 1.24 | 1.58 |
| 40 | 7.46 | O 71% | 1.25 | 2.04 | 1.36 | 1.55 |
| 41 | 7.52 | O 51% | 1.81 | 2.26 | 1.05 | 1.71 |
| 42 | 7.60 | O 44% | 1.25 | 1.61 | 0.81 | 1.22 |
| 43 | 7.67 | O 55% | 1.36 | 1.36 | 0.33 | 1.02 |
| 44 | 7.88 | O 43% | 3.95 | 2.55 | 1.37 | 2.62 |
| 45 | 8.10 | O 52% | 2.60 | 1.84 | 0.56 | 1.66 |
| 46 | 8.20 | O 58% | 1.51 | 1.58 | 1.07 | 1.39 |
| 47 | 8.33 | O 58% | 1.00 | 1.55 | 1.58 | 1.38 |
| 48 | 8.33 | O 47% | 1.38 | 1.46 | 1.09 | 1.31 |
| 49 | 8.48 | O 48% | 1.07 | 1.17 | 1.10 | 1.11 |
| 50 | 8.57 | O 56% | 1.07 | 0.89 | 1.04 | 1.00 |
| 51 | 8.64 | O 60% | 1.75 | 2.04 | 0.65 | 1.48 |
| 52 | 8.66 | O 59% | 0.67 | 1.41 | 0.88 | 0.98 |
| 53 | 8.80 | O 54% | 1.48 | 1.34 | 0.71 | 1.18 |
| 54 | 8.87 | O 59% | 1.35 | 1.36 | 1.35 | 1.35 |
| 55 | 8.98 | O 48% | 1.65 | 1.11 | 0.83 | 1.20 |
| 56 | 9.06 | O 59% | 0.98 | 1.15 | 0.74 | 0.96 |
| 57 | 9.32 | O 60% | 1.42 | 1.05 | 1.08 | 1.19 |
| 58 | 9.38 | O 61% | 1.04 | 1.26 | 1.00 | 1.10 |
| 59 | 9.50 | O 59% | 0.91 | 1.25 | 1.28 | 1.14 |
| 60 | 9.56 | Mg 50% | 2.27 | 1.48 | 0.73 | 1.50 |
| 61 | 9.64 | O 64% | 1.23 | 1.03 | 1.43 | 1.23 |
| 62 | 9.70 | O 60% | 0.89 | 1.27 | 0.84 | 1.00 |
| 63 | 9.83 | O 66% | 1.39 | 0.98 | 1.13 | 1.17 |
| 64 | 9.90 | O 63% | 1.01 | 0.75 | 0.64 | 0.80 |
| 65 | 9.98 | O 61% | 0.74 | 1.49 | 1.32 | 1.19 |
| 66 | 10.06 | O 50% | 0.50 | 1.49 | 1.14 | 1.04 |
| 67 | 10.15 | O 59% | 1.23 | 1.11 | 0.89 | 1.08 |
| 68 | 10.48 | O 45% | 1.05 | 1.48 | 0.74 | 1.09 |
| 69 | 10.55 | O 62% | 0.86 | 0.92 | 0.79 | 0.86 |
| 70 | 10.58 | O 51% | 0.84 | 1.00 | 1.03 | 0.95 |
| 71 | 10.60 | O 55% | 0.93 | 0.79 | 1.30 | 1.01 |
| 72 | 10.79 | O 58% | 1.19 | 0.82 | 1.09 | 1.04 |
| 73 | 10.83 | O 61% | 1.53 | 1.10 | 1.34 | 1.32 |
| 74 | 10.95 | O 69% | 1.21 | 0.66 | 1.41 | 1.09 |
| 75 | 11.15 | O 67% | 0.91 | 0.65 | 1.16 | 0.91 |
| 76 | 11.26 | O 64% | 1.42 | 0.72 | 1.50 | 1.21 |
| 77 | 11.29 | O 64% | 0.95 | 0.90 | 1.30 | 1.05 |
| 78 | 11.42 | O 64% | 1.33 | 0.86 | 1.94 | 1.38 |
| 79 | 11.52 | O 60% | 1.12 | 0.90 | 1.01 | 1.01 |
| 80 | 11.63 | O 65% | 1.35 | 0.49 | 1.23 | 1.02 |
| 81 | 11.68 | O 53% | 0.81 | 0.61 | 1.87 | 1.10 |
| 82 | 11.77 | O 58% | 1.12 | 0.55 | 1.76 | 1.15 |
| 83 | 11.98 | O 62% | 1.11 | 0.84 | 1.81 | 1.25 |
| 84 | 12.01 | O 64% | 0.77 | 0.78 | 2.03 | 1.19 |
| 85 | 12.07 | O 68% | 1.02 | 0.72 | 1.65 | 1.13 |
| 86 | 12.17 | O 69% | 1.00 | 0.72 | 1.73 | 1.15 |
| 87 | 12.20 | O 60% | 0.78 | 0.92 | 1.93 | 1.21 |
| 88 | 12.40 | O 65% | 1.31 | 0.70 | 2.23 | 1.42 |
| 89 | 12.45 | O 67% | 1.11 | 0.82 | 1.90 | 1.28 |
| 90 | 12.54 | O 56% | 1.08 | 0.48 | 1.45 | 1.00 |
| 91 | 12.72 | O 53% | 1.45 | 1.01 | 1.12 | 1.19 |
| 92 | 12.86 | O 66% | 1.12 | 0.92 | 1.25 | 1.10 |
| 93 | 12.95 | O 53% | 1.41 | 1.07 | 1.38 | 1.29 |
| 94 | 13.12 | O 59% | 1.27 | 0.79 | 1.23 | 1.10 |
| 95 | 13.40 | Mg 47% | 1.61 | 0.81 | 0.91 | 1.11 |
| 96 | 13.42 | O 65% | 1.15 | 1.03 | 0.99 | 1.06 |
| 97 | 13.53 | O 58% | 1.32 | 0.87 | 0.94 | 1.04 |
| 98 | 13.86 | O 65% | 1.32 | 0.89 | 0.98 | 1.06 |
| 99 | 13.99 | O 56% | 1.38 | 0.78 | 0.87 | 1.01 |
| 100 | 14.15 | O 66% | 1.23 | 0.68 | 0.99 | 0.97 |
| 101 | 14.64 | O 62% | 1.54 | 0.47 | 0.71 | 0.90 |
| 102 | 14.89 | O 83% | 1.34 | 0.28 | 0.69 | 0.77 |
| 103 | 15.09 | O 80% | 1.46 | 0.37 | 0.59 | 0.80 |
| 104 | 15.25 | O 83% | 1.23 | 0.43 | 0.90 | 0.85 |
| 105 | 15.50 | O 79% | 1.21 | 0.38 | 0.70 | 0.76 |
| 106 | 15.71 | O 81% | 0.93 | 0.27 | 0.67 | 0.62 |
| 107 | 15.72 | O 78% | 1.43 | 0.53 | 0.84 | 0.93 |
| 108 | 15.84 | O 81% | 1.23 | 0.38 | 0.79 | 0.80 |
| 109 | 16.06 | O 79% | 1.25 | 0.55 | 0.63 | 0.81 |
| 110 | 16.18 | O 77% | 1.16 | 0.47 | 0.68 | 0.77 |
| 111 | 16.33 | O 80% | 1.21 | 0.31 | 0.68 | 0.73 |
| 112 | 16.52 | O 78% | 1.29 | 0.49 | 0.59 | 0.79 |
| 113 | 16.64 | O 81% | 1.04 | 0.44 | 0.45 | 0.64 |
| 114 | 16.68 | O 77% | 1.28 | 0.53 | 0.70 | 0.84 |
| 115 | 16.75 | O 78% | 0.93 | 0.31 | 0.41 | 0.55 |
| 116 | 16.79 | O 78% | 1.27 | 0.27 | 0.49 | 0.68 |
| 117 | 17.03 | O 82% | 1.10 | 0.47 | 0.75 | 0.77 |
| 118 | 17.25 | O 81% | 0.96 | 0.26 | 0.67 | 0.63 |
| 119 | 17.34 | O 81% | 1.01 | 0.36 | 0.56 | 0.64 |
| 120 | 17.49 | O 84% | 0.92 | 0.82 | 1.27 | 1.00 |
| 121 | 17.68 | O 83% | 1.25 | 0.33 | 0.78 | 0.79 |
| 122 | 17.89 | O 78% | 1.13 | 0.47 | 0.91 | 0.84 |
| 123 | 18.07 | O 78% | 1.33 | 0.63 | 1.20 | 1.06 |
| 124 | 18.40 | O 79% | 0.90 | 0.44 | 1.07 | 0.80 |
| 125 | 18.59 | O 85% | 0.81 | 0.26 | 0.76 | 0.61 |
| 126 | 18.66 | O 83% | 0.88 | 0.23 | 0.65 | 0.59 |
| 127 | 19.01 | O 83% | 0.87 | 0.32 | 1.25 | 0.81 |
| 128 | 19.35 | O 83% | 0.87 | 0.22 | 0.92 | 0.67 |
| 129 | 19.51 | O 83% | 0.70 | 0.37 | 1.02 | 0.69 |
| 130 | 19.60 | O 86% | 0.49 | 0.10 | 0.85 | 0.48 |
| 131 | 19.79 | O 86% | 0.59 | 0.17 | 0.66 | 0.47 |
| 132 | 19.87 | O 87% | 0.58 | 0.09 | 0.70 | 0.46 |
| 133 | 20.07 | O 80% | 0.88 | 0.24 | 0.89 | 0.67 |
| 134 | 20.26 | O 88% | 0.70 | 0.13 | 0.49 | 0.44 |
| 135 | 20.38 | O 79% | 0.66 | 0.00 | 0.47 | 0.38 |
| 136 | 20.52 | O 79% | 0.52 | −0.02 | 0.33 | 0.28 |
| 137 | 20.63 | O 74% | 0.57 | −0.13 | 0.18 | 0.20 |
| 138 | 20.75 | O 58% | 0.28 | −0.18 | 0.07 | 0.06 |
| 139 | 20.82 | O 80% | 0.61 | −0.12 | 0.21 | 0.23 |
| 140 | 20.95 | O 67% | 0.51 | 0.02 | 0.17 | 0.23 |
| 141 | 21.02 | O 60% | 0.34 | −0.16 | 0.13 | 0.10 |
| 142 | 21.10 | B 59% | 0.09 | −0.13 | 0.04 | 0.00 |
| 143 | 21.19 | B 53% | 0.19 | −0.05 | 0.05 | 0.06 |
| 144 | 21.43 | O 65% | 0.46 | −0.20 | 0.18 | 0.15 |
| 145 | 21.68 | O 65% | 0.46 | −0.24 | 0.21 | 0.14 |
| 146 | 22.51 | B 71% | 0.00 | −0.15 | −0.06 | −0.07 |
| 147 | 22.62 | B 66% | 0.05 | −0.15 | −0.04 | −0.05 |
| 148 | 22.70 | B 69% | 0.12 | −0.15 | −0.03 | −0.02 |
| 149 | 22.96 | B 66% | 0.10 | −0.09 | −0.04 | −0.01 |
| 150 | 23.16 | B 69% | 0.12 | 0.02 | −0.03 | 0.04 |
| 151 | 23.21 | B 69% | 0.12 | 0.03 | −0.05 | 0.03 |
| 152 | 23.40 | B 65% | 0.13 | 0.04 | −0.02 | 0.05 |
| 153 | 23.48 | B 68% | 0.16 | 0.03 | 0.01 | 0.07 |
| 154 | 25.45 | O 89% | 0.70 | 0.04 | 0.61 | 0.45 |
| 155 | 25.67 | O 91% | 0.66 | 0.05 | 0.66 | 0.46 |
| 156 | 25.76 | O 89% | 0.62 | 0.10 | 0.61 | 0.44 |
| 157 | 25.92 | O 90% | 0.71 | 0.06 | 0.61 | 0.46 |
| 158 | 26.11 | O 91% | 0.69 | 0.08 | 0.62 | 0.46 |
| 159 | 26.32 | O 90% | 0.71 | 0.08 | 0.58 | 0.46 |
| 160 | 28.44 | O 78% | 0.40 | 0.02 | 0.85 | 0.42 |
| 161 | 28.85 | O 80% | 0.45 | −0.11 | 0.72 | 0.35 |
| 162 | 29.07 | O 82% | 0.44 | −0.03 | 0.73 | 0.38 |
| 163 | 29.44 | O 87% | 0.51 | 0.09 | 0.67 | 0.42 |
| 164 | 29.60 | O 89% | 0.40 | 0.04 | 0.65 | 0.36 |
| 165 | 29.82 | O 90% | 0.42 | 0.11 | 0.68 | 0.40 |
| 166 | 35.40 | B 65% | 0.73 | −0.22 | 0.30 | 0.27 |
| 167 | 35.55 | B 62% | 0.72 | −0.12 | 0.37 | 0.33 |
| 168 | 35.83 | B 67% | 0.63 | −0.18 | 0.44 | 0.30 |
| 169 | 36.24 | B 64% | 0.72 | 0.06 | 0.60 | 0.46 |
| 170 | 36.64 | B 60% | 0.74 | 0.05 | 0.52 | 0.44 |
| 171 | 36.92 | B 67% | 0.72 | −0.10 | 0.45 | 0.36 |
| 172 | 37.04 | B 66% | 0.78 | 0.22 | 0.90 | 0.64 |
| 173 | 37.24 | B 61% | 0.75 | 0.13 | 0.59 | 0.49 |
| 174 | 37.50 | B 69% | 0.92 | 0.31 | 0.68 | 0.64 |
| 175 | 37.97 | B 69% | 0.64 | 0.02 | 0.61 | 0.42 |
| 176 | 38.11 | B 66% | 0.83 | 0.28 | 0.76 | 0.63 |
| 177 | 38.84 | B 67% | 0.45 | 0.12 | 0.72 | 0.43 |
| 178 | 39.24 | B 66% | 0.88 | 0.26 | 0.57 | 0.57 |
| 179 | 39.68 | B 66% | 0.96 | 0.33 | 0.60 | 0.63 |
| 180 | 40.20 | B 69% | 0.81 | 0.25 | 0.54 | 0.54 |
| 181 | 40.44 | B 71% | 0.73 | 0.29 | 0.67 | 0.56 |
| 182 | 40.59 | B 69% | 0.91 | 0.32 | 0.58 | 0.60 |
| 183 | 40.71 | B 70% | 0.83 | 0.24 | 0.62 | 0.57 |
| 184 | 41.19 | B 73% | 0.80 | 0.37 | 0.70 | 0.62 |
| 185 | 42.25 | B 73% | 0.82 | 0.38 | 0.59 | 0.60 |
| 186 | 43.11 | B 73% | 0.89 | 0.54 | 0.50 | 0.64 |
| 187 | 43.72 | B 72% | 0.82 | 0.44 | 0.48 | 0.58 |
| 188 | 44.38 | B 73% | 0.84 | 0.39 | 0.49 | 0.58 |
| 189 | 45.18 | B 73% | 0.75 | 0.42 | 0.46 | 0.54 |

Over the whole mesh, with the branches numbered by frequency at each wave vector:

| Branch | Range (THz) | Mean γ | Its standard deviation | Heat capacity at 300 K (k) | Mostly |
| --- | --- | --- | --- | --- | --- |
| 1 | 0.42 to 2.87 | 3.06 | 1.63 | 0.992 | Ga 41% |
| 2 | 0.61 to 2.97 | 2.70 | 1.63 | 0.988 | O 39% |
| 3 | 1.04 to 3.20 | 2.90 | 1.37 | 0.984 | Ga 43% |
| 4 | 2.64 to 3.46 | 2.25 | 0.83 | 0.979 | Ga 48% |
| 5 | 3.13 to 3.58 | 2.04 | 0.55 | 0.976 | Ga 52% |
| 6 | 3.39 to 3.75 | 1.83 | 0.51 | 0.974 | Ga 53% |
| 7 | 3.54 to 3.80 | 1.66 | 0.45 | 0.972 | Ga 52% |
| 8 | 3.68 to 4.00 | 1.70 | 0.38 | 0.970 | Ga 53% |
| 9 | 3.81 to 4.18 | 1.44 | 0.38 | 0.967 | Ga 44% |
| 10 | 3.95 to 4.34 | 1.31 | 0.30 | 0.964 | O 44% |
| 11 | 4.11 to 4.44 | 1.19 | 0.29 | 0.962 | O 47% |
| 12 | 4.24 to 4.54 | 1.32 | 0.34 | 0.960 | O 45% |
| 13 | 4.40 to 4.70 | 1.28 | 0.31 | 0.957 | O 45% |
| 14 | 4.50 to 4.79 | 1.29 | 0.32 | 0.955 | O 45% |
| 15 | 4.61 to 4.91 | 1.26 | 0.31 | 0.953 | O 45% |
| 16 | 4.76 to 5.03 | 1.28 | 0.32 | 0.950 | O 46% |
| 17 | 4.92 to 5.17 | 1.36 | 0.30 | 0.948 | O 45% |
| 18 | 4.98 to 5.23 | 1.29 | 0.25 | 0.946 | O 45% |
| 19 | 5.12 to 5.30 | 1.32 | 0.27 | 0.944 | O 47% |
| 20 | 5.22 to 5.42 | 1.27 | 0.25 | 0.942 | O 49% |
| 21 | 5.32 to 5.56 | 1.20 | 0.24 | 0.939 | O 53% |
| 22 | 5.43 to 5.66 | 1.23 | 0.27 | 0.937 | O 49% |
| 23 | 5.53 to 5.77 | 1.29 | 0.29 | 0.935 | O 48% |
| 24 | 5.63 to 5.91 | 1.25 | 0.28 | 0.933 | O 47% |
| 25 | 5.71 to 5.99 | 1.20 | 0.28 | 0.930 | O 47% |
| 26 | 5.81 to 6.08 | 1.28 | 0.30 | 0.927 | O 48% |
| 27 | 5.94 to 6.20 | 1.37 | 0.28 | 0.925 | O 46% |
| 28 | 6.02 to 6.30 | 1.36 | 0.23 | 0.922 | O 44% |
| 29 | 6.12 to 6.39 | 1.38 | 0.26 | 0.920 | O 45% |
| 30 | 6.27 to 6.50 | 1.43 | 0.24 | 0.917 | O 46% |
| 31 | 6.38 to 6.62 | 1.39 | 0.24 | 0.914 | O 44% |
| 32 | 6.49 to 6.76 | 1.36 | 0.22 | 0.911 | O 45% |
| 33 | 6.64 to 6.85 | 1.36 | 0.20 | 0.909 | O 45% |
| 34 | 6.74 to 6.98 | 1.38 | 0.21 | 0.906 | O 45% |
| 35 | 6.85 to 7.09 | 1.39 | 0.21 | 0.903 | O 46% |
| 36 | 6.96 to 7.17 | 1.38 | 0.21 | 0.900 | O 46% |
| 37 | 7.06 to 7.30 | 1.34 | 0.22 | 0.897 | O 48% |
| 38 | 7.14 to 7.40 | 1.35 | 0.22 | 0.894 | O 51% |
| 39 | 7.23 to 7.48 | 1.37 | 0.22 | 0.892 | O 50% |
| 40 | 7.31 to 7.64 | 1.33 | 0.22 | 0.889 | O 51% |
| 41 | 7.44 to 7.70 | 1.36 | 0.25 | 0.886 | O 52% |
| 42 | 7.55 to 7.77 | 1.35 | 0.26 | 0.884 | O 52% |
| 43 | 7.65 to 7.86 | 1.30 | 0.27 | 0.881 | O 52% |
| 44 | 7.72 to 7.98 | 1.34 | 0.29 | 0.878 | O 53% |
| 45 | 7.85 to 8.11 | 1.27 | 0.23 | 0.875 | O 53% |
| 46 | 7.92 to 8.22 | 1.22 | 0.16 | 0.872 | O 53% |
| 47 | 8.06 to 8.34 | 1.22 | 0.17 | 0.869 | O 54% |
| 48 | 8.15 to 8.42 | 1.20 | 0.18 | 0.867 | O 54% |
| 49 | 8.21 to 8.53 | 1.16 | 0.17 | 0.864 | O 54% |
| 50 | 8.29 to 8.61 | 1.17 | 0.16 | 0.861 | O 53% |
| 51 | 8.41 to 8.69 | 1.17 | 0.17 | 0.857 | O 56% |
| 52 | 8.50 to 8.79 | 1.17 | 0.16 | 0.855 | O 57% |
| 53 | 8.57 to 8.88 | 1.16 | 0.14 | 0.852 | O 57% |
| 54 | 8.71 to 8.99 | 1.15 | 0.11 | 0.848 | O 59% |
| 55 | 8.83 to 9.08 | 1.18 | 0.12 | 0.845 | O 57% |
| 56 | 8.96 to 9.17 | 1.21 | 0.13 | 0.842 | O 57% |
| 57 | 9.05 to 9.34 | 1.12 | 0.14 | 0.838 | O 59% |
| 58 | 9.18 to 9.46 | 1.08 | 0.12 | 0.834 | O 60% |
| 59 | 9.29 to 9.54 | 1.07 | 0.12 | 0.831 | O 60% |
| 60 | 9.37 to 9.61 | 1.07 | 0.13 | 0.827 | O 60% |
| 61 | 9.48 to 9.74 | 1.07 | 0.12 | 0.824 | O 61% |
| 62 | 9.61 to 9.80 | 1.06 | 0.11 | 0.821 | O 60% |
| 63 | 9.70 to 9.93 | 1.05 | 0.11 | 0.817 | O 62% |
| 64 | 9.79 to 10.06 | 1.05 | 0.11 | 0.814 | O 62% |
| 65 | 9.86 to 10.21 | 1.05 | 0.13 | 0.810 | O 61% |
| 66 | 9.99 to 10.30 | 1.04 | 0.10 | 0.807 | O 62% |
| 67 | 10.08 to 10.38 | 1.05 | 0.10 | 0.804 | O 60% |
| 68 | 10.23 to 10.48 | 1.07 | 0.10 | 0.800 | O 60% |
| 69 | 10.35 to 10.57 | 1.05 | 0.10 | 0.796 | O 60% |
| 70 | 10.40 to 10.69 | 1.10 | 0.11 | 0.793 | O 59% |
| 71 | 10.53 to 10.84 | 1.10 | 0.13 | 0.789 | O 59% |
| 72 | 10.61 to 10.93 | 1.10 | 0.10 | 0.785 | O 59% |
| 73 | 10.75 to 11.04 | 1.09 | 0.12 | 0.781 | O 60% |
| 74 | 10.88 to 11.11 | 1.05 | 0.10 | 0.778 | O 60% |
| 75 | 10.97 to 11.24 | 1.07 | 0.10 | 0.773 | O 60% |
| 76 | 11.11 to 11.33 | 1.05 | 0.10 | 0.769 | O 61% |
| 77 | 11.19 to 11.50 | 1.03 | 0.10 | 0.765 | O 62% |
| 78 | 11.36 to 11.60 | 1.02 | 0.11 | 0.761 | O 63% |
| 79 | 11.44 to 11.72 | 1.06 | 0.12 | 0.757 | O 63% |
| 80 | 11.54 to 11.81 | 1.14 | 0.12 | 0.753 | O 62% |
| 81 | 11.68 to 11.90 | 1.19 | 0.12 | 0.749 | O 65% |
| 82 | 11.77 to 11.98 | 1.24 | 0.11 | 0.746 | O 65% |
| 83 | 11.88 to 12.09 | 1.24 | 0.12 | 0.743 | O 65% |
| 84 | 11.99 to 12.20 | 1.21 | 0.13 | 0.739 | O 62% |
| 85 | 12.10 to 12.28 | 1.16 | 0.09 | 0.736 | O 63% |
| 86 | 12.18 to 12.39 | 1.21 | 0.13 | 0.732 | O 62% |
| 87 | 12.27 to 12.49 | 1.28 | 0.08 | 0.728 | O 61% |
| 88 | 12.38 to 12.58 | 1.26 | 0.08 | 0.725 | O 58% |
| 89 | 12.49 to 12.70 | 1.22 | 0.11 | 0.721 | O 56% |
| 90 | 12.57 to 12.82 | 1.21 | 0.09 | 0.716 | O 57% |
| 91 | 12.70 to 12.95 | 1.16 | 0.10 | 0.712 | O 56% |
| 92 | 12.84 to 13.06 | 1.11 | 0.07 | 0.708 | O 57% |
| 93 | 12.97 to 13.19 | 1.13 | 0.08 | 0.703 | O 55% |
| 94 | 13.14 to 13.38 | 1.06 | 0.06 | 0.698 | O 56% |
| 95 | 13.23 to 13.46 | 1.03 | 0.06 | 0.694 | O 57% |
| 96 | 13.33 to 13.58 | 0.99 | 0.07 | 0.689 | O 57% |
| 97 | 13.46 to 13.76 | 1.00 | 0.08 | 0.684 | O 58% |
| 98 | 13.57 to 14.00 | 1.00 | 0.06 | 0.676 | O 58% |
| 99 | 13.97 to 14.25 | 0.96 | 0.04 | 0.665 | O 62% |
| 100 | 14.15 to 14.44 | 0.92 | 0.04 | 0.659 | O 61% |
| 101 | 14.39 to 14.88 | 0.81 | 0.06 | 0.646 | O 67% |
| 102 | 14.89 to 15.08 | 0.81 | 0.06 | 0.634 | O 78% |
| 103 | 15.04 to 15.16 | 0.80 | 0.05 | 0.628 | O 82% |
| 104 | 15.20 to 15.37 | 0.84 | 0.04 | 0.622 | O 84% |
| 105 | 15.39 to 15.57 | 0.85 | 0.06 | 0.615 | O 78% |
| 106 | 15.46 to 15.70 | 0.84 | 0.07 | 0.610 | O 79% |
| 107 | 15.64 to 15.83 | 0.73 | 0.04 | 0.605 | O 80% |
| 108 | 15.76 to 16.08 | 0.77 | 0.06 | 0.600 | O 81% |
| 109 | 15.98 to 16.20 | 0.82 | 0.08 | 0.592 | O 81% |
| 110 | 16.18 to 16.38 | 0.69 | 0.06 | 0.584 | O 82% |
| 111 | 16.32 to 16.50 | 0.71 | 0.06 | 0.580 | O 79% |
| 112 | 16.47 to 16.56 | 0.71 | 0.04 | 0.576 | O 79% |
| 113 | 16.59 to 16.72 | 0.75 | 0.09 | 0.571 | O 78% |
| 114 | 16.67 to 16.83 | 0.73 | 0.07 | 0.568 | O 77% |
| 115 | 16.73 to 16.92 | 0.68 | 0.05 | 0.565 | O 78% |
| 116 | 16.82 to 17.07 | 0.69 | 0.06 | 0.560 | O 79% |
| 117 | 16.99 to 17.16 | 0.71 | 0.04 | 0.556 | O 80% |
| 118 | 17.15 to 17.31 | 0.64 | 0.06 | 0.551 | O 81% |
| 119 | 17.32 to 17.49 | 1.02 | 0.14 | 0.544 | O 84% |
| 120 | 17.42 to 17.84 | 0.82 | 0.12 | 0.536 | O 80% |
| 121 | 17.69 to 17.95 | 0.86 | 0.12 | 0.528 | O 79% |
| 122 | 17.89 to 18.04 | 0.95 | 0.17 | 0.524 | O 77% |
| 123 | 18.00 to 18.43 | 0.88 | 0.13 | 0.516 | O 81% |
| 124 | 18.37 to 18.64 | 0.82 | 0.05 | 0.507 | O 79% |
| 125 | 18.57 to 18.80 | 0.63 | 0.06 | 0.498 | O 84% |
| 126 | 18.70 to 19.10 | 0.62 | 0.09 | 0.492 | O 83% |
| 127 | 18.95 to 19.20 | 0.75 | 0.06 | 0.485 | O 81% |
| 128 | 19.23 to 19.39 | 0.66 | 0.13 | 0.477 | O 83% |
| 129 | 19.33 to 19.59 | 0.55 | 0.06 | 0.472 | O 82% |
| 130 | 19.45 to 19.74 | 0.53 | 0.04 | 0.467 | O 83% |
| 131 | 19.63 to 19.89 | 0.47 | 0.04 | 0.462 | O 84% |
| 132 | 19.82 to 19.98 | 0.51 | 0.07 | 0.458 | O 83% |
| 133 | 19.95 to 20.26 | 0.48 | 0.07 | 0.451 | O 81% |
| 134 | 20.15 to 20.39 | 0.42 | 0.06 | 0.446 | O 81% |
| 135 | 20.27 to 20.55 | 0.40 | 0.06 | 0.440 | O 79% |
| 136 | 20.50 to 20.70 | 0.31 | 0.04 | 0.434 | O 83% |
| 137 | 20.62 to 20.74 | 0.27 | 0.03 | 0.431 | O 80% |
| 138 | 20.77 to 20.91 | 0.24 | 0.05 | 0.426 | O 75% |
| 139 | 20.82 to 21.00 | 0.24 | 0.05 | 0.424 | O 76% |
| 140 | 20.93 to 21.10 | 0.26 | 0.04 | 0.421 | O 75% |
| 141 | 21.03 to 21.21 | 0.23 | 0.06 | 0.417 | O 69% |
| 142 | 21.10 to 21.60 | 0.05 | 0.06 | 0.411 | B 51% |
| 143 | 21.19 to 21.82 | 0.02 | 0.04 | 0.406 | B 55% |
| 144 | 21.41 to 21.95 | 0.06 | 0.06 | 0.399 | B 51% |
| 145 | 21.61 to 22.28 | 0.05 | 0.08 | 0.392 | B 53% |
| 146 | 22.05 to 22.59 | −0.02 | 0.03 | 0.381 | B 65% |
| 147 | 22.18 to 22.71 | 0.01 | 0.05 | 0.375 | B 63% |
| 148 | 22.34 to 22.95 | 0.03 | 0.04 | 0.369 | B 66% |
| 149 | 22.50 to 23.10 | 0.01 | 0.03 | 0.361 | B 66% |
| 150 | 22.98 to 23.28 | 0.00 | 0.03 | 0.357 | B 68% |
| 151 | 23.16 to 23.50 | 0.01 | 0.03 | 0.352 | B 67% |
| 152 | 23.31 to 23.69 | 0.05 | 0.02 | 0.347 | B 69% |
| 153 | 23.49 to 23.89 | 0.06 | 0.02 | 0.340 | B 69% |
| 154 | 25.40 to 25.52 | 0.46 | 0.01 | 0.292 | O 90% |
| 155 | 25.64 to 25.71 | 0.45 | 0.01 | 0.287 | O 90% |
| 156 | 25.75 to 25.83 | 0.46 | 0.01 | 0.284 | O 89% |
| 157 | 25.93 to 26.05 | 0.45 | 0.01 | 0.279 | O 90% |
| 158 | 26.01 to 26.13 | 0.47 | 0.01 | 0.277 | O 90% |
| 159 | 26.16 to 26.34 | 0.47 | 0.01 | 0.273 | O 89% |
| 160 | 28.44 to 28.67 | 0.42 | 0.01 | 0.221 | O 78% |
| 161 | 28.83 to 29.11 | 0.36 | 0.01 | 0.212 | O 82% |
| 162 | 29.00 to 29.29 | 0.36 | 0.02 | 0.210 | O 82% |
| 163 | 29.33 to 29.53 | 0.41 | 0.02 | 0.204 | O 88% |
| 164 | 29.46 to 29.71 | 0.39 | 0.02 | 0.201 | O 88% |
| 165 | 29.72 to 29.86 | 0.38 | 0.01 | 0.197 | O 90% |
| 166 | 35.20 to 35.46 | 0.32 | 0.02 | 0.113 | B 65% |
| 167 | 35.52 to 35.86 | 0.32 | 0.03 | 0.110 | B 64% |
| 168 | 35.71 to 36.27 | 0.35 | 0.06 | 0.105 | B 62% |
| 169 | 36.21 to 36.53 | 0.46 | 0.06 | 0.101 | B 64% |
| 170 | 36.41 to 36.73 | 0.40 | 0.06 | 0.099 | B 62% |
| 171 | 36.88 to 37.06 | 0.52 | 0.11 | 0.095 | B 64% |
| 172 | 37.01 to 37.29 | 0.55 | 0.07 | 0.093 | B 65% |
| 173 | 37.19 to 37.49 | 0.51 | 0.07 | 0.092 | B 65% |
| 174 | 37.40 to 38.06 | 0.49 | 0.09 | 0.088 | B 67% |
| 175 | 37.78 to 38.56 | 0.48 | 0.10 | 0.084 | B 67% |
| 176 | 38.16 to 38.79 | 0.52 | 0.05 | 0.081 | B 68% |
| 177 | 38.68 to 39.29 | 0.52 | 0.05 | 0.078 | B 67% |
| 178 | 39.14 to 39.67 | 0.55 | 0.04 | 0.073 | B 68% |
| 179 | 39.47 to 40.13 | 0.57 | 0.04 | 0.070 | B 68% |
| 180 | 39.86 to 40.33 | 0.59 | 0.04 | 0.068 | B 68% |
| 181 | 40.06 to 40.77 | 0.58 | 0.03 | 0.066 | B 69% |
| 182 | 40.29 to 40.97 | 0.57 | 0.02 | 0.063 | B 71% |
| 183 | 40.69 to 41.56 | 0.58 | 0.02 | 0.060 | B 71% |
| 184 | 41.21 to 42.28 | 0.61 | 0.02 | 0.055 | B 73% |
| 185 | 42.26 to 43.07 | 0.60 | 0.02 | 0.051 | B 72% |
| 186 | 42.83 to 43.49 | 0.62 | 0.02 | 0.049 | B 73% |
| 187 | 43.54 to 43.98 | 0.59 | 0.01 | 0.045 | B 73% |
| 188 | 44.24 to 44.86 | 0.56 | 0.02 | 0.041 | B 72% |
| 189 | 45.09 to 47.34 | 0.54 | 0.01 | 0.036 | B 70% |

#### Expansion to first order

Warming at a fixed cell builds up a thermal pressure, positive in compression, whose slope with temperature is Σ c·γᵢ/V over the modes, where c is a mode's heat capacity. Letting the cell yield turns that into α = S·Σ c·γ/V. At 300 K, Cv = 1.8338 k per atom and V = 9.297 Å³ per atom, so Cv/V = 2.7233 MPa/K.

| Direction | γ, weighted by heat capacity | Thermal pressure's slope (MPa/K) | α (10⁻⁶/K) |
| --- | --- | --- | --- |
| xx | 1.138 | 3.100 | 1.91 |
| yy | 1.237 | 3.369 | 27.79 |
| zz | 0.928 | 2.526 | 4.16 |
| yz | 0.007 | 0.020 | −13.47 |
| xz | 0.130 | 0.354 | 2.19 |
| xy | 0.089 | 0.242 | 0.88 |

The first three add up to a volume coefficient of 33.9×10⁻⁶/K, and the shears are engineering strains. The tensor's principal values are 1.0, 3.3, 29.6×10⁻⁶/K. Zero-point motion alone swells the static cell by 0.96% in volume. The heat capacity at constant pressure adds T·V·α·C·α, which is 0.0224 k per atom at 300 K.

| T (K) | γ = αBV/Cv | α along a (10⁻⁶/K) | along b | along c | α volume | Volume over the static one (%) | Cp (J/(K mol of atoms)) |
| --- | --- | --- | --- | --- | --- | --- | --- |
| 30 | 3.478 | −0.45 | 2.15 | 0.77 | 1.98 | 0.962 | 0.295 |
| 40 | 2.929 | −0.74 | 3.95 | 1.43 | 3.84 | 0.965 | 0.680 |
| 50 | 2.579 | −1.00 | 5.91 | 2.14 | 5.98 | 0.970 | 1.205 |
| 75 | 2.089 | −1.31 | 10.51 | 3.77 | 11.55 | 0.992 | 2.874 |
| 100 | 1.825 | −1.23 | 14.08 | 5.12 | 16.55 | 1.027 | 4.723 |
| 125 | 1.651 | −0.92 | 16.65 | 6.19 | 20.69 | 1.074 | 6.536 |
| 150 | 1.523 | −0.49 | 18.45 | 7.04 | 24.01 | 1.130 | 8.229 |
| 200 | 1.347 | 0.42 | 20.58 | 8.24 | 28.75 | 1.263 | 11.167 |
| 250 | 1.232 | 1.24 | 21.66 | 9.01 | 31.81 | 1.415 | 13.534 |
| 300 | 1.152 | 1.91 | 22.23 | 9.54 | 33.86 | 1.579 | 15.433 |
| 350 | 1.095 | 2.45 | 22.57 | 9.93 | 35.32 | 1.753 | 16.970 |
| 400 | 1.053 | 2.89 | 22.78 | 10.24 | 36.39 | 1.932 | 18.224 |
| 450 | 1.020 | 3.24 | 22.93 | 10.48 | 37.21 | 2.116 | 19.258 |
| 500 | 0.996 | 3.53 | 23.04 | 10.67 | 37.86 | 2.304 | 20.116 |
| 600 | 0.960 | 3.96 | 23.18 | 10.96 | 38.79 | 2.687 | 21.444 |
| 700 | 0.937 | 4.26 | 23.28 | 11.16 | 39.41 | 3.079 | 22.406 |
| 800 | 0.921 | 4.48 | 23.35 | 11.31 | 39.86 | 3.475 | 23.127 |
| 900 | 0.910 | 4.63 | 23.40 | 11.42 | 40.18 | 3.875 | 23.684 |
| 1000 | 0.902 | 4.75 | 23.43 | 11.50 | 40.42 | 4.278 | 24.129 |

Under 30 K the mesh is too coarse for the few modes that count.

#### The quasi-harmonic approximation over volume

At each of these volumes the cell's shape and the atoms were relaxed in the static potential, and the phonons were calculated again. Energies are in meV per atom, the static one being measured from the static minimum.

| Change (%) | Volume (Å³/atom) | Static energy | Static pressure (GPa) | Lowest mode (THz) | Mean (THz) | Phonons' free energy at 0 K | 300 K | 600 K | 900 K | In the fit |
| --- | --- | --- | --- | --- | --- | --- | --- | --- | --- | --- |
| −3.5 | 8.972 | 3.99 | 4.228 | 0.47 | 16.956 | 105.19 | 89.79 | 30.62 | −61.46 | yes |
| −2.0 | 9.111 | 1.21 | 2.201 | 0.46 | 16.785 | 104.13 | 88.25 | 28.12 | −65.02 | yes |
| −1.0 | 9.204 | 0.29 | 1.019 | 0.45 | 16.681 | 103.48 | 87.28 | 26.52 | −67.32 | yes |
| 0.0 | 9.297 | 0.00 | 0.000 | 0.42 | 16.591 | 102.92 | 86.39 | 25.01 | −69.48 | yes |
| 1.0 | 9.390 | 0.25 | −0.810 | 0.37 | 16.517 | 102.47 | 85.60 | 23.66 | −71.44 | yes |
| 2.0 | 9.483 | 0.88 | −1.334 | 0.29 | 16.471 | 102.18 | 85.05 | 22.67 | −72.89 | yes |
| 3.5 | 9.622 | 2.27 | −1.892 | 0.28 | 16.423 | 101.88 | 84.49 | 21.65 | −74.38 | yes |
| 5.0 | 9.762 | 4.31 | −2.838 | 0.32 | 16.330 | 101.30 | 83.59 | 20.13 | −76.58 | no |
| 7.0 | 9.948 | 8.38 | −4.170 | 0.31 | 16.187 | 100.41 | 82.16 | 17.69 | −80.09 | no |
| 9.5 | 10.180 | 15.57 | −5.685 | 0.28 | 16.016 | 99.36 | 80.45 | 14.77 | −84.31 | no |

Modes that are imaginary or under 0.1 THz are left out of the sums, and take their entropy with them. So the fit uses the longest run of volumes round the static one in which a real lowest mode keeps a third of its frequency, the share that is left out changes by under 0.05%, the cell relaxed, and the results lie on smooth curves.

The static energy is fitted by a third-order Birch–Murnaghan curve, which gives the calculated pressures within 0.18 GPa, and the phonons' free energy by a parabola, which misses it at 300 K by at most 0.076 meV per atom. Their sum F is least at the equilibrium volume. There B = V·∂²F/∂V², α = (∂s/∂V)/B with s the entropy, and Cp = Cv + T·V·B·α².

| T (K) | Volume (Å³/atom) | B (GPa) | α volume (10⁻⁶/K) | The same to first order | Cp (J/(K mol of atoms)) |
| --- | --- | --- | --- | --- | --- |
| 0 | 9.3790 | 86.2 | 0.0 | 0.0 | 0.000 |
| 50 | 9.3796 | 86.1 | 4.9 | 6.0 | 1.249 |
| 75 | 9.3814 | 85.8 | 9.9 | 11.5 | 2.940 |
| 100 | 9.3843 | 85.4 | 14.6 | 16.5 | 4.796 |
| 125 | 9.3882 | 84.9 | 18.5 | 20.7 | 6.608 |
| 150 | 9.3930 | 84.3 | 21.6 | 24.0 | 8.295 |
| 200 | 9.4042 | 83.0 | 25.8 | 28.8 | 11.213 |
| 250 | 9.4169 | 81.8 | 28.4 | 31.8 | 13.555 |
| 300 | 9.4307 | 80.6 | 29.9 | 33.9 | 15.428 |
| 350 | 9.4450 | 79.4 | 30.7 | 35.3 | 16.936 |
| 400 | 9.4597 | 78.4 | 31.2 | 36.4 | 18.160 |
| 450 | 9.4745 | 77.5 | 31.3 | 37.2 | 19.162 |
| 500 | 9.4893 | 76.8 | 31.2 | 37.9 | 19.986 |
| 600 | 9.5186 | 75.5 | 30.5 | 38.8 | 21.236 |
| 700 | 9.5472 | 74.8 | 29.4 | 39.4 | 22.113 |
| 800 | 9.5747 | 74.4 | 28.0 | 39.9 | 22.740 |
| 900 | 9.6009 | 74.5 | 26.5 | 40.2 | 23.198 |

By 1000 K the least free energy has left the volumes in the fit, and no value is given.

#### Error bars

The first-order calculation was repeated with a supercell of 1764 atoms, a mesh of 6×4×4 and strains of ±1.0%. Its lowest mode is 0.37 THz. At 300 K the two runs give the following.

| Run | α along a (10⁻⁶/K) | along b | along c | α volume | γ = αBV/Cv | Static B (GPa) | Cp (J/(K mol of atoms)) | Entropy (J/(K mol of atoms)) |
| --- | --- | --- | --- | --- | --- | --- | --- | --- |
| Main | 1.91 | 22.23 | 9.54 | 33.86 | 1.15 | 92.69 | 15.43 | 12.99 |
| Repeated | 1.75 | 22.64 | 9.58 | 34.03 | 1.16 | 92.81 | 15.44 | 12.99 |

The fit over volume was repeated without an outer volume.

| Fit | B (GPa) | α volume (10⁻⁶/K) |
| --- | --- | --- |
| All volumes | 80.56 | 29.86 |
| Without the smallest | 84.62 | 28.25 |
| Without the largest | 83.40 | 32.77 |

| Value | Source | Arithmetic | Change |
| --- | --- | --- | --- |
| Volume expansion, first order (10⁻⁶/K) | supercell, mesh and strain | 34.03 − 33.86 | 0.17 |
| Volume expansion, first order (10⁻⁶/K) | the two theories | 29.86 − 33.86 | −4.00 |
| Volume expansion, quasi-harmonic over volume (10⁻⁶/K) | the two theories | 33.86 − 29.86 | 4.00 |
| Volume expansion, quasi-harmonic over volume (10⁻⁶/K) | the fit's range | 32.77 − 29.86 | 2.91 |
| Grüneisen parameter, αBV/Cv | supercell, mesh and strain | 1.16 − 1.15 | 0.01 |
| Grüneisen parameter, αBV/Cv | the two theories | −4.00 × 0.0340, which is BV/Cv in 10⁶ K | −0.14 |
| Cp (J/(K mol of atoms)) | supercell, mesh and strain | 15.44 − 15.43 | 0.01 |
| Cp (J/(K mol of atoms)) | the expansion's bar | 2 × 4.00/33.86 × 0.19, which is Cp − Cv | 0.04 |
| Vibrational entropy (J/(K mol of atoms)) | supercell, mesh and strain | 12.99 − 12.99 | 0.00 |
| Static bulk modulus (GPa) | supercell, mesh and strain | 92.81 − 92.69 | 0.12 |
| Bulk modulus, quasi-harmonic over volume (GPa) | the fit's range | 84.62 − 80.56 | 4.06 |

A value's bar is the root of the sum of the squares of its changes, and at least one in the last place that is printed.

### The polymorph's values

| At 300 K | Value | Error bar | The bar covers | Spread among orderings |
| --- | --- | --- | --- | --- |
| Volume expansion, first order (10⁻⁶/K) | 28.7 | ±3.9 | supercell, mesh and strain; the two theories | 2.4 |
| Volume expansion, quasi-harmonic over volume (10⁻⁶/K) | 31.2 | ±4.1 | the two theories; the fit's range | 0.6 |
| Grüneisen parameter, αBV/Cv | 0.93 | ±0.12 | supercell, mesh and strain; the two theories | 0.10 |
| Cp (J/(K mol of atoms)) | 15.39 | ±0.03 | supercell, mesh and strain; the expansion's bar | 0.02 |
| Vibrational entropy (J/(K mol of atoms)) | 13.11 | ±0.01 | supercell, mesh and strain | 0.06 |
| Static bulk modulus (GPa) | 85.7 | ±0.1 | supercell, mesh and strain | 3.3 |
| Bulk modulus, quasi-harmonic over volume (GPa) | 80.1 | ±1.9 | the fit's range | 0.2 |
| Cp (J/(g K)) | 0.722 | ±0.002 | supercell, mesh and strain; the expansion's bar | 0.001 |
| Debye temperature of the hot limit, from the mean square frequency (K) | 1234 | not calculated | nothing | 2 |

The linear expansion of ordering F3-1 at 300 K, to first order and in 10⁻⁶/K, is:

| Run | Along a | Along b | Along c | Least principal value | Middle | Greatest |
| --- | --- | --- | --- | --- | --- | --- |
| Main | 14.0 | 4.7 | 7.3 | 0.9 | 7.3 | 19.3 |
| Repeated with other settings | 14.4 | 4.4 | 7.6 | 0.6 | 7.6 | 19.9 |

Each error bar is the weighted mean of the orderings' own. No bar covers anharmonicity beyond the quasi-harmonic level or the functional's error. No separate long-range electric term is added to the phonons, so the splitting of longitudinal from transverse optical modes is missing at Γ and rough near it. Values above room temperature assume that the phase survives.

## Thermal conductivity of the lattice of polymorph F3

The phonons here are calculated in the learned interatomic potential that was used for the structure search.

Phonons carry heat in two ways. Each mode travels as a particle until it is scattered, which gives κ = Σ c·v·v·τ/V from its heat capacity c, group velocity v and lifetime τ. Where branches lie closer together than their widths, heat also passes between them like a wave. That second part, the coherence, comes from the terms of the Green–Kubo formula that join two different branches at one wave vector, each weighted by a Lorentzian of their difference in frequency with the sum of their widths. It is negligible in simple crystals, but its share grows with temperature, and it can dominate in large or soft cells. Both need the modes' widths, and so the cubic part of the energy.

Polymorph F3 is an ensemble of orderings. The values are for ordering F3-1 (P-1, 21 atoms) and ordering F3-7 (P1, 63 atoms), which stand for 82% and 18% of its weight at 300 K, each for itself and for any uncalculated orderings that are assigned to it. Its values are their averages with those weights, scaled to add up to one, at every temperature, and a spread is their weighted standard deviation. Each is a periodic ordering, so disorder within a crystal isn't included.

### Ordering F3-1

The structure (21 atoms in the primitive cell) is at rest in the potential, and its harmonic constants come from a supercell of 3423 atoms.

#### How anharmonic it is

Six supercells were drawn at each temperature from the harmonic phonons' own distribution of displacements, with zero-point motion and without modes under 0.3 THz. The measure is the rms of the force that the harmonic constants miss, over the rms of the whole force. The test's supercell is smaller than the phonons', and has harmonic constants of its own. Perturbation theory is taken here to be rough where that passes 0.4.

| T (K) | All atoms | B | O | Mg | Ga |
| --- | --- | --- | --- | --- | --- |
| 100 | 0.191 | 0.191 | 0.191 | 0.197 | 0.189 |
| 300 | 0.211 | 0.199 | 0.218 | 0.235 | 0.205 |
| 600 | 0.265 | 0.244 | 0.272 | 0.324 | 0.264 |

#### Third-order force constants

Each atom of the primitive cell was moved by ±0.03 Å along each axis, together with each atom within 4.47 Å of it, in a supercell of 189 atoms. That took 29,916 supercells. From the force F on a third atom, Φ = −[F(+,+) − F(+,−) − F(−,+) + F(−,−)]/(4h²), where h is the step. The constants were kept for the 15,849 ordered sets of three atoms, the first in the primitive cell, that all lie within that range of one another. They should not depend on the order of the three, and averaging over the orders changed them by 0.31%. They should also sum to zero over any one atom, since moving the whole crystal costs nothing. The cut-off breaks that rule slightly, and restoring it changed them by 0.59%.

#### Widths

A mode decays into two others, or merges with one, at a rate given by the golden rule, and its width is that rate over 2π. The sum runs over a mesh of 300 wave vectors, of which 151 are distinct, with tetrahedra for the conservation of energy. Natural isotopes add a width that doesn't depend on temperature. Widths here are full widths in THz, and a lifetime is τ = 1/(2π × width). These are the optical modes at Γ. The rule fails for a mode that is wider than its frequency, and overstates the isotopes' width in a flat branch. No separate long-range electric term is added to the phonons, so the splitting of longitudinal from transverse optical modes is missing at Γ and rough near it.

| Mode | THz | Width at 100 K | 300 K | 600 K | From isotopes | Lifetime at 300 K (ps) |
| --- | --- | --- | --- | --- | --- | --- |
| 4 | 2.93 | 0.0050 | 0.0274 | 0.0602 | 0.0001 | 5.79 |
| 5 | 3.35 | 0.0100 | 0.0622 | 0.1374 | 0.0002 | 2.55 |
| 6 | 3.78 | 0.0050 | 0.0297 | 0.0670 | 0.0005 | 5.27 |
| 7 | 4.38 | 0.0070 | 0.0505 | 0.1148 | 0.0012 | 3.08 |
| 8 | 4.78 | 0.0085 | 0.0597 | 0.1359 | 0.0004 | 2.65 |
| 9 | 5.03 | 0.0105 | 0.0678 | 0.1531 | 0.0010 | 2.31 |
| 10 | 5.09 | 0.0107 | 0.0717 | 0.1614 | 0.0011 | 2.18 |
| 11 | 5.34 | 0.0165 | 0.1037 | 0.2302 | 0.0012 | 1.52 |
| 12 | 5.55 | 0.0162 | 0.1107 | 0.2483 | 0.0014 | 1.42 |
| 13 | 5.95 | 0.0128 | 0.0866 | 0.1937 | 0.0014 | 1.81 |
| 14 | 6.27 | 0.0183 | 0.1008 | 0.2236 | 0.0014 | 1.56 |
| 15 | 6.56 | 0.0138 | 0.0801 | 0.1782 | 0.0031 | 1.91 |
| 16 | 6.85 | 0.0182 | 0.1094 | 0.2462 | 0.0008 | 1.44 |
| 17 | 7.14 | 0.0111 | 0.0620 | 0.1384 | 0.0026 | 2.46 |
| 18 | 7.86 | 0.0225 | 0.0807 | 0.1726 | 0.0032 | 1.90 |
| 19 | 8.44 | 0.0294 | 0.1231 | 0.2722 | 0.0033 | 1.26 |
| 20 | 8.53 | 0.0292 | 0.1106 | 0.2369 | 0.0030 | 1.40 |
| 21 | 9.00 | 0.0259 | 0.1206 | 0.2699 | 0.0014 | 1.31 |
| 22 | 9.52 | 0.0672 | 0.2235 | 0.4750 | 0.0033 | 0.702 |
| 23 | 10.06 | 0.0440 | 0.1469 | 0.3158 | 0.0104 | 1.01 |
| 24 | 10.26 | 0.0355 | 0.1177 | 0.2569 | 0.0046 | 1.30 |
| 25 | 10.93 | 0.1026 | 0.2828 | 0.5882 | 0.0079 | 0.547 |
| 26 | 11.18 | 0.0713 | 0.1900 | 0.3903 | 0.0319 | 0.717 |
| 27 | 11.36 | 0.0840 | 0.2428 | 0.5091 | 0.0099 | 0.630 |
| 28 | 11.55 | 0.0974 | 0.2394 | 0.4819 | 0.0050 | 0.651 |
| 29 | 11.63 | 0.0499 | 0.1509 | 0.3183 | 0.0092 | 0.994 |
| 30 | 11.79 | 0.0789 | 0.1950 | 0.3958 | 0.0093 | 0.779 |
| 31 | 12.10 | 0.1204 | 0.2775 | 0.5486 | 0.0128 | 0.548 |
| 32 | 12.55 | 0.1279 | 0.2896 | 0.5822 | 0.0058 | 0.539 |
| 33 | 13.36 | 0.0633 | 0.1659 | 0.3527 | 0.0069 | 0.921 |
| 34 | 14.84 | 0.1066 | 0.2329 | 0.4625 | 0.0001 | 0.683 |
| 35 | 15.54 | 0.0859 | 0.1974 | 0.3970 | 0.0049 | 0.787 |
| 36 | 15.59 | 0.1091 | 0.2364 | 0.4694 | 0.0024 | 0.667 |
| 37 | 16.54 | 0.0715 | 0.1518 | 0.2982 | 0.0071 | 1.00 |
| 38 | 16.95 | 0.0927 | 0.1747 | 0.3315 | 0.0067 | 0.878 |
| 39 | 17.04 | 0.1467 | 0.2707 | 0.5161 | 0.0068 | 0.573 |
| 40 | 17.49 | 0.1380 | 0.2526 | 0.4863 | 0.0032 | 0.622 |
| 41 | 18.28 | 0.0893 | 0.1578 | 0.2929 | 0.0094 | 0.952 |
| 42 | 18.68 | 0.0603 | 0.1121 | 0.2093 | 0.0005 | 1.41 |
| 43 | 18.79 | 0.0619 | 0.1170 | 0.2186 | 0.0109 | 1.25 |
| 44 | 19.84 | 0.1374 | 0.2315 | 0.4267 | 0.0001 | 0.687 |
| 45 | 20.28 | 0.1427 | 0.2395 | 0.4430 | 0.0066 | 0.647 |
| 46 | 20.59 | 0.0448 | 0.0838 | 0.1800 | 0.0656 | 1.07 |
| 47 | 20.65 | 0.0444 | 0.0827 | 0.1771 | 0.0821 | 0.965 |
| 48 | 21.13 | 0.0580 | 0.1023 | 0.1957 | 0.1308 | 0.683 |
| 49 | 21.17 | 0.0464 | 0.0850 | 0.1672 | 0.2596 | 0.462 |
| 50 | 21.95 | 0.1152 | 0.1903 | 0.3509 | 0.0335 | 0.711 |
| 51 | 22.23 | 0.1755 | 0.2729 | 0.4868 | 0.0164 | 0.550 |
| 52 | 26.49 | 0.1606 | 0.2445 | 0.4434 | 0.0144 | 0.615 |
| 53 | 26.50 | 0.1517 | 0.2359 | 0.4348 | 0.0181 | 0.627 |
| 54 | 28.72 | 0.2149 | 0.3414 | 0.6311 | 0.0117 | 0.451 |
| 55 | 30.10 | 0.1872 | 0.3002 | 0.5545 | 0.0000 | 0.530 |
| 56 | 35.44 | 0.2093 | 0.2942 | 0.4934 | 0.6503 | 0.169 |
| 57 | 37.37 | 0.1327 | 0.1743 | 0.2758 | 0.9167 | 0.146 |
| 58 | 37.57 | 0.1925 | 0.2638 | 0.4283 | 0.1792 | 0.359 |
| 59 | 40.00 | 0.0573 | 0.0862 | 0.1434 | 0.6368 | 0.220 |
| 60 | 40.15 | 0.1523 | 0.2047 | 0.3240 | 0.0490 | 0.627 |
| 61 | 41.09 | 0.1093 | 0.1473 | 0.2314 | 0.2616 | 0.389 |
| 62 | 44.84 | 0.1734 | 0.2110 | 0.3090 | 0.1777 | 0.409 |
| 63 | 45.27 | 0.1791 | 0.2101 | 0.3003 | 0.2028 | 0.385 |

Over the whole mesh at 300 K, with the branches numbered by frequency and the means weighted by heat capacity:

| Branch | Mean THz | Heat capacity (kJ/(m³ K)) | Mean speed (km/s) | Mean width (THz) | Particle conductivity (mW/(m K)) |
| --- | --- | --- | --- | --- | --- |
| 1 | 2.94 | 66.9 | 2.583 | 0.0311 | 2168.4 |
| 2 | 3.32 | 66.6 | 2.214 | 0.0351 | 2056.8 |
| 3 | 3.85 | 66.1 | 2.179 | 0.0409 | 1119.5 |
| 4 | 4.37 | 65.7 | 1.871 | 0.0447 | 498.0 |
| 5 | 4.66 | 65.4 | 1.582 | 0.0514 | 242.4 |
| 6 | 4.87 | 65.1 | 1.471 | 0.0489 | 197.8 |
| 7 | 5.21 | 64.6 | 1.636 | 0.0619 | 254.7 |
| 8 | 5.55 | 64.1 | 1.708 | 0.0676 | 232.7 |
| 9 | 5.87 | 63.7 | 1.587 | 0.0724 | 148.3 |
| 10 | 6.17 | 63.2 | 1.559 | 0.0836 | 126.7 |
| 11 | 6.44 | 62.7 | 1.541 | 0.0861 | 115.2 |
| 12 | 6.73 | 62.2 | 1.579 | 0.0944 | 120.1 |
| 13 | 7.04 | 61.7 | 1.630 | 0.0944 | 117.4 |
| 14 | 7.34 | 61.1 | 1.539 | 0.1016 | 108.5 |
| 15 | 7.58 | 60.7 | 1.403 | 0.1033 | 90.7 |
| 16 | 7.80 | 60.2 | 1.360 | 0.1086 | 71.6 |
| 17 | 8.04 | 59.8 | 1.401 | 0.1050 | 76.3 |
| 18 | 8.37 | 59.1 | 1.651 | 0.1093 | 118.2 |
| 19 | 8.79 | 58.2 | 1.495 | 0.1209 | 83.5 |
| 20 | 9.24 | 57.3 | 1.436 | 0.1314 | 63.9 |
| 21 | 9.63 | 56.4 | 1.306 | 0.1422 | 52.0 |
| 22 | 10.00 | 55.6 | 1.312 | 0.1561 | 45.9 |
| 23 | 10.34 | 54.8 | 1.101 | 0.1695 | 28.6 |
| 24 | 10.62 | 54.2 | 1.307 | 0.1665 | 38.7 |
| 25 | 10.93 | 53.4 | 1.308 | 0.1825 | 35.2 |
| 26 | 11.24 | 52.7 | 1.134 | 0.1927 | 23.4 |
| 27 | 11.55 | 51.9 | 1.026 | 0.2253 | 17.3 |
| 28 | 11.78 | 51.4 | 1.022 | 0.2175 | 17.7 |
| 29 | 12.06 | 50.7 | 0.930 | 0.2235 | 13.3 |
| 30 | 12.36 | 50.0 | 0.916 | 0.2269 | 12.7 |
| 31 | 12.64 | 49.3 | 0.832 | 0.2268 | 9.7 |
| 32 | 12.97 | 48.4 | 1.170 | 0.2094 | 21.8 |
| 33 | 13.39 | 47.4 | 1.160 | 0.2456 | 18.7 |
| 34 | 15.16 | 42.9 | 0.569 | 0.2603 | 3.7 |
| 35 | 15.48 | 42.1 | 0.638 | 0.2366 | 4.5 |
| 36 | 15.87 | 41.1 | 0.695 | 0.2362 | 6.3 |
| 37 | 16.19 | 40.3 | 0.763 | 0.2281 | 7.8 |
| 38 | 16.47 | 39.6 | 0.856 | 0.2420 | 8.2 |
| 39 | 16.80 | 38.8 | 0.798 | 0.2847 | 6.7 |
| 40 | 17.22 | 37.7 | 0.923 | 0.2831 | 9.3 |
| 41 | 17.80 | 36.3 | 0.754 | 0.2728 | 10.3 |
| 42 | 18.98 | 33.5 | 1.024 | 0.1793 | 12.7 |
| 43 | 19.34 | 32.6 | 1.004 | 0.1997 | 11.8 |
| 44 | 20.22 | 30.6 | 0.732 | 0.2235 | 5.0 |
| 45 | 20.63 | 29.7 | 0.763 | 0.2542 | 4.8 |
| 46 | 21.30 | 28.2 | 0.666 | 0.2794 | 3.6 |
| 47 | 21.41 | 27.9 | 0.673 | 0.2940 | 4.2 |
| 48 | 22.04 | 26.6 | 1.084 | 0.3271 | 7.7 |
| 49 | 22.26 | 26.1 | 1.213 | 0.3341 | 12.7 |
| 50 | 22.74 | 25.1 | 1.094 | 0.3482 | 7.9 |
| 51 | 23.02 | 24.6 | 1.206 | 0.4149 | 10.0 |
| 52 | 26.08 | 19.0 | 0.473 | 0.3862 | 0.7 |
| 53 | 26.33 | 18.6 | 0.398 | 0.3337 | 0.5 |
| 54 | 28.93 | 14.6 | 0.579 | 0.3520 | 0.9 |
| 55 | 29.87 | 13.4 | 0.282 | 0.3361 | 0.2 |
| 56 | 35.65 | 7.5 | 1.297 | 0.7359 | 1.6 |
| 57 | 36.85 | 6.6 | 1.032 | 0.7347 | 0.7 |
| 58 | 37.33 | 6.2 | 1.895 | 0.6934 | 4.8 |
| 59 | 38.17 | 5.7 | 1.981 | 0.6911 | 3.6 |
| 60 | 40.10 | 4.6 | 1.962 | 0.7083 | 2.9 |
| 61 | 40.81 | 4.2 | 2.531 | 0.5732 | 4.5 |
| 62 | 43.64 | 3.1 | 1.172 | 1.0643 | 0.3 |
| 63 | 44.44 | 2.8 | 2.531 | 0.8446 | 3.4 |

The heat capacity comes to 2.64 MJ/(m³ K), and the last column to 8.51 W/(m K). The mean mode moves at 1.31 km/s and has a width of 0.17 THz, against a mean spacing between branches of 47.82/63 = 0.76 THz. Weighted by the particle conductivity, the median speed is 3.73 km/s, the median lifetime 6.6 ps and the median mean free path 29 nm.

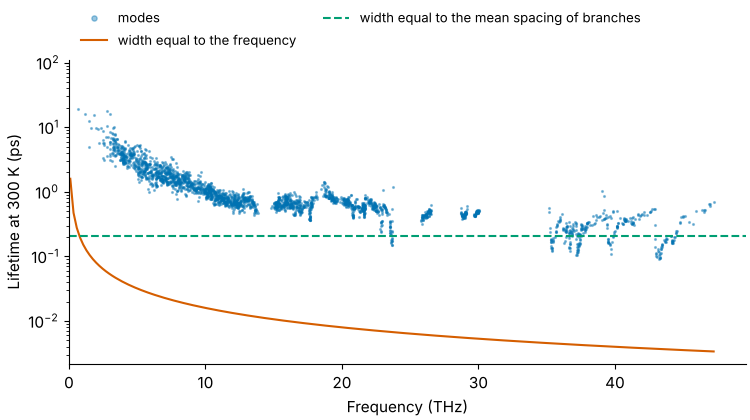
The lifetimes at 300 K of 2,500 modes of ordering F3-1, picked at random from the mesh's distinct wave vectors. Modes below the dashed line overlap their neighbours, as do some above it where branches crowd. Below the solid line a mode would hardly oscillate, and none of those drawn lies there.

#### The conductivity

Conductivities are in W/(m K). x, y and z are the Cartesian axes in which the conventional cell's unit vectors are a = (−1.000, 0.000, 0.000), b = (−0.080, 0.997, 0.000), c = (−0.187, 0.173, −0.967).

| T (K) | xx | yy | zz | yz | xz | xy | Mean as particles | Mean between branches | Mean in total | Width ÷ frequency, capped at 100%, mean by heat capacity |
| --- | --- | --- | --- | --- | --- | --- | --- | --- | --- | --- |
| 50 | 179.822 | 174.251 | 109.035 | −20.994 | 0.345 | −11.637 | 154.363 | 0.006 | 154.370 | 0.0% |
| 100 | 50.651 | 43.156 | 22.632 | −4.280 | 0.187 | −2.893 | 38.744 | 0.069 | 38.813 | 0.3% |
| 150 | 27.625 | 22.636 | 11.429 | −2.061 | 0.100 | −1.563 | 20.388 | 0.176 | 20.563 | 0.5% |
| 200 | 19.030 | 15.454 | 7.751 | −1.326 | 0.052 | −1.090 | 13.798 | 0.280 | 14.078 | 0.8% |
| 300 | 12.046 | 9.846 | 4.967 | −0.775 | 0.012 | −0.713 | 8.507 | 0.446 | 8.953 | 1.3% |
| 400 | 9.059 | 7.530 | 3.847 | −0.552 | −0.006 | −0.555 | 6.247 | 0.565 | 6.812 | 1.7% |
| 500 | 7.395 | 6.275 | 3.252 | −0.432 | −0.016 | −0.468 | 4.987 | 0.653 | 5.640 | 2.1% |
| 600 | 6.323 | 5.485 | 2.883 | −0.358 | −0.022 | −0.414 | 4.177 | 0.720 | 4.897 | 2.5% |
| 750 | 5.267 | 4.722 | 2.533 | −0.289 | −0.027 | −0.362 | 3.378 | 0.795 | 4.174 | 3.1% |
| 900 | 4.560 | 4.224 | 2.307 | −0.247 | −0.030 | −0.329 | 2.847 | 0.851 | 3.697 | 3.8% |

At 300 K the principal values are 4.85, 9.75 and 12.3, and the terms between branches give 5% of the mean. From 300 to 600 K the mean goes as T to the power −0.87, where particles with a classical heat capacity would give −1. The value at 50 K hangs on few modes, and is the least sure.

With the heat capacity C, the mean conductivity gives the diffusivity κ/C, which sets how fast a change of temperature spreads, and the effusivity √(κC), which sets how much heat a surface takes up.

| T (K) | κ (W/(m K)) | C (MJ/(m³ K)) | Diffusivity (mm²/s) | Effusivity (W √s/(m² K)) |
| --- | --- | --- | --- | --- |
| 100 | 38.8 | 0.833 | 46.6 | 5690 |
| 300 | 8.95 | 2.64 | 3.39 | 4860 |
| 600 | 4.90 | 3.62 | 1.35 | 4210 |

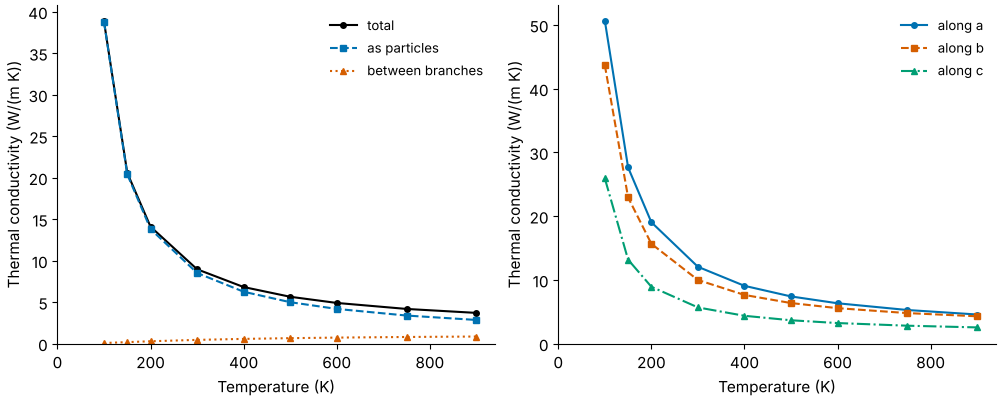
The lattice's thermal conductivity of ordering F3-1, from the first run (on a mesh, with Lorentzian lines), as the mean over directions with its two parts (left), and in total along the conventional cell's axes (right).

#### Which phonons carry it

| Frequency (THz) | Particle conductivity at 300 K (mW/(m K)) |
| --- | --- |
| 0.00 to 2.39 | 3107.0 |
| 2.39 to 4.78 | 3191.1 |
| 4.78 to 7.17 | 1151.4 |
| 7.17 to 9.56 | 582.2 |
| 9.56 to 11.95 | 239.4 |
| 11.95 to 14.35 | 74.4 |
| 14.35 to 16.74 | 28.9 |
| 16.74 to 19.13 | 39.6 |
| 19.13 to 21.52 | 32.9 |
| 21.52 to 23.91 | 35.8 |
| 23.91 to 26.30 | 0.8 |
| 26.30 to 28.69 | 0.5 |
| 28.69 to 31.08 | 1.1 |
| 31.08 to 33.47 | 0.0 |
| 33.47 to 35.86 | 0.8 |
| 35.86 to 38.25 | 4.2 |
| 38.25 to 40.65 | 8.2 |
| 40.65 to 43.04 | 4.9 |
| 43.04 to 45.43 | 1.4 |
| 45.43 to 47.82 | 2.4 |

| Mean free path up to (nm) | Share of the particle conductivity |
| --- | --- |
| 0.48 | 0.3% |
| 0.96 | 1.8% |
| 1.9 | 5.6% |
| 3.9 | 13.8% |
| 7.7 | 26.9% |
| 15 | 38.0% |
| 31 | 52.6% |
| 62 | 73.8% |
| 124 | 87.2% |
| 247 | 94.3% |

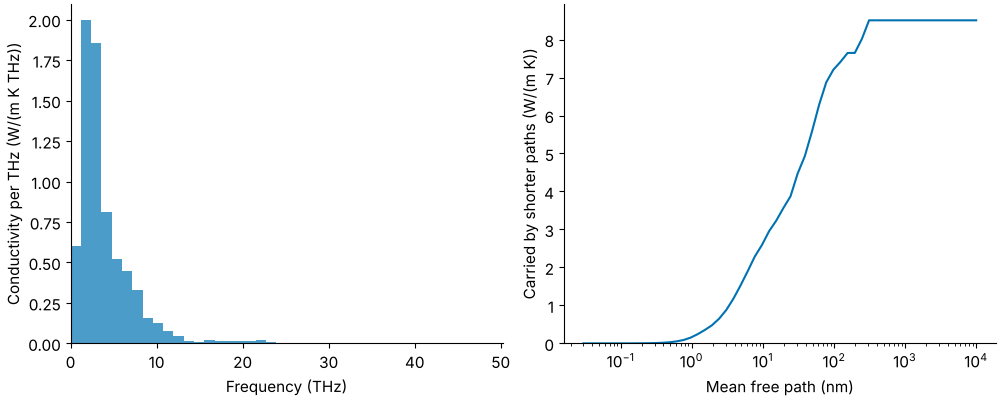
Which phonons of ordering F3-1 carry the particle part of the conductivity at 300 K, by frequency (left) and accumulated over mean free path (right). Half of it comes from under 2.9 THz, and half from paths shorter than 29 nm.

Walls a distance L apart add a rate of about v/L to each mode. This is the mean conductivity with them, taking the terms between branches as unchanged, beside that of an isotopically pure crystal.

| T (K) | Large crystal | L = 10 nm | L = 30 nm | L = 100 nm | L = 1,000 nm | No isotopes |
| --- | --- | --- | --- | --- | --- | --- |
| 100 | 38.8 | 3.30 | 7.07 | 13.8 | 29.8 | 40.4 |
| 300 | 8.95 | 3.47 | 5.04 | 6.72 | 8.54 | 9.14 |
| 600 | 4.90 | 2.88 | 3.62 | 4.27 | 4.81 | 5.10 |

#### Convergence

At 300 K, as means over directions in W/(m K):

| Run | Wave vectors | Range of the constants (Å) | As particles | Between branches | Total |
| --- | --- | --- | --- | --- | --- |
| Main | 300 | 4.47 | 8.507 | 0.446 | 8.953 |
| Coarser mesh | 120 | 4.47 | 7.507 | 0.471 | 7.978 |
| Coarser mesh and shorter range | 120 | 3.65 | 6.571 | 0.483 | 7.054 |

The runs' differences give an error bar on the mean at 300 K. Where the finer mesh gives more, what a mesh misses is taken to go as its spacing.

| Source | Arithmetic | Change (W/(m K)) |
| --- | --- | --- |
| Mesh, carried on to an endless one | (8.953 − 7.978)/(∛(300/120) − 1) | 2.729 |
| Range of the constants | 7.054 − 7.978 | −0.924 |

The root of the sum of their squares is 2.881 W/(m K).

A finite mesh misses the longest sound waves, and relaxation times treat collisions that keep the crystal momentum as if they resisted the flow. Both tend to make the value too low, and leaving out four-phonon scattering and defects makes it too high.

### Ordering F3-7

The structure (63 atoms in the primitive cell) is at rest in the potential, and its harmonic constants come from a supercell of 3528 atoms.

#### How anharmonic it is

Six supercells were drawn at each temperature from the harmonic phonons' own distribution of displacements, with zero-point motion and without modes under 0.3 THz. The measure is the rms of the force that the harmonic constants miss, over the rms of the whole force. The test's supercell is smaller than the phonons', and has harmonic constants of its own. Perturbation theory is taken here to be rough where that passes 0.4.

| T (K) | All atoms | B | O | Mg | Ga |
| --- | --- | --- | --- | --- | --- |
| 100 | 0.195 | 0.190 | 0.199 | 0.180 | 0.191 |
| 300 | 0.219 | 0.211 | 0.219 | 0.231 | 0.257 |
| 600 | 0.270 | 0.234 | 0.279 | 0.314 | 0.315 |

#### Third-order force constants

Each atom of the primitive cell was moved by ±0.03 Å along each axis, together with each atom within 4.64 Å of it, in a supercell of 252 atoms. That took 100,764 supercells. From the force F on a third atom, Φ = −[F(+,+) − F(+,−) − F(−,+) + F(−,−)]/(4h²), where h is the step. The constants were kept for the 59,877 ordered sets of three atoms, the first in the primitive cell, that all lie within that range of one another. They should not depend on the order of the three, and averaging over the orders changed them by 0.31%. They should also sum to zero over any one atom, since moving the whole crystal costs nothing. The cut-off breaks that rule slightly, and restoring it changed them by 0.55%.

#### Widths

A mode decays into two others, or merges with one, at a rate given by the golden rule, and its width is that rate over 2π. The sum runs over a mesh of 64 wave vectors, of which 36 are distinct, with tetrahedra for the conservation of energy. Natural isotopes add a width that doesn't depend on temperature. Widths here are full widths in THz, and a lifetime is τ = 1/(2π × width). These are the optical modes at Γ. The rule fails for a mode that is wider than its frequency, and overstates the isotopes' width in a flat branch. No separate long-range electric term is added to the phonons, so the splitting of longitudinal from transverse optical modes is missing at Γ and rough near it.

| Mode | THz | Width at 100 K | 300 K | 600 K | From isotopes | Lifetime at 300 K (ps) |
| --- | --- | --- | --- | --- | --- | --- |
| 4 | 3.08 | 0.0101 | 0.0549 | 0.1199 | 0.0002 | 2.89 |
| 5 | 3.29 | 0.0132 | 0.0652 | 0.1409 | 0.0003 | 2.43 |
| 6 | 3.45 | 0.0152 | 0.0838 | 0.1838 | 0.0010 | 1.88 |
| 7 | 3.67 | 0.0134 | 0.0763 | 0.1684 | 0.0022 | 2.03 |
| 8 | 3.89 | 0.0186 | 0.1066 | 0.2332 | 0.0004 | 1.49 |
| 9 | 4.02 | 0.0103 | 0.0590 | 0.1309 | 0.0009 | 2.66 |
| 10 | 4.25 | 0.0118 | 0.0661 | 0.1457 | 0.0009 | 2.38 |
| 11 | 4.32 | 0.0114 | 0.0660 | 0.1458 | 0.0010 | 2.38 |
| 12 | 4.48 | 0.0149 | 0.0860 | 0.1912 | 0.0011 | 1.83 |
| 13 | 4.54 | 0.0116 | 0.0713 | 0.1590 | 0.0015 | 2.19 |
| 14 | 4.65 | 0.0111 | 0.0648 | 0.1434 | 0.0013 | 2.41 |
| 15 | 4.82 | 0.0164 | 0.0920 | 0.2043 | 0.0014 | 1.71 |
| 16 | 4.88 | 0.0088 | 0.0507 | 0.1123 | 0.0008 | 3.09 |
| 17 | 5.02 | 0.0123 | 0.0719 | 0.1597 | 0.0024 | 2.14 |
| 18 | 5.14 | 0.0125 | 0.0766 | 0.1711 | 0.0033 | 1.99 |
| 19 | 5.20 | 0.0081 | 0.0511 | 0.1149 | 0.0010 | 3.05 |
| 20 | 5.29 | 0.0143 | 0.0721 | 0.1577 | 0.0012 | 2.17 |
| 21 | 5.40 | 0.0121 | 0.0697 | 0.1553 | 0.0014 | 2.24 |
| 22 | 5.43 | 0.0129 | 0.0733 | 0.1624 | 0.0020 | 2.11 |
| 23 | 5.57 | 0.0143 | 0.0781 | 0.1729 | 0.0011 | 2.01 |
| 24 | 5.74 | 0.0127 | 0.0707 | 0.1574 | 0.0015 | 2.20 |
| 25 | 5.79 | 0.0137 | 0.0799 | 0.1785 | 0.0015 | 1.95 |
| 26 | 5.86 | 0.0215 | 0.1054 | 0.2316 | 0.0010 | 1.50 |
| 27 | 5.94 | 0.0143 | 0.0857 | 0.1911 | 0.0021 | 1.81 |
| 28 | 6.03 | 0.0159 | 0.0890 | 0.1979 | 0.0024 | 1.74 |
| 29 | 6.26 | 0.0127 | 0.0689 | 0.1530 | 0.0019 | 2.25 |
| 30 | 6.32 | 0.0121 | 0.0716 | 0.1602 | 0.0028 | 2.14 |
| 31 | 6.45 | 0.0161 | 0.0797 | 0.1747 | 0.0019 | 1.95 |
| 32 | 6.51 | 0.0123 | 0.0647 | 0.1448 | 0.0025 | 2.37 |
| 33 | 6.63 | 0.0202 | 0.0986 | 0.2169 | 0.0035 | 1.56 |
| 34 | 6.77 | 0.0149 | 0.0825 | 0.1847 | 0.0047 | 1.82 |
| 35 | 7.11 | 0.0260 | 0.1195 | 0.2618 | 0.0013 | 1.32 |
| 36 | 7.15 | 0.0274 | 0.1169 | 0.2534 | 0.0029 | 1.33 |
| 37 | 7.19 | 0.0266 | 0.1054 | 0.2255 | 0.0050 | 1.44 |
| 38 | 7.22 | 0.0266 | 0.1056 | 0.2278 | 0.0050 | 1.44 |
| 39 | 7.33 | 0.0285 | 0.1238 | 0.2699 | 0.0021 | 1.26 |
| 40 | 7.46 | 0.0310 | 0.1236 | 0.2665 | 0.0019 | 1.27 |
| 41 | 7.52 | 0.0246 | 0.1101 | 0.2416 | 0.0017 | 1.42 |
| 42 | 7.60 | 0.0275 | 0.1066 | 0.2288 | 0.0038 | 1.44 |
| 43 | 7.67 | 0.0233 | 0.0967 | 0.2109 | 0.0020 | 1.61 |
| 44 | 7.88 | 0.0385 | 0.1697 | 0.3716 | 0.0065 | 0.903 |
| 45 | 8.10 | 0.0346 | 0.1410 | 0.3062 | 0.0017 | 1.12 |
| 46 | 8.20 | 0.0417 | 0.1537 | 0.3288 | 0.0026 | 1.02 |
| 47 | 8.33 | 0.0315 | 0.1210 | 0.2609 | 0.0030 | 1.28 |
| 48 | 8.33 | 0.0351 | 0.1292 | 0.2765 | 0.0031 | 1.20 |
| 49 | 8.48 | 0.0339 | 0.1300 | 0.2829 | 0.0021 | 1.20 |
| 50 | 8.57 | 0.0307 | 0.1233 | 0.2687 | 0.0032 | 1.26 |
| 51 | 8.64 | 0.0451 | 0.1701 | 0.3653 | 0.0040 | 0.914 |
| 52 | 8.66 | 0.0512 | 0.1709 | 0.3619 | 0.0028 | 0.916 |
| 53 | 8.80 | 0.0339 | 0.1311 | 0.2844 | 0.0045 | 1.17 |
| 54 | 8.87 | 0.0297 | 0.1194 | 0.2613 | 0.0028 | 1.30 |
| 55 | 8.98 | 0.0429 | 0.1552 | 0.3331 | 0.0039 | 1.00 |
| 56 | 9.06 | 0.0472 | 0.1583 | 0.3361 | 0.0050 | 0.975 |
| 57 | 9.32 | 0.0383 | 0.1354 | 0.2903 | 0.0037 | 1.14 |
| 58 | 9.38 | 0.0370 | 0.1351 | 0.2940 | 0.0023 | 1.16 |
| 59 | 9.50 | 0.0462 | 0.1598 | 0.3422 | 0.0039 | 0.973 |
| 60 | 9.56 | 0.0509 | 0.1653 | 0.3510 | 0.0043 | 0.939 |
| 61 | 9.64 | 0.0619 | 0.2050 | 0.4344 | 0.0035 | 0.763 |
| 62 | 9.70 | 0.0412 | 0.1379 | 0.2941 | 0.0052 | 1.11 |
| 63 | 9.83 | 0.0514 | 0.1670 | 0.3554 | 0.0036 | 0.933 |
| 64 | 9.90 | 0.0359 | 0.1244 | 0.2689 | 0.0028 | 1.25 |
| 65 | 9.98 | 0.0512 | 0.1674 | 0.3561 | 0.0034 | 0.932 |
| 66 | 10.06 | 0.0442 | 0.1447 | 0.3090 | 0.0124 | 1.01 |
| 67 | 10.15 | 0.0469 | 0.1526 | 0.3252 | 0.0064 | 1.00 |
| 68 | 10.48 | 0.0498 | 0.1562 | 0.3310 | 0.0097 | 0.959 |
| 69 | 10.55 | 0.0550 | 0.1657 | 0.3483 | 0.0053 | 0.931 |
| 70 | 10.58 | 0.0578 | 0.1754 | 0.3686 | 0.0108 | 0.855 |
| 71 | 10.60 | 0.0487 | 0.1492 | 0.3144 | 0.0059 | 1.03 |
| 72 | 10.79 | 0.0502 | 0.1582 | 0.3354 | 0.0060 | 0.969 |
| 73 | 10.83 | 0.0697 | 0.2044 | 0.4282 | 0.0043 | 0.763 |
| 74 | 10.95 | 0.0522 | 0.1611 | 0.3408 | 0.0073 | 0.945 |
| 75 | 11.15 | 0.0597 | 0.1924 | 0.4106 | 0.0048 | 0.807 |
| 76 | 11.26 | 0.0683 | 0.1947 | 0.4042 | 0.0072 | 0.788 |
| 77 | 11.29 | 0.0663 | 0.1901 | 0.3961 | 0.0050 | 0.816 |
| 78 | 11.42 | 0.0539 | 0.1669 | 0.3529 | 0.0037 | 0.933 |
| 79 | 11.52 | 0.0672 | 0.1992 | 0.4201 | 0.0062 | 0.775 |
| 80 | 11.63 | 0.0708 | 0.2012 | 0.4201 | 0.0042 | 0.775 |
| 81 | 11.68 | 0.0628 | 0.1772 | 0.3694 | 0.0125 | 0.839 |
| 82 | 11.77 | 0.0657 | 0.1818 | 0.3757 | 0.0064 | 0.845 |
| 83 | 11.98 | 0.0780 | 0.2097 | 0.4385 | 0.0095 | 0.726 |
| 84 | 12.01 | 0.0847 | 0.2234 | 0.4668 | 0.0098 | 0.682 |
| 85 | 12.07 | 0.0622 | 0.1807 | 0.3877 | 0.0111 | 0.830 |
| 86 | 12.17 | 0.0888 | 0.2319 | 0.4815 | 0.0089 | 0.661 |
| 87 | 12.20 | 0.0881 | 0.2395 | 0.5063 | 0.0076 | 0.644 |
| 88 | 12.40 | 0.0915 | 0.2405 | 0.5024 | 0.0077 | 0.641 |
| 89 | 12.45 | 0.0744 | 0.2126 | 0.4688 | 0.0091 | 0.718 |
| 90 | 12.54 | 0.0765 | 0.2150 | 0.4554 | 0.0058 | 0.721 |
| 91 | 12.72 | 0.0788 | 0.2207 | 0.4810 | 0.0172 | 0.669 |
| 92 | 12.86 | 0.0935 | 0.2501 | 0.5294 | 0.0054 | 0.623 |
| 93 | 12.95 | 0.0833 | 0.2415 | 0.5321 | 0.0269 | 0.593 |
| 94 | 13.12 | 0.0862 | 0.2402 | 0.5200 | 0.0113 | 0.633 |
| 95 | 13.40 | 0.0950 | 0.2620 | 0.5632 | 0.0125 | 0.580 |
| 96 | 13.42 | 0.1020 | 0.2652 | 0.5579 | 0.0134 | 0.571 |
| 97 | 13.53 | 0.0794 | 0.2089 | 0.4441 | 0.0082 | 0.733 |
| 98 | 13.86 | 0.0960 | 0.2381 | 0.4916 | 0.0122 | 0.636 |
| 99 | 13.99 | 0.1195 | 0.2752 | 0.5598 | 0.0020 | 0.574 |
| 100 | 14.15 | 0.1111 | 0.2671 | 0.5379 | 0.0181 | 0.558 |
| 101 | 14.64 | 0.1179 | 0.2650 | 0.5248 | 0.0109 | 0.577 |
| 102 | 14.89 | 0.1396 | 0.3119 | 0.6217 | 0.0000 | 0.510 |
| 103 | 15.09 | 0.1241 | 0.2841 | 0.5639 | 0.0209 | 0.522 |
| 104 | 15.25 | 0.1314 | 0.2795 | 0.5469 | 0.0098 | 0.550 |
| 105 | 15.50 | 0.1229 | 0.2534 | 0.4925 | 0.0078 | 0.609 |
| 106 | 15.71 | 0.1528 | 0.3123 | 0.6033 | 0.0082 | 0.497 |
| 107 | 15.72 | 0.1248 | 0.2534 | 0.4902 | 0.0070 | 0.611 |
| 108 | 15.84 | 0.1219 | 0.2536 | 0.4947 | 0.0054 | 0.614 |
| 109 | 16.06 | 0.1222 | 0.2523 | 0.4913 | 0.0042 | 0.621 |
| 110 | 16.18 | 0.1063 | 0.2256 | 0.4449 | 0.0004 | 0.704 |
| 111 | 16.33 | 0.1570 | 0.3123 | 0.6066 | 0.0131 | 0.489 |
| 112 | 16.52 | 0.1475 | 0.3035 | 0.6039 | 0.0318 | 0.475 |
| 113 | 16.64 | 0.1517 | 0.3034 | 0.5983 | 0.0222 | 0.489 |
| 114 | 16.68 | 0.1074 | 0.2184 | 0.4284 | 0.0043 | 0.715 |
| 115 | 16.75 | 0.1487 | 0.2893 | 0.5647 | 0.0242 | 0.508 |
| 116 | 16.79 | 0.1382 | 0.2655 | 0.5072 | 0.0096 | 0.578 |
| 117 | 17.03 | 0.1221 | 0.2360 | 0.4509 | 0.0348 | 0.588 |
| 118 | 17.25 | 0.1332 | 0.2607 | 0.5106 | 0.0040 | 0.601 |
| 119 | 17.34 | 0.1129 | 0.2184 | 0.4224 | 0.0000 | 0.729 |
| 120 | 17.49 | 0.1227 | 0.2300 | 0.4359 | 0.0030 | 0.683 |
| 121 | 17.68 | 0.1087 | 0.2069 | 0.3920 | 0.0032 | 0.757 |
| 122 | 17.89 | 0.0971 | 0.1765 | 0.3296 | 0.0512 | 0.699 |
| 123 | 18.07 | 0.0941 | 0.1678 | 0.3112 | 0.0094 | 0.898 |
| 124 | 18.40 | 0.0945 | 0.1702 | 0.3178 | 0.0452 | 0.739 |
| 125 | 18.59 | 0.1196 | 0.2144 | 0.3996 | 0.0057 | 0.723 |
| 126 | 18.66 | 0.1246 | 0.2236 | 0.4154 | 0.0064 | 0.692 |
| 127 | 19.01 | 0.1148 | 0.1993 | 0.3699 | 0.0078 | 0.768 |
| 128 | 19.35 | 0.1177 | 0.2045 | 0.3781 | 0.0234 | 0.698 |
| 129 | 19.51 | 0.1313 | 0.2316 | 0.4328 | 0.0057 | 0.671 |
| 130 | 19.60 | 0.1301 | 0.2272 | 0.4233 | 0.0074 | 0.678 |
| 131 | 19.79 | 0.1362 | 0.2325 | 0.4276 | 0.0090 | 0.659 |
| 132 | 19.87 | 0.1270 | 0.2172 | 0.4014 | 0.0153 | 0.684 |
| 133 | 20.07 | 0.1458 | 0.2393 | 0.4354 | 0.0164 | 0.622 |
| 134 | 20.26 | 0.1328 | 0.2244 | 0.4127 | 0.0055 | 0.692 |
| 135 | 20.38 | 0.1082 | 0.1842 | 0.3393 | 0.0153 | 0.798 |
| 136 | 20.52 | 0.1422 | 0.2382 | 0.4429 | 0.0100 | 0.641 |
| 137 | 20.63 | 0.1188 | 0.1996 | 0.3721 | 0.0234 | 0.714 |
| 138 | 20.75 | 0.1016 | 0.1779 | 0.3383 | 0.0000 | 0.895 |
| 139 | 20.82 | 0.1339 | 0.2249 | 0.4170 | 0.0292 | 0.626 |
| 140 | 20.95 | 0.1171 | 0.1958 | 0.3618 | 0.1180 | 0.507 |
| 141 | 21.02 | 0.1181 | 0.2019 | 0.3759 | 0.0681 | 0.589 |
| 142 | 21.10 | 0.0721 | 0.1258 | 0.2513 | 0.0987 | 0.709 |
| 143 | 21.19 | 0.0834 | 0.1396 | 0.2643 | 0.1345 | 0.581 |
| 144 | 21.43 | 0.0932 | 0.1517 | 0.2793 | 0.0496 | 0.790 |
| 145 | 21.68 | 0.1171 | 0.1887 | 0.3441 | 0.0598 | 0.641 |
| 146 | 22.51 | 0.0506 | 0.0939 | 0.2062 | 0.2912 | 0.413 |
| 147 | 22.62 | 0.0578 | 0.1033 | 0.2170 | 0.2212 | 0.490 |
| 148 | 22.70 | 0.0504 | 0.0915 | 0.1880 | 0.3449 | 0.365 |
| 149 | 22.96 | 0.0576 | 0.0996 | 0.1976 | 0.6385 | 0.216 |
| 150 | 23.16 | 0.0536 | 0.0927 | 0.1862 | 0.1236 | 0.736 |
| 151 | 23.21 | 0.0485 | 0.0867 | 0.1731 | 0.3523 | 0.363 |
| 152 | 23.40 | 0.0519 | 0.0885 | 0.1742 | 0.5626 | 0.244 |
| 153 | 23.48 | 0.0525 | 0.0869 | 0.1666 | 0.0844 | 0.929 |
| 154 | 25.45 | 0.3701 | 0.5294 | 0.9267 | 0.0684 | 0.266 |
| 155 | 25.67 | 0.4323 | 0.5994 | 1.0292 | 0.0982 | 0.228 |
| 156 | 25.76 | 0.3251 | 0.4612 | 0.8057 | 0.1247 | 0.272 |
| 157 | 25.92 | 0.3236 | 0.4676 | 0.8263 | 0.0004 | 0.340 |
| 158 | 26.11 | 0.3655 | 0.5090 | 0.8781 | 0.0198 | 0.301 |
| 159 | 26.32 | 0.2999 | 0.4315 | 0.7598 | 0.0053 | 0.364 |
| 160 | 28.44 | 0.2295 | 0.3535 | 0.6429 | 0.0003 | 0.450 |
| 161 | 28.85 | 0.2441 | 0.3645 | 0.6500 | 0.0126 | 0.422 |
| 162 | 29.07 | 0.2143 | 0.3259 | 0.5882 | 0.2595 | 0.272 |
| 163 | 29.44 | 0.2022 | 0.3162 | 0.5798 | 0.1136 | 0.370 |
| 164 | 29.60 | 0.1993 | 0.3045 | 0.5514 | 0.0550 | 0.443 |
| 165 | 29.82 | 0.1613 | 0.2556 | 0.4736 | 0.0183 | 0.581 |
| 166 | 35.40 | 0.2743 | 0.3863 | 0.6428 | 1.3495 | 0.0917 |
| 167 | 35.55 | 0.2071 | 0.2852 | 0.4729 | 0.2164 | 0.317 |
| 168 | 35.83 | 0.2181 | 0.3006 | 0.4951 | 0.4717 | 0.206 |
| 169 | 36.24 | 0.1617 | 0.2339 | 0.3941 | 0.1125 | 0.460 |
| 170 | 36.64 | 0.1568 | 0.2271 | 0.3828 | 0.3855 | 0.260 |
| 171 | 36.92 | 0.1921 | 0.2612 | 0.4234 | 1.0636 | 0.120 |
| 172 | 37.04 | 0.1198 | 0.1727 | 0.2887 | 0.1569 | 0.483 |
| 173 | 37.24 | 0.1762 | 0.2496 | 0.4130 | 0.4648 | 0.223 |
| 174 | 37.50 | 0.1437 | 0.1922 | 0.3078 | 0.4534 | 0.247 |
| 175 | 37.97 | 0.1523 | 0.2014 | 0.3206 | 0.5674 | 0.207 |
| 176 | 38.11 | 0.1322 | 0.1787 | 0.2870 | 0.5239 | 0.227 |
| 177 | 38.84 | 0.1103 | 0.1583 | 0.2608 | 0.7817 | 0.169 |
| 178 | 39.24 | 0.1027 | 0.1372 | 0.2171 | 0.1995 | 0.473 |
| 179 | 39.68 | 0.1146 | 0.1548 | 0.2455 | 0.3975 | 0.288 |
| 180 | 40.20 | 0.1154 | 0.1585 | 0.2525 | 0.5226 | 0.234 |
| 181 | 40.44 | 0.1124 | 0.1500 | 0.2358 | 0.4740 | 0.255 |
| 182 | 40.59 | 0.1370 | 0.1895 | 0.3015 | 0.6421 | 0.191 |
| 183 | 40.71 | 0.1579 | 0.2117 | 0.3320 | 0.3745 | 0.271 |
| 184 | 41.19 | 0.1727 | 0.2202 | 0.3358 | 0.5154 | 0.216 |
| 185 | 42.25 | 0.1406 | 0.1890 | 0.2948 | 0.0099 | 0.800 |
| 186 | 43.11 | 0.1267 | 0.1634 | 0.2486 | 1.6754 | 0.0866 |
| 187 | 43.72 | 0.3576 | 0.4085 | 0.5759 | 1.1980 | 0.0991 |
| 188 | 44.38 | 0.2218 | 0.2644 | 0.3829 | 1.8822 | 0.0741 |
| 189 | 45.18 | 0.1924 | 0.2279 | 0.3280 | 0.4424 | 0.237 |

Over the whole mesh at 300 K, with the branches numbered by frequency and the means weighted by heat capacity:

| Branch | Mean THz | Heat capacity (kJ/(m³ K)) | Mean speed (km/s) | Mean width (THz) | Particle conductivity (mW/(m K)) |
| --- | --- | --- | --- | --- | --- |
| 1 | 1.93 | 23.0 | 2.917 | 0.0378 | 551.4 |
| 2 | 2.33 | 22.9 | 2.884 | 0.0364 | 1045.8 |
| 3 | 2.78 | 22.8 | 2.255 | 0.0501 | 339.1 |
| 4 | 3.16 | 23.1 | 1.331 | 0.0600 | 51.3 |
| 5 | 3.39 | 23.0 | 0.917 | 0.0616 | 33.4 |
| 6 | 3.53 | 23.0 | 0.695 | 0.0645 | 14.0 |
| 7 | 3.69 | 22.9 | 0.471 | 0.0676 | 6.1 |
| 8 | 3.81 | 22.9 | 0.554 | 0.0756 | 8.6 |
| 9 | 3.98 | 22.8 | 0.677 | 0.0627 | 14.0 |
| 10 | 4.12 | 22.7 | 0.755 | 0.0584 | 17.4 |
| 11 | 4.27 | 22.7 | 0.712 | 0.0625 | 16.0 |
| 12 | 4.40 | 22.6 | 0.513 | 0.0674 | 6.8 |
| 13 | 4.53 | 22.6 | 0.566 | 0.0721 | 8.2 |
| 14 | 4.65 | 22.5 | 0.638 | 0.0721 | 9.8 |
| 15 | 4.77 | 22.5 | 0.623 | 0.0693 | 9.1 |
| 16 | 4.90 | 22.4 | 0.530 | 0.0742 | 6.4 |
| 17 | 5.02 | 22.3 | 0.593 | 0.0731 | 8.6 |
| 18 | 5.12 | 22.3 | 0.435 | 0.0752 | 4.0 |
| 19 | 5.22 | 22.2 | 0.473 | 0.0738 | 5.0 |
| 20 | 5.33 | 22.2 | 0.445 | 0.0717 | 4.4 |
| 21 | 5.43 | 22.1 | 0.396 | 0.0747 | 3.2 |
| 22 | 5.52 | 22.1 | 0.393 | 0.0749 | 3.2 |
| 23 | 5.63 | 22.0 | 0.479 | 0.0769 | 4.9 |
| 24 | 5.74 | 22.0 | 0.550 | 0.0772 | 6.3 |
| 25 | 5.84 | 21.9 | 0.606 | 0.0780 | 7.9 |
| 26 | 5.96 | 21.9 | 0.549 | 0.0817 | 5.8 |
| 27 | 6.07 | 21.8 | 0.482 | 0.0862 | 4.5 |
| 28 | 6.18 | 21.7 | 0.493 | 0.0860 | 4.5 |
| 29 | 6.29 | 21.7 | 0.456 | 0.0923 | 3.6 |
| 30 | 6.39 | 21.6 | 0.484 | 0.0942 | 4.1 |
| 31 | 6.51 | 21.6 | 0.514 | 0.0929 | 4.5 |
| 32 | 6.62 | 21.5 | 0.519 | 0.0944 | 4.2 |
| 33 | 6.74 | 21.4 | 0.493 | 0.0979 | 4.0 |
| 34 | 6.86 | 21.3 | 0.508 | 0.1058 | 3.6 |
| 35 | 6.97 | 21.3 | 0.576 | 0.1078 | 4.7 |
| 36 | 7.07 | 21.2 | 0.535 | 0.1100 | 4.1 |
| 37 | 7.18 | 21.1 | 0.475 | 0.1191 | 2.8 |
| 38 | 7.29 | 21.1 | 0.506 | 0.1191 | 3.2 |
| 39 | 7.38 | 21.0 | 0.500 | 0.1208 | 3.2 |
| 40 | 7.47 | 21.0 | 0.541 | 0.1230 | 4.2 |
| 41 | 7.57 | 20.9 | 0.485 | 0.1266 | 3.1 |
| 42 | 7.66 | 20.8 | 0.423 | 0.1248 | 2.3 |
| 43 | 7.75 | 20.8 | 0.491 | 0.1225 | 2.8 |
| 44 | 7.85 | 20.7 | 0.547 | 0.1219 | 3.4 |
| 45 | 7.97 | 20.6 | 0.534 | 0.1211 | 4.1 |
| 46 | 8.05 | 20.6 | 0.563 | 0.1264 | 3.8 |
| 47 | 8.17 | 20.5 | 0.547 | 0.1210 | 3.8 |
| 48 | 8.26 | 20.4 | 0.473 | 0.1274 | 2.6 |
| 49 | 8.35 | 20.4 | 0.576 | 0.1339 | 3.5 |
| 50 | 8.44 | 20.3 | 0.538 | 0.1362 | 3.0 |
| 51 | 8.56 | 20.2 | 0.526 | 0.1398 | 2.9 |
| 52 | 8.65 | 20.1 | 0.546 | 0.1379 | 3.1 |
| 53 | 8.74 | 20.1 | 0.463 | 0.1419 | 2.1 |
| 54 | 8.85 | 20.0 | 0.443 | 0.1429 | 2.0 |
| 55 | 8.97 | 19.9 | 0.459 | 0.1477 | 2.2 |
| 56 | 9.06 | 19.8 | 0.423 | 0.1522 | 1.7 |
| 57 | 9.19 | 19.7 | 0.516 | 0.1453 | 2.7 |
| 58 | 9.31 | 19.7 | 0.606 | 0.1527 | 3.5 |
| 59 | 9.41 | 19.6 | 0.567 | 0.1553 | 2.9 |
| 60 | 9.52 | 19.5 | 0.427 | 0.1565 | 1.6 |
| 61 | 9.61 | 19.4 | 0.455 | 0.1596 | 1.8 |
| 62 | 9.70 | 19.4 | 0.419 | 0.1603 | 1.6 |
| 63 | 9.83 | 19.3 | 0.460 | 0.1626 | 1.9 |
| 64 | 9.93 | 19.2 | 0.486 | 0.1656 | 2.2 |
| 65 | 10.04 | 19.1 | 0.508 | 0.1633 | 2.2 |
| 66 | 10.13 | 19.0 | 0.482 | 0.1688 | 1.9 |
| 67 | 10.24 | 18.9 | 0.501 | 0.1669 | 2.2 |
| 68 | 10.35 | 18.8 | 0.475 | 0.1673 | 2.0 |
| 69 | 10.46 | 18.8 | 0.481 | 0.1699 | 1.8 |
| 70 | 10.57 | 18.7 | 0.528 | 0.1740 | 2.3 |
| 71 | 10.66 | 18.6 | 0.477 | 0.1730 | 1.8 |
| 72 | 10.77 | 18.5 | 0.488 | 0.1768 | 1.9 |
| 73 | 10.89 | 18.4 | 0.579 | 0.1819 | 2.3 |
| 74 | 10.99 | 18.3 | 0.487 | 0.1796 | 1.7 |
| 75 | 11.12 | 18.2 | 0.485 | 0.1867 | 1.6 |
| 76 | 11.23 | 18.1 | 0.427 | 0.1848 | 1.3 |
| 77 | 11.34 | 18.0 | 0.464 | 0.1908 | 1.5 |
| 78 | 11.47 | 17.9 | 0.435 | 0.1941 | 1.3 |
| 79 | 11.58 | 17.8 | 0.428 | 0.2025 | 1.2 |
| 80 | 11.69 | 17.8 | 0.530 | 0.2060 | 1.7 |
| 81 | 11.80 | 17.7 | 0.431 | 0.2152 | 1.1 |
| 82 | 11.89 | 17.6 | 0.357 | 0.2221 | 0.7 |
| 83 | 11.99 | 17.5 | 0.355 | 0.2219 | 0.7 |
| 84 | 12.07 | 17.4 | 0.360 | 0.2231 | 0.7 |
| 85 | 12.18 | 17.3 | 0.408 | 0.2310 | 0.9 |
| 86 | 12.28 | 17.3 | 0.399 | 0.2234 | 0.9 |
| 87 | 12.38 | 17.2 | 0.411 | 0.2288 | 0.9 |
| 88 | 12.49 | 17.1 | 0.372 | 0.2253 | 0.8 |
| 89 | 12.60 | 17.0 | 0.368 | 0.2304 | 0.8 |
| 90 | 12.72 | 16.9 | 0.380 | 0.2265 | 0.8 |
| 91 | 12.82 | 16.8 | 0.455 | 0.2349 | 1.1 |
| 92 | 12.94 | 16.7 | 0.416 | 0.2395 | 0.9 |
| 93 | 13.08 | 16.6 | 0.485 | 0.2482 | 1.2 |
| 94 | 13.22 | 16.4 | 0.408 | 0.2487 | 0.8 |
| 95 | 13.33 | 16.4 | 0.369 | 0.2590 | 0.7 |
| 96 | 13.46 | 16.2 | 0.375 | 0.2473 | 0.6 |
| 97 | 13.59 | 16.1 | 0.439 | 0.2482 | 0.9 |
| 98 | 13.80 | 15.9 | 0.635 | 0.2533 | 2.0 |
| 99 | 14.10 | 15.7 | 0.416 | 0.3033 | 0.6 |
| 100 | 14.27 | 15.5 | 0.370 | 0.2954 | 0.6 |
| 101 | 14.64 | 15.2 | 0.697 | 0.2717 | 2.2 |
| 102 | 14.96 | 14.9 | 0.255 | 0.3039 | 0.3 |
| 103 | 15.10 | 14.8 | 0.170 | 0.3017 | 0.1 |
| 104 | 15.28 | 14.7 | 0.288 | 0.2698 | 0.4 |
| 105 | 15.48 | 14.5 | 0.256 | 0.2834 | 0.4 |
| 106 | 15.58 | 14.4 | 0.290 | 0.2790 | 0.4 |
| 107 | 15.74 | 14.3 | 0.244 | 0.3009 | 0.2 |
| 108 | 15.87 | 14.1 | 0.353 | 0.2666 | 0.5 |
| 109 | 16.10 | 13.9 | 0.376 | 0.2470 | 0.6 |
| 110 | 16.30 | 13.8 | 0.279 | 0.2908 | 0.3 |
| 111 | 16.41 | 13.7 | 0.280 | 0.2861 | 0.3 |
| 112 | 16.52 | 13.6 | 0.196 | 0.3038 | 0.1 |
| 113 | 16.64 | 13.5 | 0.218 | 0.2731 | 0.2 |
| 114 | 16.74 | 13.4 | 0.213 | 0.2779 | 0.2 |
| 115 | 16.82 | 13.3 | 0.265 | 0.2801 | 0.2 |
| 116 | 16.97 | 13.2 | 0.353 | 0.2700 | 0.5 |
| 117 | 17.06 | 13.1 | 0.217 | 0.2518 | 0.2 |
| 118 | 17.22 | 13.0 | 0.231 | 0.2598 | 0.2 |
| 119 | 17.42 | 12.8 | 0.231 | 0.2475 | 0.2 |
| 120 | 17.62 | 12.6 | 0.652 | 0.2052 | 2.0 |
| 121 | 17.86 | 12.4 | 0.351 | 0.2265 | 0.5 |
| 122 | 17.97 | 12.3 | 0.172 | 0.2475 | 0.1 |
| 123 | 18.19 | 12.2 | 0.608 | 0.1922 | 1.8 |
| 124 | 18.44 | 12.0 | 0.293 | 0.2200 | 0.5 |
| 125 | 18.69 | 11.7 | 0.307 | 0.2252 | 0.4 |
| 126 | 18.88 | 11.6 | 0.508 | 0.2232 | 1.0 |
| 127 | 19.09 | 11.4 | 0.312 | 0.2272 | 0.3 |
| 128 | 19.33 | 11.2 | 0.254 | 0.2384 | 0.3 |
| 129 | 19.46 | 11.1 | 0.415 | 0.2294 | 0.6 |
| 130 | 19.60 | 11.0 | 0.537 | 0.2309 | 1.1 |
| 131 | 19.75 | 10.9 | 0.387 | 0.2248 | 0.5 |
| 132 | 19.89 | 10.8 | 0.317 | 0.2347 | 0.3 |
| 133 | 20.08 | 10.6 | 0.425 | 0.2463 | 0.6 |
| 134 | 20.23 | 10.5 | 0.463 | 0.2497 | 0.6 |
| 135 | 20.42 | 10.4 | 0.375 | 0.2216 | 0.5 |
| 136 | 20.60 | 10.2 | 0.293 | 0.2440 | 0.3 |
| 137 | 20.69 | 10.2 | 0.134 | 0.2806 | 0.0 |
| 138 | 20.84 | 10.0 | 0.205 | 0.2817 | 0.2 |
| 139 | 20.92 | 10.0 | 0.289 | 0.2669 | 0.3 |
| 140 | 21.01 | 9.9 | 0.282 | 0.2744 | 0.2 |
| 141 | 21.13 | 9.8 | 0.250 | 0.3021 | 0.2 |
| 142 | 21.31 | 9.7 | 0.737 | 0.2914 | 1.5 |
| 143 | 21.46 | 9.6 | 0.785 | 0.2615 | 1.7 |
| 144 | 21.69 | 9.4 | 0.964 | 0.2841 | 2.4 |
| 145 | 21.92 | 9.2 | 1.251 | 0.2369 | 6.1 |
| 146 | 22.30 | 9.0 | 0.996 | 0.3746 | 2.4 |
| 147 | 22.45 | 8.9 | 1.190 | 0.2951 | 4.4 |
| 148 | 22.69 | 8.7 | 1.123 | 0.3368 | 2.5 |
| 149 | 22.93 | 8.5 | 0.606 | 0.4451 | 1.1 |
| 150 | 23.11 | 8.4 | 0.522 | 0.5503 | 1.1 |
| 151 | 23.27 | 8.3 | 0.420 | 0.6198 | 0.3 |
| 152 | 23.45 | 8.2 | 0.648 | 0.5475 | 1.1 |
| 153 | 23.66 | 8.0 | 0.456 | 0.6734 | 0.2 |
| 154 | 25.46 | 6.9 | 0.135 | 0.6148 | 0.0 |
| 155 | 25.67 | 6.8 | 0.103 | 0.5882 | 0.0 |
| 156 | 25.78 | 6.7 | 0.115 | 0.5331 | 0.0 |
| 157 | 25.98 | 6.6 | 0.147 | 0.5169 | 0.0 |
| 158 | 26.07 | 6.5 | 0.171 | 0.4909 | 0.0 |
| 159 | 26.24 | 6.4 | 0.276 | 0.4432 | 0.1 |
| 160 | 28.56 | 5.2 | 0.396 | 0.5167 | 0.1 |
| 161 | 28.98 | 5.0 | 0.380 | 0.4477 | 0.1 |
| 162 | 29.11 | 4.9 | 0.315 | 0.4797 | 0.1 |
| 163 | 29.42 | 4.8 | 0.203 | 0.3731 | 0.0 |
| 164 | 29.59 | 4.7 | 0.294 | 0.3606 | 0.1 |
| 165 | 29.78 | 4.6 | 0.219 | 0.3063 | 0.1 |
| 166 | 35.33 | 2.7 | 0.367 | 1.6674 | 0.0 |
| 167 | 35.63 | 2.6 | 0.522 | 1.2584 | 0.1 |
| 168 | 35.99 | 2.5 | 0.823 | 0.6652 | 0.2 |
| 169 | 36.35 | 2.4 | 0.438 | 1.1277 | 0.0 |
| 170 | 36.57 | 2.3 | 0.464 | 0.9718 | 0.0 |
| 171 | 36.96 | 2.2 | 0.251 | 1.6113 | 0.0 |
| 172 | 37.13 | 2.2 | 0.413 | 1.2878 | 0.0 |
| 173 | 37.31 | 2.2 | 0.463 | 0.9594 | 0.1 |
| 174 | 37.70 | 2.1 | 0.936 | 0.6315 | 0.2 |
| 175 | 38.11 | 2.0 | 1.164 | 0.6427 | 0.4 |
| 176 | 38.47 | 1.9 | 0.882 | 0.6797 | 0.2 |
| 177 | 38.85 | 1.8 | 0.647 | 0.6325 | 0.2 |
| 178 | 39.36 | 1.7 | 0.765 | 0.5490 | 0.1 |
| 179 | 39.77 | 1.7 | 0.905 | 0.6857 | 0.1 |
| 180 | 40.04 | 1.6 | 0.730 | 1.0004 | 0.1 |
| 181 | 40.38 | 1.5 | 1.183 | 0.6588 | 0.3 |
| 182 | 40.70 | 1.5 | 1.122 | 0.9010 | 0.2 |
| 183 | 41.12 | 1.4 | 1.100 | 0.6069 | 0.3 |
| 184 | 41.89 | 1.3 | 1.706 | 0.8158 | 0.7 |
| 185 | 42.63 | 1.2 | 1.202 | 0.8897 | 0.2 |
| 186 | 43.02 | 1.1 | 0.546 | 1.8507 | 0.1 |
| 187 | 43.76 | 1.1 | 0.511 | 1.1890 | 0.0 |
| 188 | 44.46 | 1.0 | 0.754 | 1.5922 | 0.0 |
| 189 | 45.70 | 0.8 | 2.976 | 0.8203 | 1.1 |

The heat capacity comes to 2.72 MJ/(m³ K), and the last column to 2.41 W/(m K). The mean mode moves at 0.54 km/s and has a width of 0.19 THz, against a mean spacing between branches of 47.34/189 = 0.25 THz. Weighted by the particle conductivity, the median speed is 3.98 km/s, the median lifetime 9.0 ps and the median mean free path 40 nm.

#### The conductivity

Conductivities are in W/(m K). x, y and z are the Cartesian axes in which the conventional cell's unit vectors are a = (1.000, 0.000, 0.000), b = (−0.449, 0.894, −0.001), c = (−0.370, −0.324, 0.870).

| T (K) | xx | yy | zz | yz | xz | xy | Mean as particles | Mean between branches | Mean in total | Width ÷ frequency, capped at 100%, mean by heat capacity |
| --- | --- | --- | --- | --- | --- | --- | --- | --- | --- | --- |
| 50 | 42.723 | 42.936 | 56.715 | 7.735 | −4.496 | −5.272 | 47.447 | 0.011 | 47.458 | 0.1% |
| 100 | 11.140 | 10.950 | 12.653 | 1.557 | −0.927 | −0.751 | 11.436 | 0.145 | 11.581 | 0.4% |
| 150 | 6.257 | 5.999 | 6.484 | 0.756 | −0.469 | −0.296 | 5.883 | 0.363 | 6.247 | 0.7% |
| 200 | 4.640 | 4.344 | 4.510 | 0.506 | −0.327 | −0.169 | 3.936 | 0.562 | 4.498 | 1.0% |
| 300 | 3.496 | 3.147 | 3.099 | 0.329 | −0.226 | −0.085 | 2.407 | 0.841 | 3.247 | 1.5% |
| 400 | 3.078 | 2.684 | 2.564 | 0.260 | −0.189 | −0.060 | 1.764 | 1.012 | 2.775 | 2.0% |
| 500 | 2.869 | 2.432 | 2.288 | 0.223 | −0.169 | −0.053 | 1.407 | 1.123 | 2.530 | 2.4% |
| 600 | 2.742 | 2.267 | 2.120 | 0.199 | −0.156 | −0.055 | 1.177 | 1.199 | 2.376 | 2.9% |
| 750 | 2.618 | 2.094 | 1.963 | 0.176 | −0.144 | −0.062 | 0.951 | 1.273 | 2.225 | 3.6% |
| 900 | 2.534 | 1.968 | 1.862 | 0.160 | −0.136 | −0.072 | 0.801 | 1.320 | 2.121 | 4.3% |

At 300 K the principal values are 2.78, 3.27 and 3.70, and the terms between branches give 26% of the mean. From 300 to 600 K the mean goes as T to the power −0.45, where particles with a classical heat capacity would give −1. The value at 50 K hangs on few modes, and is the least sure.

With the heat capacity C, the mean conductivity gives the diffusivity κ/C, which sets how fast a change of temperature spreads, and the effusivity √(κC), which sets how much heat a surface takes up.

| T (K) | κ (W/(m K)) | C (MJ/(m³ K)) | Diffusivity (mm²/s) | Effusivity (W √s/(m² K)) |
| --- | --- | --- | --- | --- |
| 100 | 11.6 | 0.839 | 13.8 | 3120 |
| 300 | 3.25 | 2.72 | 1.19 | 2970 |
| 600 | 2.38 | 3.74 | 0.635 | 2980 |

#### Which phonons carry it

| Frequency (THz) | Particle conductivity at 300 K (mW/(m K)) |
| --- | --- |
| 0.00 to 2.35 | 1506.6 |
| 2.35 to 4.71 | 616.2 |
| 4.71 to 7.06 | 108.2 |
| 7.06 to 9.41 | 69.3 |
| 9.41 to 11.77 | 39.2 |
| 11.77 to 14.12 | 16.5 |
| 14.12 to 16.48 | 6.4 |
| 16.48 to 18.83 | 7.1 |
| 18.83 to 21.18 | 6.9 |
| 21.18 to 23.54 | 23.9 |
| 23.54 to 25.89 | 1.0 |
| 25.89 to 28.24 | 0.1 |
| 28.24 to 30.60 | 0.5 |
| 30.60 to 32.95 | 0.0 |
| 32.95 to 35.30 | 0.0 |
| 35.30 to 37.66 | 0.5 |
| 37.66 to 40.01 | 1.2 |
| 40.01 to 42.37 | 1.6 |
| 42.37 to 44.72 | 0.3 |
| 44.72 to 47.07 | 1.1 |

| Mean free path up to (nm) | Share of the particle conductivity |
| --- | --- |
| 0.24 | 0.3% |
| 0.48 | 1.6% |
| 0.96 | 5.8% |
| 1.9 | 11.1% |
| 3.9 | 15.8% |
| 7.7 | 20.9% |
| 15 | 28.5% |
| 31 | 43.2% |
| 62 | 66.6% |
| 124 | 83.5% |

Walls a distance L apart add a rate of about v/L to each mode. This is the mean conductivity with them, taking the terms between branches as unchanged, beside that of an isotopically pure crystal.

| T (K) | Large crystal | L = 10 nm | L = 30 nm | L = 100 nm | L = 1,000 nm | No isotopes |
| --- | --- | --- | --- | --- | --- | --- |
| 100 | 11.6 | 1.18 | 2.21 | 4.06 | 8.78 | 11.8 |
| 300 | 3.25 | 1.61 | 2.03 | 2.53 | 3.12 | 3.30 |
| 600 | 2.38 | 1.76 | 1.97 | 2.18 | 2.35 | 2.44 |

#### Convergence

At 300 K, as means over directions in W/(m K):

| Run | Wave vectors | Range of the constants (Å) | As particles | Between branches | Total |
| --- | --- | --- | --- | --- | --- |
| Main | 64 | 4.64 | 2.407 | 0.841 | 3.247 |
| Coarser mesh | 27 | 4.64 | 2.032 | 0.823 | 2.856 |
| Coarser mesh and shorter range | 27 | 3.80 | 1.822 | 0.836 | 2.658 |

The runs' differences give an error bar on the mean at 300 K. Where the finer mesh gives more, what a mesh misses is taken to go as its spacing.

| Source | Arithmetic | Change (W/(m K)) |
| --- | --- | --- |
| Mesh, carried on to an endless one | (3.247 − 2.856)/(∛(64/27) − 1) | 1.173 |
| Range of the constants | 2.658 − 2.856 | −0.198 |

The root of the sum of their squares is 1.190 W/(m K).

A finite mesh misses the longest sound waves, and relaxation times treat collisions that keep the crystal momentum as if they resisted the flow. Both tend to make the value too low, and leaving out four-phonon scattering and defects makes it too high.

### The polymorph's values

| T (K) | Mean over directions (W/(m K)) | Share from coherence between branches | Spread among orderings |
| --- | --- | --- | --- |
| 100 | 33.9 | 0% | 10 |
| 200 | 12.4 | 3% | 3.7 |
| 300 | 7.93 | 7% | 2.2 |
| 600 | 4.45 | 18% | 0.97 |
| 900 | 3.42 | 27% | 0.60 |

At 300 K the mean is 8 ± 3 W/(m K). That bar is the mean's alone, and covers the mesh and the range of the third-order constants, but those constants weren't tested against DFT for ordering F3-1 or ordering F3-7. It doesn't cover the harmonic supercell's size, four-phonon scattering, the shift of frequencies with temperature or defects, which may matter more.

At 300 K ordering F3-1 conducts 12.0, 9.97 and 5.67 W/(m K) along its conventional axes a, b and c. Half of its particle part comes from mean free paths under 29 nm, and grains of 30 nm would bring the average over the orderings down to 4.50 W/(m K).

The error bar is the weighted mean of the orderings' own, which are 2.881 for ordering F3-1 and 1.190 for ordering F3-7. In ordering F3-1 a coarser mesh changes the value at 300 K by −11%, so it isn't converged to better than that. In ordering F3-7 a coarser mesh changes the value at 300 K by −12%, so it isn't converged to better than that. No separate long-range electric term is added to the phonons, so the splitting of longitudinal from transverse optical modes is missing at Γ and rough near it. The values are for a perfect crystal, and assume that the phase survives at each temperature.



## Inelastic neutron scattering of polymorph F3

The phonons here are calculated in the learned interatomic potential that was used for the structure search.

A neutron that creates a phonon loses that phonon's energy, so the scattering at each momentum transfer Q maps the spectrum. For one mode of angular frequency ω and eigenvector e, the strength is |Σ b·exp(−Q·U·Q/2)·(Q·e)/√m|²·(n + 1)·ħ/(2ω). Σ runs over the primitive cell's N atoms, b is the natural element's coherent scattering length in pymatgen's table, U the atom's mean square displacement, m its mass and n the mode's occupation. The dynamical matrix is taken at Q with the atoms' positions in its phases, so e already holds the phase factor through which the atoms interfere. S(Q, E) is the sum of the strengths in an energy bin, averaged over the directions of Q, and divided by N and by the bin's width. Modes under 0.1 THz are left out.

Polymorph F3 is an ensemble of orderings. This covers ordering F3-1 (P-1, 21 atoms) and ordering F3-7 (P1, 63 atoms), which stand for 82% and 18% of its weight at 300 K, each for itself and for any uncalculated orderings that are assigned to it.

### Ordering F3-1

The phonons are the learned potential's, from a supercell of 3423 atoms. In each of 40 shells of Q, 0.25 1/Å thick, 100 vectors were drawn at random. The table gives S(Q, E) in thousandths of fm² per meV and atom, averaged over ranges of Q in 1/Å. Empty rows are skipped. Below the optical modes the scattering comes from few of the vectors, and is the least sure. Warming fills the low modes, but its thermal factor also weakens every one-phonon line, so the warm spectrum can lie under the cold one at high energies.

| Energy (meV) | 20 K, Q 0 to 2 | 20 K, Q 2 to 4 | 20 K, Q 4 to 6 | 20 K, Q 6 to 8 | 20 K, Q 8 to 10 | 300 K, Q 2 to 10 |
| --- | --- | --- | --- | --- | --- | --- |
| 0.0 to 2.6 | 0.1 | 1.6 | 8.4 | 0.3 | 17.9 | 55.4 |
| 2.6 to 5.2 | 0.1 | 3.8 | 7.3 | 17.9 | 37.1 | 89.8 |
| 5.2 to 7.8 | 0.3 | 3.9 | 9.9 | 26.8 | 45.1 | 76.1 |
| 7.8 to 10.4 | 0.4 | 5.4 | 12.4 | 25.4 | 35.9 | 54.2 |
| 10.4 to 13.0 | 0.6 | 6.9 | 18.4 | 33.5 | 46.6 | 58.7 |
| 13.0 to 15.6 | 1.0 | 13.1 | 29.5 | 51.8 | 77.5 | 80.3 |
| 15.6 to 18.2 | 2.1 | 20.8 | 51.0 | 102.9 | 143.4 | 132.8 |
| 18.2 to 20.8 | 2.1 | 13.7 | 36.4 | 66.2 | 89.0 | 76.6 |
| 20.8 to 23.4 | 3.0 | 20.0 | 50.0 | 99.3 | 138.3 | 104.5 |
| 23.4 to 26.0 | 1.8 | 14.2 | 37.5 | 74.7 | 104.9 | 74.9 |
| 26.0 to 28.6 | 1.5 | 13.9 | 39.5 | 72.5 | 103.7 | 71.2 |
| 28.6 to 31.2 | 1.5 | 13.6 | 35.7 | 72.0 | 95.2 | 64.6 |
| 31.2 to 33.8 | 1.9 | 12.8 | 34.5 | 64.5 | 91.6 | 58.2 |
| 33.8 to 36.5 | 1.6 | 10.9 | 28.9 | 50.7 | 79.1 | 46.6 |
| 36.5 to 39.1 | 1.4 | 7.7 | 22.7 | 38.5 | 59.0 | 34.2 |
| 39.1 to 41.7 | 1.0 | 6.8 | 21.9 | 33.5 | 54.8 | 30.4 |
| 41.7 to 44.3 | 1.6 | 10.4 | 28.8 | 50.6 | 72.9 | 41.5 |
| 44.3 to 46.9 | 1.5 | 9.1 | 25.4 | 39.8 | 66.2 | 35.0 |
| 46.9 to 49.5 | 1.6 | 9.4 | 28.3 | 44.1 | 73.3 | 37.8 |
| 49.5 to 52.1 | 1.4 | 8.3 | 24.2 | 38.2 | 66.1 | 32.8 |
| 52.1 to 54.7 | 1.1 | 6.7 | 18.1 | 30.9 | 49.7 | 24.9 |
| 54.7 to 57.3 | 0.6 | 2.9 | 7.8 | 14.7 | 25.6 | 11.8 |
| 57.3 to 59.9 | 0.0 | 0.0 | 0.1 | 0.0 | 0.5 | 0.2 |
| 59.9 to 62.5 | 0.1 | 0.7 | 2.0 | 2.7 | 5.4 | 2.5 |
| 62.5 to 65.1 | 1.1 | 5.9 | 19.7 | 31.6 | 52.2 | 25.5 |
| 65.1 to 67.7 | 1.5 | 6.6 | 23.1 | 34.5 | 57.0 | 28.1 |
| 67.7 to 70.3 | 1.1 | 4.7 | 18.3 | 28.3 | 46.5 | 22.4 |
| 70.3 to 72.9 | 0.6 | 2.6 | 9.2 | 14.5 | 24.8 | 11.7 |
| 72.9 to 75.5 | 0.6 | 2.0 | 6.9 | 10.3 | 19.1 | 8.7 |
| 75.5 to 78.1 | 0.1 | 1.5 | 4.8 | 7.6 | 14.6 | 6.4 |
| 78.1 to 80.7 | 0.4 | 2.7 | 11.5 | 17.7 | 26.0 | 12.9 |
| 80.7 to 83.3 | 0.2 | 1.2 | 5.8 | 6.8 | 12.0 | 5.7 |
| 83.3 to 85.9 | 0.7 | 3.7 | 12.5 | 19.9 | 33.5 | 15.2 |
| 85.9 to 88.5 | 0.4 | 2.9 | 10.4 | 17.4 | 25.6 | 12.2 |
| 88.5 to 91.1 | 0.9 | 4.6 | 15.3 | 24.4 | 39.0 | 17.9 |
| 91.1 to 93.7 | 0.5 | 3.0 | 9.8 | 16.0 | 22.2 | 10.9 |
| 93.7 to 96.3 | 0.2 | 2.8 | 8.5 | 14.6 | 21.3 | 10.0 |
| 96.3 to 98.9 | 0.1 | 2.0 | 6.1 | 9.1 | 16.7 | 7.2 |
| 104.1 to 106.8 | 0.0 | 0.1 | 0.2 | 0.3 | 0.4 | 0.2 |
| 106.8 to 109.4 | 0.9 | 2.5 | 10.7 | 19.6 | 28.2 | 13.0 |
| 109.4 to 112.0 | 0.2 | 0.5 | 1.5 | 2.8 | 5.3 | 2.1 |
| 117.2 to 119.8 | 0.3 | 1.0 | 3.1 | 6.9 | 8.0 | 4.1 |
| 119.8 to 122.4 | 0.2 | 0.8 | 2.3 | 4.5 | 6.9 | 3.1 |
| 122.4 to 125.0 | 0.6 | 1.5 | 5.5 | 11.9 | 12.8 | 6.7 |
| 143.2 to 145.8 | 0.0 | 0.1 | 0.2 | 0.5 | 0.7 | 0.3 |
| 145.8 to 148.4 | 0.2 | 1.6 | 2.6 | 6.6 | 9.8 | 4.3 |
| 148.4 to 151.0 | 0.1 | 1.6 | 2.1 | 5.2 | 7.5 | 3.5 |
| 151.0 to 153.6 | 0.2 | 2.5 | 3.1 | 9.1 | 11.5 | 5.6 |
| 153.6 to 156.2 | 0.2 | 2.9 | 3.3 | 10.5 | 12.6 | 6.3 |
| 156.2 to 158.8 | 0.1 | 1.0 | 1.2 | 3.2 | 3.9 | 2.0 |
| 158.8 to 161.4 | 0.1 | 0.7 | 0.8 | 2.7 | 2.9 | 1.5 |
| 161.4 to 164.0 | 0.1 | 1.7 | 2.1 | 4.3 | 8.0 | 3.5 |
| 164.0 to 166.6 | 0.1 | 1.9 | 2.4 | 6.2 | 8.3 | 4.1 |
| 166.6 to 169.2 | 0.0 | 1.0 | 1.0 | 2.8 | 4.3 | 2.0 |
| 169.2 to 171.8 | 0.0 | 1.0 | 0.8 | 2.6 | 4.1 | 1.8 |
| 171.8 to 174.4 | 0.0 | 0.3 | 0.5 | 1.0 | 1.9 | 0.8 |
| 174.4 to 177.1 | 0.0 | 0.2 | 0.3 | 1.1 | 1.4 | 0.7 |
| 177.1 to 179.7 | 0.2 | 1.7 | 2.4 | 5.1 | 8.4 | 3.8 |
| 179.7 to 182.3 | 0.1 | 1.4 | 1.7 | 4.8 | 5.9 | 3.0 |
| 182.3 to 184.9 | 0.1 | 0.9 | 1.3 | 3.0 | 5.1 | 2.2 |
| 184.9 to 187.5 | 0.0 | 0.4 | 0.5 | 1.3 | 1.8 | 0.9 |
| 187.5 to 190.1 | 0.0 | 0.3 | 0.2 | 0.7 | 1.1 | 0.5 |
| 190.1 to 192.7 | 0.0 | 0.2 | 0.2 | 0.9 | 1.1 | 0.5 |
| 192.7 to 195.3 | 0.0 | 0.2 | 0.2 | 0.3 | 0.7 | 0.3 |
| 195.3 to 197.9 | 0.0 | 0.0 | 0.0 | 0.1 | 0.1 | 0.1 |
| 197.9 to 200.5 | 0.0 | 0.0 | 0.0 | 0.0 | 0.0 | 0.0 |

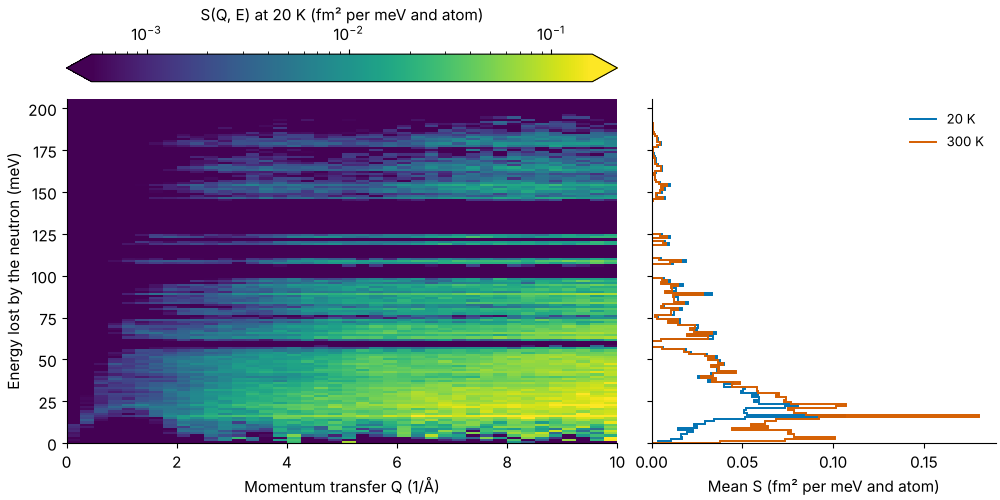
The coherent one-phonon scattering by a powder of ordering F3-1 at 20 K (left, on a logarithmic scale), and its mean over Q from 2 to 10 1/Å at two temperatures (right). The speckle comes from sampling 100 vectors in each shell of Q.

These are the peaks of the mean spectrum at 20 K. A peak is a bin, 1.30 meV wide, that stands over three combined standard errors above the dip between it and any higher one. The search starts after the first bin that lies wholly above 0.1 THz, and at most the ten highest are listed.

| Energy (meV) | THz | S (fm² per meV and atom) | Standard error of S over ten batches of directions |
| --- | --- | --- | --- |
| 16.3 | 3.93 | 0.1066 | ±0.0032 |
| 22.8 | 5.51 | 0.0804 | ±0.0028 |
| 42.3 | 10.23 | 0.0456 | ±0.0012 |
| 47.5 | 11.49 | 0.0400 | ±0.0014 |
| 63.1 | 15.27 | 0.0336 | ±0.0010 |
| 65.7 | 15.90 | 0.0355 | ±0.0008 |
| 84.0 | 20.30 | 0.0203 | ±0.0008 |
| 89.2 | 21.56 | 0.0331 | ±0.0010 |
| 94.4 | 22.82 | 0.0173 | ±0.0007 |
| 108.7 | 26.28 | 0.0189 | ±0.0006 |

### Ordering F3-7

The phonons are the learned potential's, from a supercell of 3528 atoms. In each of 40 shells of Q, 0.25 1/Å thick, 100 vectors were drawn at random. The table gives S(Q, E) in thousandths of fm² per meV and atom, averaged over ranges of Q in 1/Å. Empty rows are skipped. Below the optical modes the scattering comes from few of the vectors, and is the least sure. Warming fills the low modes, but its thermal factor also weakens every one-phonon line, so the warm spectrum can lie under the cold one at high energies.

| Energy (meV) | 20 K, Q 0 to 2 | 20 K, Q 2 to 4 | 20 K, Q 4 to 6 | 20 K, Q 6 to 8 | 20 K, Q 8 to 10 | 300 K, Q 2 to 10 |
| --- | --- | --- | --- | --- | --- | --- |
| 0.0 to 2.6 | 0.0 | 1.7 | 3.3 | 3.9 | 0.9 | 20.7 |
| 2.6 to 5.2 | 0.1 | 2.0 | 8.0 | 9.0 | 19.0 | 48.7 |
| 5.2 to 7.8 | 0.3 | 2.8 | 12.0 | 36.1 | 40.3 | 83.6 |
| 7.8 to 10.4 | 0.5 | 4.5 | 14.0 | 29.9 | 51.9 | 69.7 |
| 10.4 to 13.1 | 0.8 | 6.8 | 21.2 | 44.5 | 58.6 | 74.2 |
| 13.1 to 15.7 | 1.5 | 12.8 | 34.0 | 63.5 | 96.5 | 98.5 |
| 15.7 to 18.3 | 1.7 | 13.6 | 35.0 | 73.8 | 95.8 | 90.8 |
| 18.3 to 20.9 | 2.1 | 15.5 | 38.4 | 73.4 | 107.3 | 87.9 |
| 20.9 to 23.5 | 2.6 | 16.7 | 44.0 | 87.2 | 118.3 | 91.8 |
| 23.5 to 26.1 | 1.7 | 13.0 | 34.7 | 69.7 | 94.6 | 70.3 |
| 26.1 to 28.7 | 1.2 | 12.5 | 32.9 | 61.2 | 88.2 | 61.8 |
| 28.7 to 31.3 | 1.5 | 12.7 | 34.7 | 65.3 | 95.1 | 62.8 |
| 31.3 to 33.9 | 1.6 | 12.7 | 35.1 | 63.3 | 89.7 | 58.5 |
| 33.9 to 36.5 | 1.7 | 11.6 | 32.7 | 58.5 | 84.4 | 52.7 |
| 36.5 to 39.2 | 1.4 | 9.6 | 25.5 | 48.7 | 71.3 | 42.3 |
| 39.2 to 41.8 | 1.5 | 10.0 | 28.0 | 50.3 | 77.5 | 44.1 |
| 41.8 to 44.4 | 1.5 | 9.3 | 24.9 | 46.0 | 67.9 | 38.4 |
| 44.4 to 47.0 | 1.3 | 7.7 | 21.8 | 37.8 | 59.5 | 32.0 |
| 47.0 to 49.6 | 1.3 | 8.0 | 23.7 | 39.7 | 61.4 | 33.1 |
| 49.6 to 52.2 | 1.3 | 7.8 | 23.5 | 36.4 | 61.4 | 31.7 |
| 52.2 to 54.8 | 1.3 | 5.7 | 18.2 | 29.7 | 47.4 | 24.3 |
| 54.8 to 57.4 | 1.0 | 4.2 | 13.7 | 21.9 | 33.3 | 17.4 |
| 57.4 to 60.0 | 0.5 | 2.8 | 8.9 | 14.5 | 22.1 | 11.5 |
| 60.0 to 62.7 | 0.5 | 3.2 | 9.5 | 15.7 | 23.4 | 12.3 |
| 62.7 to 65.3 | 0.8 | 4.1 | 13.8 | 20.7 | 33.0 | 16.9 |
| 65.3 to 67.9 | 0.6 | 3.6 | 12.6 | 18.4 | 32.3 | 15.6 |
| 67.9 to 70.5 | 1.0 | 5.3 | 20.2 | 29.0 | 48.1 | 23.9 |
| 70.5 to 73.1 | 0.7 | 3.1 | 11.5 | 16.5 | 28.4 | 13.8 |
| 73.1 to 75.7 | 0.6 | 2.7 | 9.0 | 14.8 | 24.8 | 11.9 |
| 75.7 to 78.3 | 0.5 | 2.5 | 8.5 | 13.4 | 22.1 | 10.7 |
| 78.3 to 80.9 | 0.5 | 2.7 | 10.5 | 15.5 | 26.2 | 12.5 |
| 80.9 to 83.5 | 0.6 | 2.9 | 11.6 | 17.6 | 28.3 | 13.6 |
| 83.5 to 86.1 | 0.7 | 3.0 | 10.7 | 18.1 | 30.1 | 13.7 |
| 86.1 to 88.8 | 0.7 | 3.8 | 13.9 | 23.5 | 32.9 | 16.4 |
| 88.8 to 91.4 | 0.2 | 2.3 | 7.0 | 11.7 | 17.0 | 8.3 |
| 91.4 to 94.0 | 0.1 | 2.5 | 6.9 | 9.4 | 19.0 | 8.2 |
| 94.0 to 96.6 | 0.2 | 3.0 | 10.0 | 14.1 | 25.5 | 11.4 |
| 96.6 to 99.2 | 0.1 | 1.7 | 5.4 | 7.4 | 14.0 | 6.1 |
| 99.2 to 101.8 | 0.0 | 0.0 | 0.0 | 0.0 | 0.1 | 0.0 |
| 104.4 to 107.0 | 0.6 | 1.7 | 6.3 | 11.9 | 17.1 | 8.0 |
| 107.0 to 109.6 | 0.6 | 1.5 | 6.3 | 11.1 | 16.4 | 7.7 |
| 117.5 to 120.1 | 0.3 | 1.1 | 3.1 | 6.6 | 8.8 | 4.3 |
| 120.1 to 122.7 | 0.5 | 1.8 | 5.7 | 11.8 | 15.5 | 7.6 |
| 122.7 to 125.3 | 0.2 | 0.5 | 1.9 | 4.0 | 5.0 | 2.5 |
| 143.6 to 146.2 | 0.1 | 0.5 | 0.8 | 1.9 | 2.8 | 1.3 |
| 146.2 to 148.8 | 0.2 | 1.7 | 2.2 | 6.2 | 7.9 | 3.9 |
| 148.8 to 151.4 | 0.2 | 2.1 | 2.7 | 7.9 | 10.2 | 5.0 |
| 151.4 to 154.0 | 0.2 | 2.3 | 2.7 | 8.0 | 10.2 | 5.0 |
| 154.0 to 156.6 | 0.1 | 1.8 | 2.2 | 5.8 | 8.4 | 4.0 |
| 156.6 to 159.2 | 0.1 | 1.6 | 1.9 | 5.1 | 7.8 | 3.6 |
| 159.2 to 161.9 | 0.1 | 1.3 | 1.4 | 4.1 | 6.2 | 2.8 |
| 161.9 to 164.5 | 0.1 | 1.6 | 1.7 | 4.6 | 6.8 | 3.2 |
| 164.5 to 167.1 | 0.1 | 2.0 | 2.3 | 6.0 | 8.5 | 4.1 |
| 167.1 to 169.7 | 0.1 | 1.4 | 1.7 | 4.7 | 6.3 | 3.1 |
| 169.7 to 172.3 | 0.1 | 0.9 | 1.1 | 2.7 | 3.3 | 1.8 |
| 172.3 to 174.9 | 0.1 | 0.7 | 0.9 | 2.0 | 2.9 | 1.4 |
| 174.9 to 177.5 | 0.1 | 0.9 | 1.1 | 2.9 | 4.1 | 2.0 |
| 177.5 to 180.1 | 0.1 | 0.8 | 1.1 | 2.3 | 4.0 | 1.8 |
| 180.1 to 182.7 | 0.1 | 0.9 | 1.1 | 2.4 | 3.7 | 1.8 |
| 182.7 to 185.4 | 0.1 | 0.9 | 1.1 | 2.5 | 4.0 | 1.9 |
| 185.4 to 188.0 | 0.0 | 0.3 | 0.4 | 1.1 | 2.1 | 0.9 |
| 188.0 to 190.6 | 0.0 | 0.3 | 0.3 | 0.6 | 1.2 | 0.5 |
| 190.6 to 193.2 | 0.0 | 0.2 | 0.1 | 0.3 | 0.6 | 0.3 |
| 193.2 to 195.8 | 0.0 | 0.0 | 0.1 | 0.2 | 0.4 | 0.2 |
| 195.8 to 198.4 | 0.0 | 0.0 | 0.0 | 0.0 | 0.0 | 0.0 |

These are the peaks of the mean spectrum at 20 K. A peak is a bin, 1.31 meV wide, that stands over three combined standard errors above the dip between it and any higher one. The search starts after the first bin that lies wholly above 0.1 THz, and at most the ten highest are listed.

| Energy (meV) | THz | S (fm² per meV and atom) | Standard error of S over ten batches of directions |
| --- | --- | --- | --- |
| 15.0 | 3.63 | 0.0603 | ±0.0023 |
| 22.8 | 5.52 | 0.0673 | ±0.0012 |
| 30.7 | 7.42 | 0.0556 | ±0.0011 |
| 39.8 | 9.63 | 0.0443 | ±0.0010 |
| 50.3 | 12.15 | 0.0352 | ±0.0007 |
| 62.0 | 14.99 | 0.0198 | ±0.0005 |
| 64.6 | 15.62 | 0.0214 | ±0.0002 |
| 68.5 | 16.57 | 0.0266 | ±0.0006 |
| 81.6 | 19.73 | 0.0174 | ±0.0005 |
| 86.8 | 20.99 | 0.0243 | ±0.0007 |

### Limits

The bars cover the sampling alone. Incoherent scattering, absorption, scattering by several phonons and the modes' widths are left out, as is which Q and E an instrument can reach. No separate long-range electric term is added to the phonons, so the splitting of longitudinal from transverse optical modes is missing at Γ and rough near it. Neutrons are strongly absorbed by natural B, and that absorption is left out.

## Powder patterns and thermal motion of polymorph F3

DFT here is VASP in r²SCAN+rVV10.

The phonons here are calculated in the learned interatomic potential that was used for the structure search.

A powder pattern is how a laboratory would recognise the phase. The lines' places follow from the cell by Bragg's law, λ = 2d sin θ, and their strengths from the structure factor F = Σ f·exp(−2π² g·U·g)·exp(2πi g·r), summed over the atoms. Here g is the reciprocal vector of length 1/d, r an atom's place, U its tensor of mean square displacements, and f its scattering strength. For X-rays f starts at the atomic number and falls with sin θ/λ, and for neutrons it's a fixed length, which doesn't grow with the atomic number. Both come from standard tables for neutral, natural atoms. The wavelength is set to λ = 1.5406 Å (copper Kα₁) throughout.

Polymorph F3 is an ensemble of orderings. Patterns were simulated for ordering F3-1 (P-1, 21 atoms) and ordering F3-7 (P1, 63 atoms), which stand for 82% and 18% of its weight at 300 K, each for itself and for any uncalculated orderings that are assigned to it. The drawn pattern is their sum with those weights. Each is a periodic ordering, so disorder within a crystal isn't included.

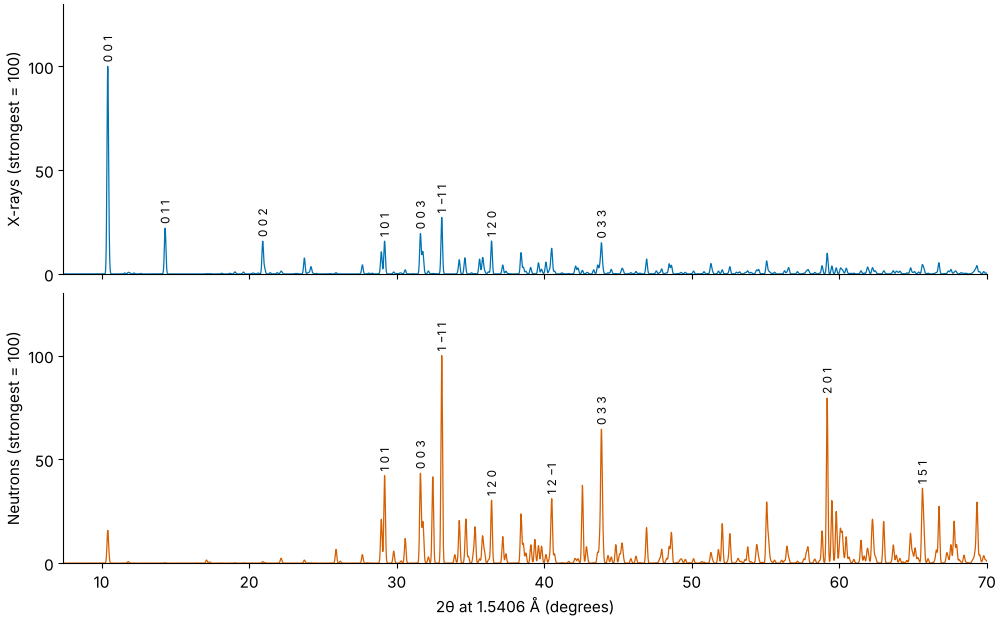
The calculated powder pattern of ordering F3-1 and ordering F3-7, added by their weights as separate crystallites, for X-rays (top) and neutrons (bottom). Lines are given a full width of 0.12°, and some strong peaks are labelled, in the conventional cell of ordering F3-1, by the reflection that adds the most at their top.

### Ordering F3-1

DFT's static cell, in P-1, has a = 3.119, b = 7.619 and c = 8.721 Å, with α = 78.8°, β = 79.9° and γ = 84.0°. The thermal strain comes from the learned potential's phonons in twelve strained cells. To first order it is the elastic compliance times Σ E·γ/V, where E is a mode's energy with its zero-point part, γ its Grüneisen tensor and V the volume. At 300 K that gives 0.58%, 0.37% and 0.43% along a, b and c. The cell then has a = 3.137, b = 7.647 and c = 8.758 Å, with α = 78.9°, β = 79.8° and γ = 84.2°, which is 1.4% larger in volume. The fractional coordinates are left as DFT's.

#### Thermal motion

An atom of mass m has U = Σ E·e·e*/(m·ω²), averaged over the mesh's wave vectors and summed over the branches, where E is a mode's energy with its zero-point part and e the atom's part of its eigenvector. These come from the learned potential's harmonic phonons, on a mesh of 18×8×6. A finite mesh misses a little of the longest waves' motion. At 300 K the distinct sites have the following, in Å², with B = 8π²U for the mean.

| Element and Wyckoff letter | x | y | z | Least U | Middle | Greatest | Mean U | B |
| --- | --- | --- | --- | --- | --- | --- | --- | --- |
| B i | 0.2252 | 0.5115 | 0.7101 | 0.0039 | 0.0051 | 0.0079 | 0.0056 | 0.44 |
| B i | 0.8817 | 0.8106 | 0.2898 | 0.0038 | 0.0048 | 0.0068 | 0.0051 | 0.41 |
| O i | 0.2535 | 0.4755 | 0.8750 | 0.0040 | 0.0045 | 0.0111 | 0.0066 | 0.52 |
| O i | 0.9894 | 0.8581 | 0.1250 | 0.0040 | 0.0047 | 0.0082 | 0.0056 | 0.44 |
| O i | 0.8326 | 0.6326 | 0.3558 | 0.0039 | 0.0052 | 0.0179 | 0.0090 | 0.71 |
| O i | 0.2401 | 0.6813 | 0.6372 | 0.0039 | 0.0077 | 0.0080 | 0.0065 | 0.51 |
| O i | 0.6079 | 0.8047 | 0.8751 | 0.0042 | 0.0048 | 0.0055 | 0.0049 | 0.38 |
| O i | 0.8249 | 0.9393 | 0.3813 | 0.0037 | 0.0055 | 0.0096 | 0.0063 | 0.49 |
| Mg d | 0.5000 | 0.0000 | 0.0000 | 0.0035 | 0.0058 | 0.0069 | 0.0054 | 0.42 |
| Mg i | 0.7075 | 0.8546 | 0.6258 | 0.0049 | 0.0065 | 0.0069 | 0.0061 | 0.48 |
| Ga i | 0.0933 | 0.6910 | 0.9656 | 0.0031 | 0.0047 | 0.0057 | 0.0045 | 0.36 |

| T (K) | Mean U of B | Mean U of O | Mean U of Mg | Mean U of Ga |
| --- | --- | --- | --- | --- |
| 0 | 0.0027 | 0.0029 | 0.0025 | 0.0013 |
| 100 | 0.0031 | 0.0035 | 0.0030 | 0.0019 |
| 200 | 0.0042 | 0.0048 | 0.0043 | 0.0032 |
| 300 | 0.0054 | 0.0065 | 0.0058 | 0.0045 |
| 400 | 0.0067 | 0.0082 | 0.0075 | 0.0059 |
| 600 | 0.0094 | 0.0118 | 0.0109 | 0.0088 |
| 900 | 0.0136 | 0.0174 | 0.0161 | 0.0130 |

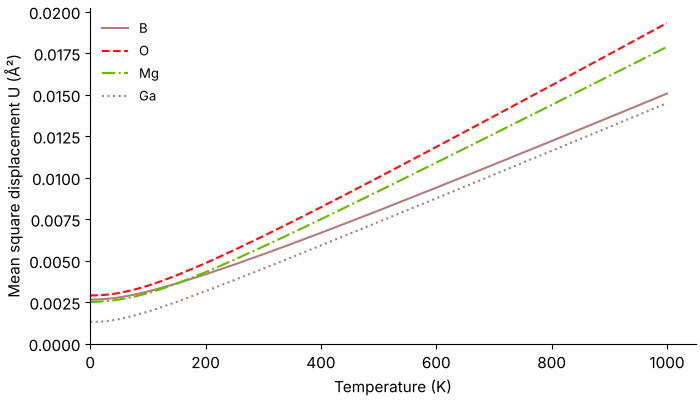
The harmonic mean square displacement along one direction in ordering F3-1, averaged over directions and over each element's atoms. What remains at 0 K is zero-point motion.

#### The strongest X-ray line, worked through

For 0 0 1, d = 8.4838 Å, so 2θ = 10.42° and sin θ/λ = 0.0589 per Å. Each element's sum is over its atoms in the calculated cell of 21, and holds their phases and thermal factors.

| Element | f (electrons) | Sum, real part | Imaginary part |
| --- | --- | --- | --- |
| B | 4.63 | −0.989 | 0.000 |
| O | 7.72 | 0.240 | 0.000 |
| Mg | 11.35 | −0.407 | 0.000 |
| Ga | 30.08 | 1.951 | 0.000 |

Adding f times each sum gives |F| = 51.3 electrons. The line's strength is |F|² times the number of equivalent reflections, 2, times the Lorentz and polarisation factor (1 + cos²2θ)/(sin²θ·cos θ) = 239.6. Neutrons have the same form without the factor 1 + cos²2θ.

#### Lines

From 2θ = 3.1° to 70°, 133 distinct reflections reach 1% of the strongest for X-rays or for neutrons. Reflections that overlap are listed apart.

| h k l | d (Å) | 2θ (°) | Equivalents | X-ray F (electrons) | X-ray strength (strongest = 100) | Neutron F (fm) | Neutron strength (strongest = 100) |
| --- | --- | --- | --- | --- | --- | --- | --- |
| 0 0 1 | 8.4838 | 10.42 | 2 | 51.3 | 100.0 | 8.2 | 16.9 |
| 0 1 1 | 6.1852 | 14.31 | 2 | 32.7 | 21.3 | 1.4 | 0.3 |
| 0 1 −1 | 5.1761 | 17.12 | 2 | 3.3 | 0.1 | 4.3 | 1.8 |
| 0 0 2 | 4.2419 | 20.93 | 2 | 42.9 | 16.8 | 3.7 | 0.9 |
| 0 1 2 | 4.0087 | 22.16 | 2 | 12.0 | 1.2 | 5.8 | 1.9 |
| 0 2 0 | 3.7436 | 23.75 | 2 | 34.3 | 8.2 | 5.9 | 1.7 |
| 0 2 1 | 3.6745 | 24.20 | 2 | 23.3 | 3.7 | 1.9 | 0.2 |
| 0 1 −2 | 3.4381 | 25.89 | 2 | 10.5 | 0.6 | 13.5 | 7.8 |
| 0 2 −1 | 3.2202 | 27.68 | 2 | 30.4 | 4.7 | 11.3 | 4.8 |
| 1 0 0 | 3.0804 | 28.96 | 2 | 49.6 | 11.4 | 26.9 | 24.7 |
| 1 0 1 | 3.0575 | 29.18 | 2 | 60.8 | 16.8 | 37.9 | 48.5 |
| 1 1 0 | 2.9209 | 30.58 | 2 | 22.2 | 2.0 | 21.2 | 13.9 |
| 0 0 3 | 2.8279 | 31.61 | 2 | 73.3 | 20.5 | 41.6 | 50.2 |
| 0 1 3 | 2.8160 | 31.75 | 2 | 45.6 | 7.9 | 22.2 | 14.2 |
| 1 −1 0 | 2.7816 | 32.15 | 2 | 20.5 | 1.5 | 11.2 | 3.5 |
| 1 0 −1 | 2.7566 | 32.45 | 2 | 2.2 | 0.0 | 37.8 | 39.7 |
| 1 0 2 | 2.7083 | 33.05 | 2 | 21.6 | 1.6 | 24.2 | 15.7 |
| 1 −1 1 | 2.7075 | 33.06 | 2 | 88.8 | 27.4 | 61.1 | 100.0 |
| 1 1 −1 | 2.5905 | 34.60 | 2 | 20.7 | 1.3 | 3.8 | 0.4 |
| 0 2 −2 | 2.5880 | 34.63 | 2 | 47.6 | 7.1 | 9.9 | 2.4 |
| −1 1 1 | 2.5832 | 34.70 | 2 | 10.1 | 0.3 | 31.1 | 23.7 |
| 1 2 1 | 2.5392 | 35.32 | 2 | 7.3 | 0.2 | 29.0 | 20.0 |
| 0 3 1 | 2.5185 | 35.62 | 2 | 51.0 | 7.7 | 10.2 | 2.4 |
| 0 1 −3 | 2.5027 | 35.85 | 2 | 34.6 | 3.5 | 16.1 | 6.0 |
| 0 3 0 | 2.4957 | 35.96 | 2 | 21.8 | 1.4 | 16.5 | 6.3 |
| 1 2 0 | 2.4640 | 36.43 | 2 | 77.7 | 17.0 | 39.7 | 35.3 |
| 1 −1 2 | 2.4156 | 37.19 | 2 | 39.6 | 4.2 | 25.0 | 13.5 |
| 1 2 2 | 2.4023 | 37.41 | 2 | 22.9 | 1.4 | 15.7 | 5.3 |
| 0 3 2 | 2.3404 | 38.43 | 2 | 66.3 | 11.0 | 36.8 | 27.6 |
| 1 0 −2 | 2.3212 | 38.76 | 2 | 23.5 | 1.4 | 16.9 | 5.7 |
| 1 1 3 | 2.3031 | 39.08 | 2 | 35.5 | 3.0 | 13.4 | 3.5 |
| 1 −2 0 | 2.3016 | 39.11 | 2 | 11.6 | 0.3 | 19.0 | 7.1 |
| 0 3 −1 | 2.2868 | 39.37 | 2 | 8.1 | 0.2 | 26.2 | 13.3 |
| 1 0 3 | 2.2734 | 39.61 | 2 | 47.8 | 5.3 | 22.1 | 9.4 |
| −1 1 2 | 2.2458 | 40.12 | 2 | 51.7 | 6.1 | 16.0 | 4.8 |
| 1 −2 1 | 2.2275 | 40.46 | 2 | 43.9 | 4.3 | 23.0 | 9.8 |
| 1 2 −1 | 2.2244 | 40.52 | 2 | 69.3 | 10.7 | 40.6 | 30.5 |
| −1 2 1 | 2.2151 | 40.70 | 2 | 23.0 | 1.2 | 15.3 | 4.3 |
| 0 1 4 | 2.1429 | 42.13 | 2 | 43.1 | 3.8 | 9.6 | 1.6 |
| 1 2 3 | 2.1356 | 42.28 | 2 | 31.8 | 2.0 | 10.2 | 1.8 |
| 0 0 4 | 2.1210 | 42.59 | 2 | 30.4 | 1.8 | 50.9 | 43.8 |
| 0 2 −3 | 2.0854 | 43.36 | 2 | 33.5 | 2.1 | 3.9 | 0.2 |
| 1 3 1 | 2.0731 | 43.63 | 2 | 49.0 | 4.5 | 19.2 | 6.0 |
| 1 −1 3 | 2.0667 | 43.77 | 2 | 44.1 | 3.6 | 27.3 | 12.0 |
| 0 3 3 | 2.0617 | 43.88 | 2 | 90.4 | 15.2 | 66.6 | 71.2 |
| 1 −2 2 | 2.0324 | 44.54 | 2 | 36.3 | 2.4 | 15.0 | 3.5 |
| 1 3 2 | 2.0192 | 44.85 | 2 | 9.6 | 0.2 | 25.9 | 10.4 |
| 1 3 0 | 2.0085 | 45.10 | 2 | 0.8 | 0.0 | 17.6 | 4.7 |
| 0 2 4 | 2.0044 | 45.20 | 2 | 13.7 | 0.3 | 13.1 | 2.6 |
| 0 3 −2 | 2.0013 | 45.28 | 2 | 36.8 | 2.3 | 24.7 | 9.3 |
| 1 2 −2 | 1.9343 | 46.94 | 2 | 66.2 | 7.0 | 35.6 | 18.1 |
| 1 0 −3 | 1.9339 | 46.94 | 2 | 11.0 | 0.2 | 9.3 | 1.2 |
| −1 1 3 | 1.9088 | 47.60 | 2 | 29.8 | 1.4 | 3.1 | 0.1 |
| 0 4 1 | 1.9002 | 47.83 | 2 | 20.2 | 0.6 | 13.0 | 2.3 |
| 1 0 4 | 1.8951 | 47.97 | 2 | 41.2 | 2.6 | 23.8 | 7.8 |
| 1 −3 0 | 1.8765 | 48.47 | 2 | 59.2 | 5.2 | 26.1 | 9.2 |
| 1 3 3 | 1.8710 | 48.62 | 2 | 54.4 | 4.4 | 35.7 | 17.1 |
| −1 3 1 | 1.8461 | 49.32 | 2 | 5.8 | 0.0 | 11.2 | 1.7 |
| 0 4 2 | 1.8373 | 49.58 | 2 | 16.3 | 0.4 | 9.7 | 1.2 |
| 1 −2 3 | 1.7948 | 50.83 | 2 | 29.4 | 1.2 | 6.7 | 0.6 |
| 0 3 4 | 1.7797 | 51.29 | 2 | 61.5 | 4.9 | 21.2 | 5.5 |
| 0 4 −1 | 1.7631 | 51.81 | 2 | 31.7 | 1.3 | 24.4 | 7.2 |
| 1 −1 4 | 1.7550 | 52.07 | 2 | 39.8 | 2.0 | 43.0 | 22.2 |
| −1 3 2 | 1.7391 | 52.58 | 2 | 54.7 | 3.7 | 37.5 | 16.6 |
| 0 1 5 | 1.7221 | 53.14 | 2 | 13.4 | 0.2 | 14.8 | 2.6 |
| 0 2 −4 | 1.7191 | 53.24 | 2 | 29.9 | 1.1 | 7.7 | 0.7 |
| 1 4 2 | 1.6832 | 54.47 | 2 | 11.1 | 0.1 | 17.4 | 3.4 |
| 1 3 4 | 1.6812 | 54.54 | 2 | 44.3 | 2.2 | 13.2 | 1.9 |
| 1 2 −3 | 1.6661 | 55.08 | 2 | 77.4 | 6.7 | 55.2 | 33.4 |
| 1 3 −2 | 1.6629 | 55.19 | 2 | 32.8 | 1.2 | 34.3 | 12.9 |
| 0 2 5 | 1.6603 | 55.28 | 2 | 26.8 | 0.8 | 16.9 | 3.1 |
| 1 4 0 | 1.6513 | 55.61 | 2 | 28.0 | 0.9 | 12.4 | 1.7 |
| 1 1 5 | 1.6330 | 56.29 | 2 | 38.9 | 1.6 | 11.3 | 1.4 |
| 1 0 −4 | 1.6288 | 56.45 | 2 | 14.4 | 0.2 | 28.5 | 8.6 |
| −1 1 4 | 1.6256 | 56.57 | 2 | 54.4 | 3.1 | 16.6 | 2.9 |
| 0 4 −2 | 1.6101 | 57.16 | 2 | 33.4 | 1.1 | 10.1 | 1.0 |
| 1 0 5 | 1.5989 | 57.60 | 2 | 18.2 | 0.3 | 15.1 | 2.3 |
| 0 1 −5 | 1.5949 | 57.76 | 2 | 36.9 | 1.4 | 22.7 | 5.2 |
| 1 2 5 | 1.5920 | 57.87 | 2 | 44.1 | 1.9 | 29.3 | 8.7 |
| 1 −2 4 | 1.5683 | 58.83 | 2 | 66.6 | 4.2 | 42.9 | 18.1 |
| 2 0 1 | 1.5602 | 59.17 | 2 | 73.9 | 5.2 | 76.5 | 57.4 |
| 2 1 1 | 1.5598 | 59.19 | 2 | 63.0 | 3.7 | 57.0 | 31.8 |
| 1 1 −4 | 1.5596 | 59.20 | 2 | 46.0 | 2.0 | 23.1 | 5.2 |
| 1 −4 0 | 1.5525 | 59.49 | 2 | 49.7 | 2.3 | 46.3 | 20.8 |
| −1 2 4 | 1.5512 | 59.55 | 2 | 6.1 | 0.0 | 19.9 | 3.8 |
| −1 4 1 | 1.5454 | 59.79 | 2 | 57.7 | 3.1 | 53.8 | 27.9 |
| 2 0 0 | 1.5402 | 60.02 | 2 | 5.3 | 0.0 | 26.5 | 6.7 |
| 1 −3 3 | 1.5386 | 60.09 | 2 | 56.0 | 2.9 | 40.1 | 15.4 |
| 0 3 5 | 1.5357 | 60.21 | 2 | 43.1 | 1.7 | 33.8 | 10.9 |
| 2 1 0 | 1.5297 | 60.47 | 2 | 47.4 | 2.0 | 35.6 | 12.0 |
| 1 −1 5 | 1.5025 | 61.69 | 2 | 23.3 | 0.5 | 20.6 | 3.9 |
| 0 5 2 | 1.4980 | 61.89 | 2 | 40.8 | 1.4 | 21.3 | 4.1 |
| 0 5 0 | 1.4974 | 61.92 | 2 | 37.6 | 1.2 | 16.8 | 2.6 |
| 2 −1 1 | 1.4969 | 61.94 | 2 | 29.2 | 0.7 | 11.9 | 1.3 |
| 2 2 1 | 1.4958 | 61.99 | 2 | 36.9 | 1.2 | 17.3 | 2.7 |
| 1 3 5 | 1.4911 | 62.21 | 2 | 3.8 | 0.0 | 29.0 | 7.6 |
| 0 3 −4 | 1.4908 | 62.22 | 2 | 29.8 | 0.7 | 17.6 | 2.8 |
| −1 4 2 | 1.4902 | 62.25 | 2 | 41.9 | 1.5 | 28.5 | 7.4 |
| 2 −1 0 | 1.4883 | 62.34 | 2 | 25.9 | 0.6 | 19.7 | 3.5 |
| 1 3 −3 | 1.4741 | 63.01 | 2 | 39.0 | 1.2 | 49.8 | 22.2 |
| 2 2 0 | 1.4604 | 63.67 | 2 | 27.9 | 0.6 | 22.1 | 4.3 |
| 2 −1 2 | 1.4603 | 63.67 | 2 | 28.8 | 0.7 | 20.2 | 3.6 |
| 2 1 −1 | 1.4564 | 63.87 | 2 | 39.1 | 1.2 | 22.5 | 4.4 |
| 0 2 −5 | 1.4515 | 64.10 | 2 | 39.6 | 1.2 | 16.9 | 2.5 |
| 1 2 −4 | 1.4419 | 64.58 | 2 | 24.4 | 0.5 | 13.2 | 1.5 |
| 0 1 6 | 1.4367 | 64.84 | 2 | 48.9 | 1.8 | 32.8 | 9.2 |
| −1 3 4 | 1.4309 | 65.14 | 2 | 9.2 | 0.1 | 28.0 | 6.7 |
| 1 −4 2 | 1.4278 | 65.30 | 2 | 0.6 | 0.0 | 16.2 | 2.2 |
| 1 4 −2 | 1.4261 | 65.39 | 2 | 35.7 | 1.0 | 11.1 | 1.0 |
| 1 5 1 | 1.4215 | 65.62 | 2 | 76.4 | 4.4 | 66.9 | 37.7 |
| 1 5 2 | 1.4195 | 65.73 | 2 | 59.1 | 2.6 | 48.0 | 19.3 |
| 0 0 6 | 1.4140 | 66.02 | 2 | 22.1 | 0.4 | 17.1 | 2.5 |
| −1 4 3 | 1.4006 | 66.73 | 2 | 44.2 | 1.4 | 9.5 | 0.7 |
| 1 1 6 | 1.4004 | 66.74 | 2 | 45.6 | 1.5 | 23.2 | 4.4 |
| −1 1 5 | 1.4000 | 66.76 | 2 | 63.6 | 2.9 | 57.1 | 26.8 |
| 2 −2 0 | 1.3908 | 67.26 | 2 | 4.1 | 0.0 | 13.5 | 1.5 |
| 2 −2 1 | 1.3902 | 67.30 | 2 | 8.7 | 0.1 | 22.5 | 4.1 |
| 2 2 −1 | 1.3887 | 67.38 | 2 | 37.8 | 1.0 | 15.2 | 1.9 |
| 0 4 5 | 1.3855 | 67.55 | 2 | 41.6 | 1.2 | 29.5 | 7.0 |
| 1 5 0 | 1.3851 | 67.58 | 2 | 39.9 | 1.1 | 20.9 | 3.5 |
| 1 2 6 | 1.3816 | 67.77 | 2 | 25.0 | 0.4 | 40.8 | 13.4 |
| 1 −3 4 | 1.3813 | 67.79 | 2 | 2.2 | 0.0 | 35.5 | 10.1 |
| 1 5 3 | 1.3795 | 67.89 | 2 | 37.3 | 1.0 | 12.9 | 1.3 |
| 2 0 −2 | 1.3783 | 67.96 | 2 | 21.1 | 0.3 | 32.2 | 8.3 |
| 2 1 4 | 1.3752 | 68.13 | 2 | 7.0 | 0.0 | 15.6 | 2.0 |
| −1 2 5 | 1.3586 | 69.08 | 2 | 31.3 | 0.7 | 14.7 | 1.7 |
| 2 1 −2 | 1.3566 | 69.20 | 2 | 50.4 | 1.7 | 23.6 | 4.4 |
| −2 2 1 | 1.3554 | 69.26 | 2 | 33.0 | 0.7 | 16.9 | 2.2 |
| −2 1 2 | 1.3545 | 69.32 | 2 | 40.3 | 1.1 | 33.2 | 8.6 |
| 2 0 4 | 1.3541 | 69.34 | 2 | 65.5 | 2.9 | 54.4 | 23.1 |
| 2 −2 2 | 1.3537 | 69.36 | 2 | 2.2 | 0.0 | 14.8 | 1.7 |
| 2 2 4 | 1.3510 | 69.52 | 2 | 37.3 | 0.9 | 23.5 | 4.3 |
| 0 1 −6 | 1.3465 | 69.79 | 2 | 42.0 | 1.2 | 22.6 | 4.0 |

### Ordering F3-7

DFT's static cell, in P1, has a = 8.624, b = 9.044 and c = 9.629 Å, with α = 96.6°, β = 111.8° and γ = 116.8°. The thermal strain comes from the learned potential's phonons in twelve strained cells. To first order it is the elastic compliance times Σ E·γ/V, where E is a mode's energy with its zero-point part, γ its Grüneisen tensor and V the volume. At 300 K that gives 0.32%, 0.76% and 0.47% along a, b and c. The cell then has a = 8.652, b = 9.113 and c = 9.675 Å, with α = 96.9°, β = 111.8° and γ = 116.7°, which is 1.6% larger in volume. The fractional coordinates are left as DFT's.

#### Thermal motion

An atom of mass m has U = Σ E·e·e*/(m·ω²), averaged over the mesh's wave vectors and summed over the branches, where E is a mode's energy with its zero-point part and e the atom's part of its eigenvector. These come from the learned potential's harmonic phonons, on a mesh of 8×6×6. A finite mesh misses a little of the longest waves' motion. At 300 K the distinct sites have the following, in Å², with B = 8π²U for the mean.

| Element and Wyckoff letter | x | y | z | Least U | Middle | Greatest | Mean U | B |
| --- | --- | --- | --- | --- | --- | --- | --- | --- |
| B a | 0.5242 | 0.0170 | 0.2857 | 0.0039 | 0.0045 | 0.0071 | 0.0052 | 0.41 |
| B a | 0.7400 | 0.9288 | 0.7095 | 0.0036 | 0.0044 | 0.0062 | 0.0047 | 0.37 |
| B a | 0.2625 | 0.0730 | 0.2903 | 0.0036 | 0.0047 | 0.0061 | 0.0048 | 0.38 |
| B a | 0.4757 | 0.9829 | 0.7151 | 0.0037 | 0.0046 | 0.0070 | 0.0051 | 0.40 |
| B a | 0.1842 | 0.6770 | 0.2864 | 0.0038 | 0.0046 | 0.0074 | 0.0053 | 0.42 |
| B a | 0.4026 | 0.5949 | 0.7071 | 0.0036 | 0.0045 | 0.0063 | 0.0048 | 0.38 |
| B a | 0.9311 | 0.7425 | 0.2898 | 0.0035 | 0.0045 | 0.0063 | 0.0048 | 0.38 |
| B a | 0.1466 | 0.6524 | 0.7153 | 0.0037 | 0.0048 | 0.0073 | 0.0053 | 0.42 |
| B a | 0.8483 | 0.3408 | 0.2843 | 0.0038 | 0.0047 | 0.0070 | 0.0052 | 0.41 |
| B a | 0.0648 | 0.2606 | 0.7017 | 0.0034 | 0.0045 | 0.0063 | 0.0047 | 0.37 |
| B a | 0.5974 | 0.4043 | 0.2942 | 0.0036 | 0.0045 | 0.0063 | 0.0048 | 0.38 |
| B a | 0.8111 | 0.3219 | 0.7124 | 0.0037 | 0.0046 | 0.0072 | 0.0052 | 0.41 |
| O a | 0.1125 | 0.6453 | 0.1200 | 0.0039 | 0.0043 | 0.0096 | 0.0060 | 0.47 |
| O a | 0.8710 | 0.0126 | 0.8728 | 0.0037 | 0.0045 | 0.0071 | 0.0051 | 0.40 |
| O a | 0.5742 | 0.9394 | 0.6498 | 0.0036 | 0.0050 | 0.0165 | 0.0084 | 0.66 |
| O a | 0.6704 | 0.9909 | 0.3672 | 0.0039 | 0.0064 | 0.0069 | 0.0058 | 0.45 |
| O a | 0.1373 | 0.9984 | 0.1270 | 0.0038 | 0.0048 | 0.0065 | 0.0050 | 0.40 |
| O a | 0.8857 | 0.3529 | 0.8796 | 0.0039 | 0.0044 | 0.0083 | 0.0055 | 0.44 |
| O a | 0.3365 | 0.0148 | 0.6399 | 0.0038 | 0.0070 | 0.0072 | 0.0060 | 0.47 |
| O a | 0.4259 | 0.0584 | 0.3526 | 0.0039 | 0.0050 | 0.0148 | 0.0079 | 0.62 |
| O a | 0.4590 | 0.6543 | 0.1259 | 0.0041 | 0.0043 | 0.0054 | 0.0046 | 0.36 |
| O a | 0.5428 | 0.3467 | 0.8753 | 0.0041 | 0.0044 | 0.0055 | 0.0046 | 0.37 |
| O a | 0.7736 | 0.8373 | 0.6147 | 0.0034 | 0.0052 | 0.0082 | 0.0056 | 0.44 |
| O a | 0.2249 | 0.1623 | 0.3845 | 0.0035 | 0.0054 | 0.0094 | 0.0061 | 0.48 |
| O a | 0.7831 | 0.3193 | 0.1232 | 0.0042 | 0.0047 | 0.0100 | 0.0063 | 0.49 |
| O a | 0.5319 | 0.6783 | 0.8709 | 0.0037 | 0.0042 | 0.0072 | 0.0050 | 0.40 |
| O a | 0.2387 | 0.6076 | 0.6433 | 0.0037 | 0.0049 | 0.0169 | 0.0085 | 0.67 |
| O a | 0.3268 | 0.6495 | 0.3619 | 0.0038 | 0.0069 | 0.0075 | 0.0061 | 0.48 |
| O a | 0.8005 | 0.6576 | 0.1291 | 0.0037 | 0.0045 | 0.0076 | 0.0053 | 0.41 |
| O a | 0.5414 | 0.0085 | 0.8808 | 0.0040 | 0.0046 | 0.0084 | 0.0057 | 0.45 |
| O a | 0.0068 | 0.6852 | 0.6440 | 0.0038 | 0.0070 | 0.0090 | 0.0066 | 0.52 |
| O a | 0.0930 | 0.7284 | 0.3547 | 0.0037 | 0.0048 | 0.0176 | 0.0087 | 0.69 |
| O a | 0.1411 | 0.3223 | 0.1222 | 0.0037 | 0.0045 | 0.0055 | 0.0046 | 0.36 |
| O a | 0.2123 | 0.0307 | 0.8776 | 0.0037 | 0.0042 | 0.0060 | 0.0046 | 0.36 |
| O a | 0.4356 | 0.4996 | 0.6151 | 0.0035 | 0.0052 | 0.0084 | 0.0057 | 0.45 |
| O a | 0.9001 | 0.8422 | 0.3836 | 0.0035 | 0.0051 | 0.0083 | 0.0056 | 0.44 |
| O a | 0.4582 | 0.9873 | 0.1223 | 0.0039 | 0.0045 | 0.0096 | 0.0060 | 0.48 |
| O a | 0.1968 | 0.3384 | 0.8656 | 0.0037 | 0.0045 | 0.0072 | 0.0052 | 0.41 |
| O a | 0.9051 | 0.2768 | 0.6431 | 0.0036 | 0.0049 | 0.0173 | 0.0086 | 0.68 |
| O a | 0.9913 | 0.3075 | 0.3588 | 0.0038 | 0.0062 | 0.0081 | 0.0060 | 0.47 |
| O a | 0.4689 | 0.3227 | 0.1291 | 0.0037 | 0.0042 | 0.0074 | 0.0051 | 0.40 |
| O a | 0.2174 | 0.6755 | 0.8801 | 0.0042 | 0.0045 | 0.0097 | 0.0061 | 0.48 |
| O a | 0.6669 | 0.3464 | 0.6369 | 0.0038 | 0.0067 | 0.0073 | 0.0059 | 0.47 |
| O a | 0.7577 | 0.3858 | 0.3570 | 0.0038 | 0.0050 | 0.0157 | 0.0081 | 0.64 |
| O a | 0.7930 | 0.9816 | 0.1329 | 0.0038 | 0.0043 | 0.0058 | 0.0046 | 0.36 |
| O a | 0.8646 | 0.6769 | 0.8719 | 0.0040 | 0.0046 | 0.0058 | 0.0048 | 0.38 |
| O a | 0.0937 | 0.1655 | 0.6030 | 0.0034 | 0.0050 | 0.0079 | 0.0054 | 0.43 |
| O a | 0.5645 | 0.4993 | 0.3857 | 0.0035 | 0.0052 | 0.0086 | 0.0058 | 0.46 |
| Mg a | 0.8338 | 0.8346 | 0.9988 | 0.0035 | 0.0050 | 0.0064 | 0.0050 | 0.39 |
| Mg a | 0.5946 | 0.7425 | 0.3711 | 0.0045 | 0.0058 | 0.0071 | 0.0058 | 0.46 |
| Mg a | 0.4026 | 0.2548 | 0.6299 | 0.0045 | 0.0058 | 0.0067 | 0.0057 | 0.45 |
| Mg a | 0.5014 | 0.5020 | 0.9991 | 0.0035 | 0.0051 | 0.0069 | 0.0051 | 0.41 |
| Mg a | 0.8459 | 0.1667 | 0.0217 | 0.0035 | 0.0051 | 0.0091 | 0.0059 | 0.47 |
| Mg a | 0.2697 | 0.4113 | 0.3699 | 0.0047 | 0.0057 | 0.0069 | 0.0057 | 0.45 |
| Mg a | 0.0679 | 0.9220 | 0.6317 | 0.0046 | 0.0059 | 0.0064 | 0.0056 | 0.44 |
| Mg a | 0.1529 | 0.8338 | 0.9747 | 0.0037 | 0.0050 | 0.0102 | 0.0063 | 0.50 |
| Mg a | 0.7350 | 0.5900 | 0.6338 | 0.0044 | 0.0057 | 0.0066 | 0.0056 | 0.44 |
| Ga a | 0.1810 | 0.4995 | 0.0221 | 0.0030 | 0.0041 | 0.0068 | 0.0047 | 0.37 |
| Ga a | 0.8185 | 0.5078 | 0.9689 | 0.0030 | 0.0041 | 0.0065 | 0.0046 | 0.36 |
| Ga a | 0.4916 | 0.1723 | 0.9751 | 0.0030 | 0.0041 | 0.0069 | 0.0047 | 0.37 |
| Ga a | 0.1657 | 0.1648 | 0.0004 | 0.0027 | 0.0045 | 0.0059 | 0.0044 | 0.34 |
| Ga a | 0.5119 | 0.8291 | 0.0224 | 0.0030 | 0.0037 | 0.0066 | 0.0045 | 0.35 |
| Ga a | 0.9220 | 0.0728 | 0.3626 | 0.0034 | 0.0045 | 0.0068 | 0.0049 | 0.39 |

| T (K) | Mean U of B | Mean U of O | Mean U of Mg | Mean U of Ga |
| --- | --- | --- | --- | --- |
| 0 | 0.0026 | 0.0028 | 0.0025 | 0.0014 |
| 100 | 0.0030 | 0.0033 | 0.0030 | 0.0020 |
| 200 | 0.0039 | 0.0045 | 0.0042 | 0.0032 |
| 300 | 0.0050 | 0.0060 | 0.0056 | 0.0046 |
| 400 | 0.0061 | 0.0075 | 0.0072 | 0.0060 |
| 600 | 0.0086 | 0.0108 | 0.0105 | 0.0089 |
| 900 | 0.0124 | 0.0159 | 0.0155 | 0.0133 |

#### The strongest X-ray line, worked through

For 0 0 1, d = 8.4328 Å, so 2θ = 10.48° and sin θ/λ = 0.0593 per Å. Each element's sum is over its atoms in the calculated cell of 63, and holds their phases and thermal factors.

| Element | f (electrons) | Sum, real part | Imaginary part |
| --- | --- | --- | --- |
| B | 4.62 | −2.916 | 0.014 |
| O | 7.72 | 0.625 | 0.057 |
| Mg | 11.35 | 0.572 | −0.791 |
| Ga | 30.07 | 4.292 | 0.690 |

Adding f times each sum gives |F| = 127.5 electrons. The line's strength is |F|² times the number of equivalent reflections, 2, times the Lorentz and polarisation factor (1 + cos²2θ)/(sin²θ·cos θ) = 236.7. Neutrons have the same form without the factor 1 + cos²2θ.

#### Lines

From 2θ = 3.1° to 70°, 152 distinct reflections reach 1% of the strongest for X-rays or for neutrons. These are the 150 strongest. Reflections that overlap are listed apart.

| h k l | d (Å) | 2θ (°) | Equivalents | X-ray F (electrons) | X-ray strength (strongest = 100) | Neutron F (fm) | Neutron strength (strongest = 100) |
| --- | --- | --- | --- | --- | --- | --- | --- |
| 0 0 1 | 8.4328 | 10.48 | 2 | 127.5 | 100.0 | 22.6 | 13.1 |
| 0 1 0 | 7.6410 | 11.57 | 2 | 25.7 | 3.3 | 3.9 | 0.3 |
| 1 −1 0 | 7.4149 | 11.93 | 2 | 26.3 | 3.3 | 4.3 | 0.4 |
| 1 0 −1 | 7.2458 | 12.21 | 2 | 26.9 | 3.3 | 4.0 | 0.3 |
| 0 1 −1 | 6.9893 | 12.66 | 2 | 20.1 | 1.7 | 3.3 | 0.2 |
| −1 1 1 | 6.1730 | 14.34 | 2 | 74.5 | 18.1 | 0.4 | 0.0 |
| 1 −1 1 | 5.1125 | 17.33 | 2 | 20.3 | 0.9 | 17.5 | 2.9 |
| 0 1 1 | 4.8848 | 18.15 | 2 | 34.6 | 2.4 | 5.8 | 0.3 |
| 1 0 −2 | 4.7401 | 18.70 | 2 | 35.1 | 2.3 | 4.8 | 0.2 |
| 1 1 −1 | 4.6571 | 19.04 | 2 | 62.8 | 7.2 | 11.7 | 1.1 |
| 1 −2 0 | 4.5212 | 19.62 | 2 | 61.6 | 6.5 | 9.2 | 0.6 |
| 0 1 −2 | 4.3879 | 20.22 | 2 | 40.5 | 2.6 | 5.9 | 0.2 |
| 1 0 1 | 4.3643 | 20.33 | 2 | 39.2 | 2.5 | 5.0 | 0.2 |
| −2 1 1 | 4.3033 | 20.62 | 2 | 45.2 | 3.2 | 8.3 | 0.5 |
| 0 0 2 | 4.2164 | 21.05 | 2 | 114.9 | 19.5 | 13.6 | 1.2 |
| 1 −2 1 | 4.1426 | 21.43 | 2 | 55.3 | 4.4 | 7.0 | 0.3 |
| 1 1 −2 | 4.0540 | 21.91 | 2 | 57.1 | 4.4 | 8.5 | 0.4 |
| −1 1 2 | 4.0025 | 22.19 | 2 | 27.8 | 1.0 | 25.8 | 3.9 |
| 2 −1 0 | 3.9945 | 22.24 | 2 | 50.0 | 3.3 | 7.3 | 0.3 |
| −1 2 1 | 3.8435 | 23.12 | 2 | 32.2 | 1.3 | 5.6 | 0.2 |
| 0 2 0 | 3.8205 | 23.26 | 2 | 38.4 | 1.8 | 6.1 | 0.2 |
| 2 −2 0 | 3.7074 | 23.98 | 2 | 58.6 | 3.9 | 11.4 | 0.7 |
| −2 1 2 | 3.6898 | 24.10 | 2 | 65.6 | 4.8 | 8.4 | 0.4 |
| −2 2 1 | 3.6564 | 24.32 | 2 | 44.9 | 2.2 | 6.4 | 0.2 |
| 2 0 −2 | 3.6229 | 24.55 | 2 | 41.1 | 1.8 | 6.3 | 0.2 |
| 0 2 −2 | 3.4946 | 25.47 | 2 | 35.7 | 1.3 | 6.4 | 0.2 |
| 1 −1 2 | 3.4010 | 26.18 | 2 | 10.5 | 0.1 | 32.6 | 4.6 |
| 2 −1 1 | 3.1707 | 28.12 | 2 | 60.3 | 2.9 | 6.8 | 0.2 |
| 1 1 1 | 3.1466 | 28.34 | 2 | 60.9 | 2.9 | 9.6 | 0.3 |
| −2 2 2 | 3.0865 | 28.90 | 2 | 40.4 | 1.2 | 2.7 | 0.0 |
| 1 2 −1 | 3.0511 | 29.25 | 2 | 53.3 | 2.1 | 44.2 | 6.8 |
| 1 2 −2 | 2.9955 | 29.80 | 2 | 90.6 | 5.9 | 91.8 | 28.3 |
| −1 2 2 | 2.9541 | 30.23 | 2 | 61.4 | 2.6 | 8.9 | 0.3 |
| 2 1 −1 | 2.9467 | 30.31 | 2 | 58.1 | 2.3 | 39.8 | 5.1 |
| 0 0 3 | 2.8109 | 31.81 | 2 | 235.6 | 34.4 | 127.9 | 48.5 |
| −1 1 3 | 2.8091 | 31.83 | 2 | 82.1 | 4.2 | 57.4 | 9.8 |
| 1 2 0 | 2.7574 | 32.44 | 2 | 48.5 | 1.4 | 115.2 | 37.9 |
| 0 3 −1 | 2.7111 | 33.01 | 2 | 37.7 | 0.8 | 57.5 | 9.1 |
| 1 2 −3 | 2.6390 | 33.94 | 2 | 7.0 | 0.0 | 87.1 | 19.9 |
| 2 1 0 | 2.6236 | 34.15 | 2 | 80.3 | 3.4 | 27.8 | 2.0 |
| 0 3 −2 | 2.6164 | 34.24 | 2 | 302.5 | 48.3 | 196.7 | 100.0 |
| 3 0 −2 | 2.5709 | 34.87 | 2 | 9.8 | 0.0 | 79.0 | 15.6 |
| 2 −2 2 | 2.5563 | 35.08 | 2 | 87.7 | 3.9 | 11.1 | 0.3 |
| 0 3 0 | 2.5470 | 35.21 | 2 | 22.0 | 0.2 | 96.2 | 22.7 |
| 3 0 −1 | 2.5056 | 35.81 | 2 | 243.3 | 28.3 | 132.2 | 41.6 |
| −3 3 1 | 2.5021 | 35.86 | 2 | 148.9 | 10.6 | 33.5 | 2.7 |
| 1 −2 3 | 2.4895 | 36.05 | 2 | 47.1 | 1.0 | 3.5 | 0.0 |
| 1 −1 3 | 2.4786 | 36.21 | 2 | 88.7 | 3.7 | 31.7 | 2.3 |
| −2 2 3 | 2.4749 | 36.27 | 2 | 40.3 | 0.8 | 23.6 | 1.3 |
| 3 −3 0 | 2.4716 | 36.32 | 2 | 43.2 | 0.9 | 51.8 | 6.2 |
| 3 0 −3 | 2.4153 | 37.20 | 2 | 74.0 | 2.4 | 53.1 | 6.3 |
| 1 1 −4 | 2.3925 | 37.56 | 2 | 48.8 | 1.0 | 5.6 | 0.1 |
| 1 2 1 | 2.3328 | 38.56 | 2 | 20.4 | 0.2 | 56.2 | 6.6 |
| −3 3 2 | 2.3319 | 38.58 | 2 | 193.8 | 15.3 | 112.2 | 26.2 |
| 0 3 −3 | 2.3298 | 38.61 | 2 | 144.3 | 8.4 | 88.3 | 16.2 |
| 2 1 −4 | 2.2728 | 39.62 | 2 | 83.7 | 2.7 | 31.1 | 1.9 |
| 3 0 0 | 2.2622 | 39.82 | 2 | 198.9 | 15.0 | 127.1 | 31.7 |
| 3 −3 1 | 2.2600 | 39.86 | 2 | 44.0 | 0.7 | 72.9 | 10.4 |
| 0 3 1 | 2.2340 | 40.34 | 2 | 165.6 | 10.1 | 62.2 | 7.4 |
| 1 −4 1 | 2.2301 | 40.41 | 2 | 71.4 | 1.9 | 51.3 | 5.0 |
| 1 2 −4 | 2.2148 | 40.71 | 2 | 63.3 | 1.4 | 40.5 | 3.1 |
| 1 −4 0 | 2.1660 | 41.66 | 2 | 66.8 | 1.5 | 47.4 | 4.1 |
| 1 −4 2 | 2.1462 | 42.07 | 2 | 100.3 | 3.4 | 63.4 | 7.2 |
| −1 1 4 | 2.1361 | 42.28 | 2 | 98.2 | 3.2 | 30.8 | 1.7 |
| 3 0 −4 | 2.1336 | 42.33 | 2 | 115.9 | 4.4 | 33.6 | 2.0 |
| 0 0 4 | 2.1082 | 42.86 | 2 | 89.2 | 2.6 | 145.1 | 36.3 |
| −4 1 2 | 2.1045 | 42.94 | 2 | 118.1 | 4.5 | 63.6 | 6.9 |
| −3 3 3 | 2.0577 | 43.97 | 2 | 241.0 | 17.6 | 195.1 | 62.7 |
| −4 1 1 | 2.0422 | 44.32 | 2 | 60.6 | 1.1 | 68.5 | 7.6 |
| −4 1 3 | 2.0417 | 44.33 | 2 | 92.5 | 2.5 | 80.3 | 10.5 |
| −2 2 4 | 2.0013 | 45.28 | 2 | 32.0 | 0.3 | 27.1 | 1.2 |
| 0 3 −4 | 1.9979 | 45.36 | 2 | 172.7 | 8.4 | 89.0 | 12.4 |
| 3 −3 2 | 1.9765 | 45.88 | 2 | 126.6 | 4.4 | 83.1 | 10.6 |
| 3 0 1 | 1.9625 | 46.22 | 2 | 174.1 | 8.2 | 104.0 | 16.4 |
| 0 3 2 | 1.9079 | 47.62 | 2 | 64.3 | 1.0 | 9.1 | 0.1 |
| −4 4 1 | 1.8863 | 48.20 | 2 | 69.4 | 1.2 | 25.1 | 0.9 |
| 4 −1 0 | 1.8834 | 48.28 | 2 | 67.5 | 1.1 | 14.9 | 0.3 |
| −4 1 4 | 1.8826 | 48.31 | 2 | 101.8 | 2.5 | 88.3 | 10.9 |
| 4 −4 0 | 1.8537 | 49.11 | 2 | 50.2 | 0.6 | 31.1 | 1.3 |
| 1 2 −5 | 1.8498 | 49.22 | 2 | 84.1 | 1.7 | 71.2 | 6.9 |
| 3 0 −5 | 1.8379 | 49.56 | 2 | 77.6 | 1.4 | 28.7 | 1.1 |
| −4 4 2 | 1.8282 | 49.84 | 2 | 40.9 | 0.4 | 31.2 | 1.3 |
| 2 −5 1 | 1.8183 | 50.13 | 2 | 122.3 | 3.4 | 71.6 | 6.8 |
| 2 −5 0 | 1.8003 | 50.66 | 2 | 62.2 | 0.9 | 53.6 | 3.7 |
| −3 3 4 | 1.7772 | 51.37 | 2 | 183.5 | 7.2 | 60.8 | 4.7 |
| −1 4 2 | 1.7631 | 51.81 | 2 | 77.3 | 1.2 | 40.5 | 2.0 |
| 4 −4 1 | 1.7431 | 52.45 | 2 | 75.7 | 1.2 | 66.1 | 5.3 |
| −1 1 5 | 1.7157 | 53.35 | 2 | 25.1 | 0.1 | 57.7 | 4.0 |
| −2 5 1 | 1.7081 | 53.61 | 2 | 103.9 | 2.1 | 85.1 | 8.5 |
| 3 −3 3 | 1.7042 | 53.75 | 2 | 90.1 | 1.6 | 25.2 | 0.7 |
| −5 2 3 | 1.7031 | 53.78 | 2 | 33.9 | 0.2 | 31.2 | 1.1 |
| 0 3 −5 | 1.7027 | 53.79 | 2 | 213.6 | 8.8 | 176.6 | 36.6 |
| 0 0 5 | 1.6866 | 54.35 | 2 | 96.4 | 1.7 | 19.8 | 0.5 |
| 3 0 2 | 1.6855 | 54.39 | 2 | 228.7 | 9.8 | 158.1 | 28.8 |
| 4 −1 1 | 1.6851 | 54.40 | 2 | 77.4 | 1.1 | 80.3 | 7.4 |
| −4 1 5 | 1.6843 | 54.43 | 2 | 90.5 | 1.5 | 38.9 | 1.7 |
| −5 2 1 | 1.6745 | 54.78 | 2 | 79.0 | 1.2 | 43.6 | 2.2 |
| −2 2 5 | 1.6570 | 55.41 | 2 | 86.2 | 1.3 | 51.5 | 3.0 |
| 1 2 3 | 1.6383 | 56.09 | 2 | 52.0 | 0.5 | 79.3 | 6.9 |
| 0 3 3 | 1.6283 | 56.47 | 2 | 156.8 | 4.2 | 55.1 | 3.3 |
| 4 −4 2 | 1.5905 | 57.94 | 2 | 88.2 | 1.3 | 25.5 | 0.7 |
| 1 −1 5 | 1.5816 | 58.29 | 2 | 70.6 | 0.8 | 58.5 | 3.5 |
| 3 0 −6 | 1.5800 | 58.36 | 2 | 174.7 | 4.9 | 85.4 | 7.5 |
| 2 1 3 | 1.5726 | 58.66 | 2 | 120.6 | 2.3 | 71.1 | 5.2 |
| 3 3 −3 | 1.5524 | 59.50 | 2 | 255.0 | 9.9 | 223.3 | 50.0 |
| −1 4 3 | 1.5464 | 59.75 | 2 | 38.8 | 0.2 | 50.9 | 2.6 |
| −4 4 4 | 1.5432 | 59.89 | 2 | 36.5 | 0.2 | 43.5 | 1.9 |
| 2 4 −3 | 1.5363 | 60.18 | 2 | 137.1 | 2.8 | 155.1 | 23.7 |
| −3 3 5 | 1.5337 | 60.30 | 2 | 133.4 | 2.6 | 107.0 | 11.2 |
| 3 3 −2 | 1.5304 | 60.44 | 2 | 155.2 | 3.6 | 108.9 | 11.6 |
| 2 4 −2 | 1.5255 | 60.65 | 2 | 94.1 | 1.3 | 120.0 | 14.0 |
| 3 3 −4 | 1.5231 | 60.76 | 2 | 79.5 | 0.9 | 38.9 | 1.5 |
| 1 −4 5 | 1.5180 | 60.99 | 2 | 142.3 | 2.9 | 96.2 | 8.9 |
| −5 5 1 | 1.5097 | 61.36 | 2 | 24.6 | 0.1 | 37.8 | 1.4 |
| 3 −6 1 | 1.5072 | 61.47 | 2 | 193.5 | 5.3 | 168.2 | 27.0 |
| 3 −6 0 | 1.5071 | 61.48 | 2 | 193.4 | 5.3 | 167.1 | 26.6 |
| 4 −1 2 | 1.4898 | 62.27 | 2 | 140.0 | 2.7 | 160.0 | 24.0 |
| −5 5 2 | 1.4893 | 62.29 | 2 | 87.1 | 1.0 | 47.8 | 2.1 |
| −4 1 6 | 1.4890 | 62.30 | 2 | 65.9 | 0.6 | 122.5 | 14.0 |
| 2 −5 4 | 1.4858 | 62.45 | 2 | 149.0 | 3.0 | 122.3 | 13.9 |
| 5 −5 0 | 1.4830 | 62.59 | 2 | 61.6 | 0.5 | 34.6 | 1.1 |
| 3 −3 4 | 1.4732 | 63.05 | 2 | 143.0 | 2.7 | 74.0 | 5.0 |
| 3 3 −1 | 1.4631 | 63.54 | 2 | 101.6 | 1.4 | 45.6 | 1.9 |
| −3 6 1 | 1.4610 | 63.64 | 2 | 114.4 | 1.7 | 78.4 | 5.6 |
| 1 5 −2 | 1.4606 | 63.66 | 2 | 36.6 | 0.2 | 65.6 | 3.9 |
| 3 3 −5 | 1.4505 | 64.15 | 2 | 113.9 | 1.7 | 33.0 | 1.0 |
| −6 3 2 | 1.4376 | 64.80 | 2 | 225.1 | 6.4 | 197.7 | 34.5 |
| 2 −2 5 | 1.4368 | 64.84 | 2 | 102.6 | 1.3 | 51.5 | 2.3 |
| −6 3 3 | 1.4344 | 64.96 | 2 | 174.4 | 3.8 | 156.5 | 21.6 |
| −1 1 6 | 1.4309 | 65.14 | 2 | 106.7 | 1.4 | 83.6 | 6.1 |
| 4 2 −5 | 1.4272 | 65.33 | 2 | 23.9 | 0.1 | 35.6 | 1.1 |
| −5 5 3 | 1.4269 | 65.35 | 2 | 25.8 | 0.1 | 41.6 | 1.5 |
| −2 5 3 | 1.4206 | 65.67 | 2 | 84.3 | 0.9 | 95.9 | 8.0 |
| 2 4 −5 | 1.4199 | 65.71 | 2 | 16.4 | 0.0 | 56.9 | 2.8 |
| 1 5 −4 | 1.4187 | 65.77 | 2 | 56.4 | 0.4 | 72.4 | 4.5 |
| 0 0 6 | 1.4055 | 66.47 | 2 | 111.7 | 1.5 | 68.5 | 4.0 |
| −2 2 6 | 1.4046 | 66.52 | 2 | 14.1 | 0.0 | 43.1 | 1.6 |
| 0 3 4 | 1.4033 | 66.58 | 2 | 196.3 | 4.6 | 186.4 | 29.5 |
| −6 3 1 | 1.4004 | 66.74 | 2 | 87.9 | 0.9 | 44.7 | 1.7 |
| −6 3 4 | 1.3918 | 67.21 | 2 | 98.9 | 1.1 | 38.3 | 1.2 |
| −4 4 5 | 1.3835 | 67.66 | 2 | 89.0 | 0.9 | 69.3 | 4.0 |
| −3 6 2 | 1.3804 | 67.84 | 2 | 127.6 | 1.9 | 14.0 | 0.2 |
| 2 1 −7 | 1.3800 | 67.86 | 2 | 96.4 | 1.1 | 47.6 | 1.9 |
| 2 4 0 | 1.3787 | 67.93 | 2 | 42.8 | 0.2 | 84.3 | 5.9 |
| 3 0 −7 | 1.3695 | 68.45 | 2 | 135.9 | 2.1 | 150.9 | 18.6 |
| 3 3 0 | 1.3666 | 68.62 | 2 | 143.6 | 2.3 | 51.2 | 2.1 |
| −1 4 4 | 1.3574 | 69.15 | 2 | 80.4 | 0.7 | 52.9 | 2.3 |
| 0 6 −3 | 1.3481 | 69.69 | 2 | 30.0 | 0.1 | 60.8 | 3.0 |
| 1 5 −5 | 1.3446 | 69.90 | 2 | 57.0 | 0.4 | 37.5 | 1.1 |
| 1 5 0 | 1.3445 | 69.91 | 2 | 52.6 | 0.3 | 68.6 | 3.7 |

### Limits

Texture, absorption, anomalous scattering and diffuse scattering are left out. Each ordering is periodic, so lines that come only from its order would be weaker, broader or absent in a disordered sample. Neutrons are strongly absorbed by natural B, and that absorption is left out. No separate long-range electric term is added to the phonons, so the splitting of longitudinal from transverse optical modes is missing at Γ and rough near it.

## Local structure and the atoms' vibrations of polymorph F3

The phonons here are calculated in the learned interatomic potential that was used for the structure search.

Total scattering and X-ray absorption fine structure see distances between atoms, blurred by vibration. Neighbours tend to move together, so the blur is less than their separate motions would give. For two atoms joined by the unit vector d, the mean square relative displacement is σ² = d·U₁·d + d·U₂·d − 2⟨(d·u₁)(d·u₂)⟩, where U is an atom's own mean square displacement and the last term is summed over all the phonons with their phases.

Polymorph F3 is an ensemble of orderings. This covers ordering F3-1 (P-1, 21 atoms) and ordering F3-7 (P1, 63 atoms), which stand for 82% and 18% of its weight at 300 K, each for itself and for any uncalculated orderings that are assigned to it.

### Ordering F3-1

The phonons are the learned potential's, from a supercell of 3423 atoms and a mesh of 18×8×6 wave vectors. Distances are those of its static structure, with no thermal expansion.

#### Near contacts

Each row is a set of contacts that symmetry makes equal, in the first shell of its two elements. Two elements are listed if their shortest distance is within 1.25 times the larger of their nearest-neighbour distances. A shell ends at the widest gap in their distances that begins within 1.35 times the shortest. σ² is in Å². The last column is the share of the two atoms' separate motion at 300 K that their moving together removes.

| Pair | Length (Å) | In the primitive cell | σ² at 20 K | σ² at 100 K | σ² at 200 K | σ² at 300 K | σ² at 450 K | σ² at 600 K | Correlation |
| --- | --- | --- | --- | --- | --- | --- | --- | --- | --- |
| B–O | 1.330 | 2 | 0.0019 | 0.0019 | 0.0019 | 0.0019 | 0.0020 | 0.0021 | 77% |
| B–O | 1.360 | 2 | 0.0021 | 0.0021 | 0.0021 | 0.0021 | 0.0022 | 0.0024 | 72% |
| B–O | 1.375 | 2 | 0.0021 | 0.0021 | 0.0021 | 0.0021 | 0.0023 | 0.0024 | 74% |
| B–O | 1.379 | 2 | 0.0021 | 0.0021 | 0.0022 | 0.0022 | 0.0023 | 0.0025 | 75% |
| B–O | 1.399 | 2 | 0.0023 | 0.0023 | 0.0023 | 0.0024 | 0.0025 | 0.0027 | 73% |
| B–O | 1.417 | 2 | 0.0024 | 0.0024 | 0.0025 | 0.0025 | 0.0027 | 0.0030 | 76% |
| Mg–O | 1.977 | 2 | 0.0032 | 0.0033 | 0.0035 | 0.0039 | 0.0049 | 0.0061 | 51% |
| Mg–O | 2.017 | 2 | 0.0038 | 0.0039 | 0.0043 | 0.0052 | 0.0068 | 0.0085 | 61% |
| Mg–O | 2.042 | 2 | 0.0041 | 0.0041 | 0.0047 | 0.0057 | 0.0076 | 0.0096 | 55% |
| Mg–O | 2.054 | 2 | 0.0039 | 0.0040 | 0.0045 | 0.0055 | 0.0072 | 0.0091 | 51% |
| Mg–O | 2.083 | 2 | 0.0042 | 0.0043 | 0.0049 | 0.0060 | 0.0079 | 0.0101 | 42% |
| Mg–O | 2.111 | 2 | 0.0047 | 0.0049 | 0.0059 | 0.0074 | 0.0101 | 0.0129 | 47% |
| Mg–O | 2.140 | 2 | 0.0044 | 0.0046 | 0.0054 | 0.0067 | 0.0090 | 0.0114 | 34% |
| Mg–O | 2.184 | 2 | 0.0054 | 0.0057 | 0.0074 | 0.0096 | 0.0133 | 0.0172 | 29% |
| Mg–O | 2.240 | 2 | 0.0058 | 0.0063 | 0.0085 | 0.0113 | 0.0158 | 0.0206 | 16% |
| Ga–O | 1.867 | 2 | 0.0022 | 0.0023 | 0.0024 | 0.0027 | 0.0033 | 0.0041 | 76% |
| Ga–O | 1.869 | 2 | 0.0022 | 0.0023 | 0.0024 | 0.0027 | 0.0033 | 0.0040 | 70% |
| Ga–O | 1.912 | 2 | 0.0024 | 0.0025 | 0.0028 | 0.0033 | 0.0042 | 0.0052 | 63% |
| Ga–O | 1.930 | 2 | 0.0025 | 0.0025 | 0.0028 | 0.0033 | 0.0042 | 0.0052 | 60% |
| Ga–O | 2.026 | 2 | 0.0031 | 0.0033 | 0.0040 | 0.0050 | 0.0068 | 0.0087 | 41% |

Where a shell is narrow, a measurement sees its thermal σ² and the static variance of its lengths added together. By kind, and split at any gap of over 0.2 Å, these are:

| Pair | Contacts in the primitive cell | Mean length (Å) | Static variance (Å²) | Thermal σ² at 20 K (Å²) | At 300 K | Range of lengths (Å) | Range of σ² at 300 K |
| --- | --- | --- | --- | --- | --- | --- | --- |
| B–O | 12 | 1.377 | 0.0008 | 0.0022 | 0.0022 | 1.330 to 1.417 | 0.0019 to 0.0025 |
| Mg–O | 18 | 2.094 | 0.0062 | 0.0044 | 0.0068 | 1.977 to 2.240 | 0.0039 to 0.0113 |
| Ga–O | 10 | 1.921 | 0.0034 | 0.0025 | 0.0034 | 1.867 to 2.026 | 0.0027 to 0.0050 |

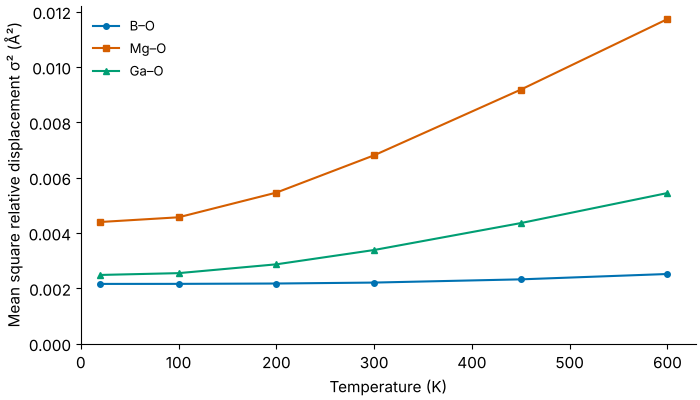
The mean σ² of each kind of near contact in ordering F3-1. A stiff bond has a small value that rises slowly.

#### Pair distribution

Every pair within 13.5 Å adds a Gaussian of variance σ² at its distance. With ρᵢⱼ(r) the pairs of two elements per Å and per atom, each counted from both of its atoms, ρ the atoms per Å³ and w an element's weight, G(r) = Σ wᵢ·wⱼ·ρᵢⱼ(r)/(⟨w⟩²·r) − 4πr·ρ. Here ρ = 1/9.594. For X-rays w is taken as the atomic number, and for neutrons it is the natural element's scattering length in pymatgen's table. At 300 K, in 1/Å²:

| r (Å) | X-rays | neutrons |
| --- | --- | --- |
| 1.20 | −1.56 | −1.55 |
| 1.30 | −0.75 | 0.56 |
| 1.40 | 0.23 | 3.08 |
| 1.50 | −1.79 | −1.55 |
| 1.60 | −2.10 | −2.09 |
| 1.70 | −2.20 | −2.21 |
| 1.80 | −0.29 | −1.25 |
| 1.90 | 4.56 | 1.53 |
| 2.00 | 2.32 | 1.13 |
| 2.10 | 0.54 | 0.21 |
| 2.20 | −1.42 | −1.42 |
| 2.30 | −1.73 | −1.23 |
| 2.40 | −1.04 | 0.26 |
| 2.50 | −2.69 | −2.11 |
| 2.60 | −2.97 | −2.77 |
| 2.70 | −1.65 | −1.32 |
| 2.80 | 1.18 | 0.60 |
| 2.90 | 4.11 | 2.01 |
| 3.00 | 2.80 | 2.73 |
| 3.10 | 3.92 | 3.21 |
| 3.20 | 2.21 | 1.54 |
| 3.30 | 0.79 | 0.56 |
| 3.40 | 0.19 | 0.32 |
| 3.50 | −1.30 | −0.62 |
| 3.60 | −0.79 | −0.22 |
| 3.70 | 0.48 | 0.88 |
| 3.80 | 0.40 | 0.03 |
| 3.90 | −0.22 | −0.47 |
| 4.00 | −0.84 | −0.58 |
| 4.10 | −1.00 | −0.58 |
| 4.20 | −0.73 | 0.01 |
| 4.30 | 0.39 | 0.90 |
| 4.40 | −0.43 | −0.23 |
| 4.50 | −0.69 | −0.78 |
| 4.60 | 0.03 | −0.46 |
| 4.70 | 0.32 | −0.58 |
| 4.80 | 1.09 | −0.25 |
| 4.90 | −0.66 | −0.97 |
| 5.00 | −1.87 | −1.15 |
| 5.10 | −1.74 | −0.49 |
| 5.20 | −0.78 | 0.25 |
| 5.30 | 1.71 | 1.55 |
| 5.40 | 1.75 | 1.69 |
| 5.50 | 0.97 | 0.84 |
| 5.60 | 0.73 | −0.02 |
| 5.70 | −0.56 | −1.30 |
| 5.80 | −2.17 | −2.04 |
| 5.90 | −2.40 | −1.45 |
| 6.00 | −1.69 | −0.66 |
| 6.10 | −1.77 | −0.58 |
| 6.20 | −0.28 | 0.10 |
| 6.30 | 1.90 | 1.06 |
| 6.40 | 1.95 | 1.72 |
| 6.50 | 1.43 | 2.23 |
| 6.60 | 0.82 | 1.87 |
| 6.70 | 0.25 | 0.82 |
| 6.80 | −0.46 | −0.17 |
| 6.90 | −0.92 | −0.59 |
| 7.00 | −0.28 | −0.27 |
| 7.10 | 0.96 | 0.24 |
| 7.20 | 1.18 | 0.43 |
| 7.30 | 0.13 | 0.09 |
| 7.40 | −0.77 | −0.56 |
| 7.50 | −1.00 | −1.08 |
| 7.60 | −1.08 | −1.13 |
| 7.70 | −2.18 | −1.40 |
| 7.80 | −1.80 | −1.24 |
| 7.90 | −0.23 | −0.82 |
| 8.00 | −0.04 | −0.67 |

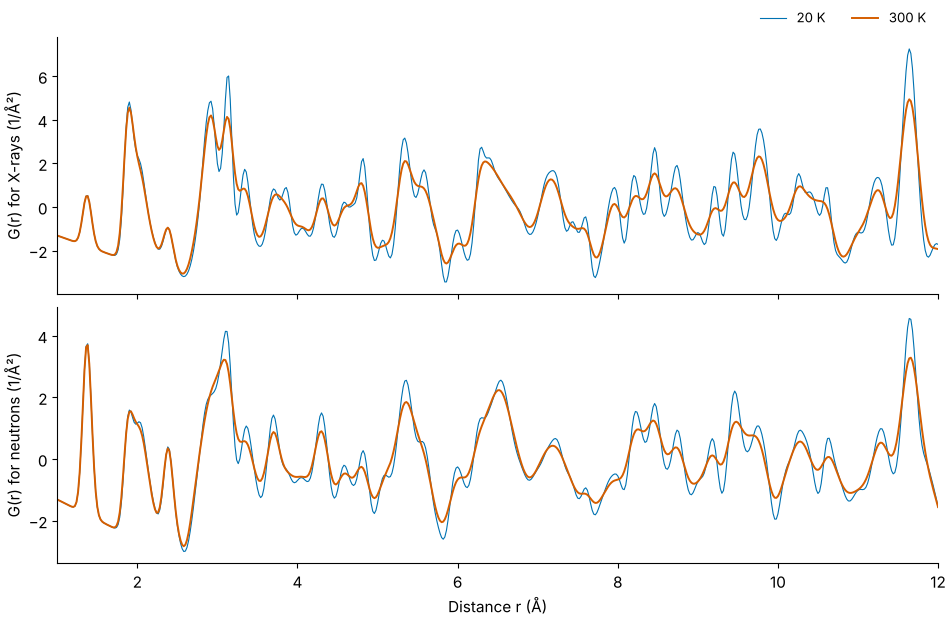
The reduced pair distribution function of ordering F3-1 at 20 and 300 K, weighted for X-rays and for neutrons. The peaks' widths come from harmonic vibration alone, with no instrument's blur.

#### Kinetic energies and isotopes

An atom's kinetic energy K is half of its share of every mode's energy, and its mean force constant is its mass times its mean square angular frequency. K exceeds the classical 3kT/2 by an amount that, when hot, goes as the force constant over the mass, so among one element's sites the stiffest draws the heavy isotopes most. Modes too soft to count elsewhere are given their classical energy here. For a nominal isotope one unit heavier than the element's mean mass m, whether or not it has one, ln β = (K/kT − 3/2)/(m + 1), to first order in the mass. For the first site below at 300 K that is (90.789/25.852 − 1.5)/(10.81 + 1) = 170.35×10⁻³. Between two phases at equilibrium the difference of their 1000 ln β is the vibrational part of the fractionation, per thousand. In the heaviest elements the nucleus's size matters more.

| Element | Atoms | Nearest neighbour (Å) | K at 20 K (meV) | K at 300 K | K at 600 K | Force constant (N/m) | 1000 ln β at 300 K | At 600 K |
| --- | --- | --- | --- | --- | --- | --- | --- | --- |
| B | 2 | 1.330 | 85.254 | 90.789 | 111.003 | 654 | 170.35 | 54.78 |
| B | 2 | 1.360 | 85.241 | 90.575 | 110.606 | 641 | 169.65 | 54.13 |
| O | 2 | 1.417 | 52.070 | 62.903 | 91.532 | 378 | 54.90 | 15.90 |
| O | 2 | 1.399 | 49.756 | 60.797 | 90.285 | 345 | 50.11 | 14.48 |
| O | 2 | 1.375 | 52.993 | 65.929 | 94.244 | 469 | 61.78 | 18.99 |
| O | 2 | 1.330 | 49.238 | 61.405 | 91.161 | 380 | 51.49 | 15.48 |
| O | 2 | 1.867 | 49.557 | 58.899 | 88.567 | 289 | 45.79 | 12.53 |
| O | 2 | 1.360 | 47.015 | 59.567 | 89.826 | 338 | 47.31 | 13.96 |
| Mg | 1 | 1.977 | 34.086 | 49.369 | 83.187 | 222 | 16.19 | 4.30 |
| Mg | 2 | 2.017 | 28.863 | 46.400 | 81.551 | 157 | 11.65 | 3.05 |
| Ga | 2 | 1.867 | 23.577 | 44.773 | 80.733 | 359 | 3.28 | 0.87 |

### Ordering F3-7

The phonons are the learned potential's, from a supercell of 3528 atoms and a mesh of 8×6×6 wave vectors. Distances are those of its static structure, with no thermal expansion.

#### Near contacts

Each row is a set of contacts that symmetry makes equal, in the first shell of its two elements. Two elements are listed if their shortest distance is within 1.25 times the larger of their nearest-neighbour distances. A shell ends at the widest gap in their distances that begins within 1.35 times the shortest. σ² is in Å². The last column is the share of the two atoms' separate motion at 300 K that their moving together removes.

| Pair | Length (Å) | In the primitive cell | σ² at 20 K | σ² at 100 K | σ² at 200 K | σ² at 300 K | σ² at 450 K | σ² at 600 K | Correlation |
| --- | --- | --- | --- | --- | --- | --- | --- | --- | --- |
| B–O | 1.319 | 1 | 0.0018 | 0.0018 | 0.0019 | 0.0019 | 0.0019 | 0.0020 | 77% |
| B–O | 1.326 | 1 | 0.0019 | 0.0019 | 0.0019 | 0.0019 | 0.0019 | 0.0021 | 77% |
| B–O | 1.329 | 1 | 0.0019 | 0.0019 | 0.0019 | 0.0019 | 0.0020 | 0.0021 | 76% |
| B–O | 1.331 | 1 | 0.0019 | 0.0019 | 0.0019 | 0.0019 | 0.0020 | 0.0021 | 76% |
| B–O | 1.351 | 1 | 0.0020 | 0.0020 | 0.0020 | 0.0021 | 0.0021 | 0.0023 | 71% |
| B–O | 1.356 | 1 | 0.0020 | 0.0020 | 0.0021 | 0.0021 | 0.0022 | 0.0023 | 71% |
| B–O | 1.357 | 1 | 0.0020 | 0.0020 | 0.0021 | 0.0021 | 0.0022 | 0.0023 | 71% |
| B–O | 1.358 | 1 | 0.0021 | 0.0021 | 0.0021 | 0.0021 | 0.0022 | 0.0024 | 74% |
| B–O | 1.362 | 1 | 0.0021 | 0.0021 | 0.0021 | 0.0021 | 0.0022 | 0.0024 | 75% |
| B–O | 1.363 | 1 | 0.0021 | 0.0021 | 0.0021 | 0.0021 | 0.0022 | 0.0024 | 74% |
| B–O | 1.366 | 1 | 0.0021 | 0.0021 | 0.0022 | 0.0022 | 0.0023 | 0.0025 | 69% |
| B–O | 1.371 | 1 | 0.0021 | 0.0021 | 0.0021 | 0.0021 | 0.0023 | 0.0024 | 75% |
| B–O | 1.373 | 1 | 0.0022 | 0.0022 | 0.0022 | 0.0022 | 0.0023 | 0.0025 | 68% |
| B–O | 1.374 | 1 | 0.0021 | 0.0021 | 0.0021 | 0.0022 | 0.0023 | 0.0024 | 73% |
| B–O | 1.378 | 1 | 0.0022 | 0.0022 | 0.0022 | 0.0022 | 0.0023 | 0.0025 | 72% |
| B–O | 1.379 | 1 | 0.0021 | 0.0021 | 0.0022 | 0.0022 | 0.0023 | 0.0025 | 73% |
| B–O | 1.379 | 1 | 0.0021 | 0.0021 | 0.0022 | 0.0022 | 0.0023 | 0.0025 | 74% |
| B–O | 1.379 | 1 | 0.0021 | 0.0021 | 0.0021 | 0.0022 | 0.0023 | 0.0025 | 72% |
| B–O | 1.380 | 1 | 0.0021 | 0.0021 | 0.0022 | 0.0022 | 0.0023 | 0.0025 | 72% |
| B–O | 1.381 | 1 | 0.0022 | 0.0022 | 0.0022 | 0.0022 | 0.0024 | 0.0026 | 68% |
| B–O | 1.382 | 1 | 0.0022 | 0.0022 | 0.0022 | 0.0022 | 0.0024 | 0.0026 | 72% |
| B–O | 1.382 | 1 | 0.0021 | 0.0021 | 0.0022 | 0.0022 | 0.0023 | 0.0025 | 72% |
| B–O | 1.383 | 1 | 0.0022 | 0.0022 | 0.0022 | 0.0022 | 0.0023 | 0.0025 | 71% |
| B–O | 1.383 | 1 | 0.0022 | 0.0022 | 0.0022 | 0.0022 | 0.0024 | 0.0025 | 74% |
| B–O | 1.384 | 1 | 0.0022 | 0.0022 | 0.0022 | 0.0022 | 0.0024 | 0.0026 | 75% |
| B–O | 1.388 | 1 | 0.0022 | 0.0022 | 0.0022 | 0.0023 | 0.0024 | 0.0026 | 72% |
| B–O | 1.389 | 1 | 0.0023 | 0.0023 | 0.0023 | 0.0023 | 0.0025 | 0.0027 | 77% |
| B–O | 1.397 | 1 | 0.0023 | 0.0023 | 0.0024 | 0.0024 | 0.0026 | 0.0028 | 74% |
| B–O | 1.397 | 1 | 0.0023 | 0.0023 | 0.0023 | 0.0023 | 0.0025 | 0.0027 | 71% |
| B–O | 1.399 | 1 | 0.0023 | 0.0023 | 0.0023 | 0.0023 | 0.0025 | 0.0027 | 71% |
| B–O | 1.403 | 1 | 0.0023 | 0.0023 | 0.0024 | 0.0024 | 0.0026 | 0.0028 | 70% |
| B–O | 1.407 | 1 | 0.0024 | 0.0024 | 0.0024 | 0.0024 | 0.0026 | 0.0028 | 70% |
| B–O | 1.417 | 1 | 0.0025 | 0.0025 | 0.0025 | 0.0025 | 0.0027 | 0.0030 | 75% |
| B–O | 1.419 | 1 | 0.0024 | 0.0024 | 0.0025 | 0.0025 | 0.0027 | 0.0030 | 74% |
| B–O | 1.424 | 1 | 0.0025 | 0.0025 | 0.0025 | 0.0026 | 0.0028 | 0.0031 | 73% |
| B–O | 1.425 | 1 | 0.0025 | 0.0025 | 0.0025 | 0.0026 | 0.0028 | 0.0031 | 73% |
| Mg–O | 1.939 | 1 | 0.0030 | 0.0030 | 0.0032 | 0.0036 | 0.0044 | 0.0053 | 55% |
| Mg–O | 1.953 | 1 | 0.0032 | 0.0032 | 0.0034 | 0.0038 | 0.0047 | 0.0058 | 59% |
| Mg–O | 1.973 | 1 | 0.0032 | 0.0033 | 0.0035 | 0.0039 | 0.0049 | 0.0061 | 51% |
| Mg–O | 1.973 | 1 | 0.0032 | 0.0032 | 0.0035 | 0.0040 | 0.0049 | 0.0061 | 54% |
| Mg–O | 1.976 | 1 | 0.0032 | 0.0032 | 0.0035 | 0.0039 | 0.0049 | 0.0061 | 49% |
| Mg–O | 1.977 | 1 | 0.0033 | 0.0033 | 0.0035 | 0.0040 | 0.0050 | 0.0062 | 50% |
| Mg–O | 1.989 | 1 | 0.0036 | 0.0036 | 0.0040 | 0.0046 | 0.0060 | 0.0075 | 61% |
| Mg–O | 1.993 | 1 | 0.0034 | 0.0034 | 0.0037 | 0.0043 | 0.0054 | 0.0067 | 52% |
| Mg–O | 1.997 | 1 | 0.0037 | 0.0037 | 0.0041 | 0.0048 | 0.0062 | 0.0077 | 60% |
| Mg–O | 2.001 | 1 | 0.0037 | 0.0037 | 0.0041 | 0.0048 | 0.0062 | 0.0078 | 60% |
| Mg–O | 2.001 | 1 | 0.0035 | 0.0035 | 0.0038 | 0.0043 | 0.0055 | 0.0068 | 53% |
| Mg–O | 2.007 | 1 | 0.0037 | 0.0038 | 0.0042 | 0.0050 | 0.0066 | 0.0083 | 57% |
| Mg–O | 2.008 | 1 | 0.0034 | 0.0035 | 0.0038 | 0.0044 | 0.0056 | 0.0070 | 50% |
| Mg–O | 2.013 | 1 | 0.0038 | 0.0038 | 0.0042 | 0.0050 | 0.0065 | 0.0082 | 59% |
| Mg–O | 2.022 | 1 | 0.0035 | 0.0035 | 0.0039 | 0.0046 | 0.0059 | 0.0074 | 46% |
| Mg–O | 2.026 | 1 | 0.0040 | 0.0040 | 0.0046 | 0.0056 | 0.0074 | 0.0093 | 56% |
| Mg–O | 2.028 | 1 | 0.0036 | 0.0037 | 0.0041 | 0.0049 | 0.0064 | 0.0080 | 48% |
| Mg–O | 2.038 | 1 | 0.0040 | 0.0041 | 0.0046 | 0.0056 | 0.0074 | 0.0094 | 51% |
| Mg–O | 2.047 | 1 | 0.0037 | 0.0038 | 0.0043 | 0.0051 | 0.0067 | 0.0084 | 46% |
| Mg–O | 2.047 | 1 | 0.0042 | 0.0043 | 0.0049 | 0.0060 | 0.0079 | 0.0101 | 58% |
| Mg–O | 2.049 | 1 | 0.0041 | 0.0041 | 0.0046 | 0.0056 | 0.0073 | 0.0093 | 54% |
| Mg–O | 2.054 | 1 | 0.0043 | 0.0044 | 0.0051 | 0.0063 | 0.0084 | 0.0106 | 55% |
| Mg–O | 2.055 | 1 | 0.0042 | 0.0043 | 0.0050 | 0.0061 | 0.0081 | 0.0103 | 48% |
| Mg–O | 2.058 | 1 | 0.0038 | 0.0039 | 0.0045 | 0.0054 | 0.0071 | 0.0089 | 41% |
| Mg–O | 2.064 | 1 | 0.0039 | 0.0040 | 0.0045 | 0.0054 | 0.0071 | 0.0090 | 42% |
| Mg–O | 2.066 | 1 | 0.0039 | 0.0040 | 0.0046 | 0.0055 | 0.0073 | 0.0092 | 44% |
| Mg–O | 2.066 | 1 | 0.0041 | 0.0043 | 0.0050 | 0.0061 | 0.0081 | 0.0104 | 43% |
| Mg–O | 2.066 | 1 | 0.0040 | 0.0040 | 0.0046 | 0.0055 | 0.0073 | 0.0092 | 41% |
| Mg–O | 2.072 | 1 | 0.0042 | 0.0043 | 0.0051 | 0.0063 | 0.0085 | 0.0108 | 42% |
| Mg–O | 2.073 | 1 | 0.0039 | 0.0039 | 0.0045 | 0.0054 | 0.0070 | 0.0089 | 41% |
| Mg–O | 2.075 | 1 | 0.0040 | 0.0041 | 0.0047 | 0.0057 | 0.0076 | 0.0096 | 41% |
| Mg–O | 2.076 | 1 | 0.0039 | 0.0040 | 0.0045 | 0.0054 | 0.0071 | 0.0090 | 41% |
| Mg–O | 2.079 | 1 | 0.0040 | 0.0042 | 0.0048 | 0.0059 | 0.0078 | 0.0099 | 38% |
| Mg–O | 2.079 | 1 | 0.0039 | 0.0040 | 0.0046 | 0.0055 | 0.0073 | 0.0092 | 39% |
| Mg–O | 2.095 | 1 | 0.0040 | 0.0042 | 0.0048 | 0.0058 | 0.0077 | 0.0098 | 36% |
| Mg–O | 2.098 | 1 | 0.0041 | 0.0042 | 0.0048 | 0.0058 | 0.0077 | 0.0098 | 36% |
| Mg–O | 2.100 | 1 | 0.0041 | 0.0042 | 0.0049 | 0.0060 | 0.0080 | 0.0101 | 36% |
| Mg–O | 2.102 | 1 | 0.0046 | 0.0047 | 0.0057 | 0.0071 | 0.0096 | 0.0124 | 41% |
| Mg–O | 2.112 | 1 | 0.0048 | 0.0049 | 0.0058 | 0.0072 | 0.0098 | 0.0126 | 45% |
| Mg–O | 2.114 | 1 | 0.0049 | 0.0050 | 0.0060 | 0.0075 | 0.0102 | 0.0130 | 44% |
| Mg–O | 2.129 | 1 | 0.0048 | 0.0050 | 0.0061 | 0.0078 | 0.0106 | 0.0137 | 36% |
| Mg–O | 2.133 | 1 | 0.0050 | 0.0052 | 0.0063 | 0.0080 | 0.0109 | 0.0140 | 41% |
| Mg–O | 2.137 | 1 | 0.0048 | 0.0050 | 0.0062 | 0.0079 | 0.0107 | 0.0138 | 35% |
| Mg–O | 2.147 | 1 | 0.0050 | 0.0053 | 0.0067 | 0.0086 | 0.0119 | 0.0154 | 31% |
| Mg–O | 2.151 | 1 | 0.0052 | 0.0054 | 0.0067 | 0.0085 | 0.0117 | 0.0151 | 38% |
| Mg–O | 2.155 | 1 | 0.0050 | 0.0052 | 0.0065 | 0.0083 | 0.0113 | 0.0146 | 33% |
| Mg–O | 2.185 | 1 | 0.0050 | 0.0053 | 0.0066 | 0.0084 | 0.0116 | 0.0149 | 30% |
| Mg–O | 2.236 | 1 | 0.0055 | 0.0060 | 0.0079 | 0.0103 | 0.0145 | 0.0188 | 13% |
| Mg–O | 2.241 | 1 | 0.0059 | 0.0064 | 0.0085 | 0.0113 | 0.0159 | 0.0207 | 13% |
| Mg–O | 2.260 | 1 | 0.0059 | 0.0064 | 0.0085 | 0.0113 | 0.0159 | 0.0207 | 10% |
| Mg–O | 2.318 | 1 | 0.0058 | 0.0065 | 0.0088 | 0.0117 | 0.0165 | 0.0214 | 4% |
| Mg–O | 2.334 | 1 | 0.0064 | 0.0072 | 0.0101 | 0.0136 | 0.0193 | 0.0253 | 1% |
| Mg–O | 2.371 | 1 | 0.0069 | 0.0082 | 0.0120 | 0.0165 | 0.0236 | 0.0310 | −3% |
| Mg–O | 2.415 | 1 | 0.0074 | 0.0091 | 0.0137 | 0.0191 | 0.0276 | 0.0363 | −8% |
| Ga–O | 1.838 | 1 | 0.0021 | 0.0021 | 0.0023 | 0.0025 | 0.0031 | 0.0037 | 79% |
| Ga–O | 1.862 | 1 | 0.0022 | 0.0022 | 0.0023 | 0.0026 | 0.0031 | 0.0038 | 61% |
| Ga–O | 1.869 | 1 | 0.0022 | 0.0022 | 0.0024 | 0.0027 | 0.0033 | 0.0040 | 60% |
| Ga–O | 1.879 | 1 | 0.0023 | 0.0023 | 0.0025 | 0.0028 | 0.0035 | 0.0043 | 65% |
| Ga–O | 1.879 | 1 | 0.0023 | 0.0023 | 0.0024 | 0.0028 | 0.0034 | 0.0042 | 66% |
| Ga–O | 1.880 | 1 | 0.0023 | 0.0023 | 0.0025 | 0.0028 | 0.0034 | 0.0042 | 65% |
| Ga–O | 1.893 | 1 | 0.0024 | 0.0025 | 0.0027 | 0.0032 | 0.0040 | 0.0050 | 73% |
| Ga–O | 1.896 | 1 | 0.0024 | 0.0024 | 0.0026 | 0.0030 | 0.0037 | 0.0046 | 62% |
| Ga–O | 1.914 | 1 | 0.0026 | 0.0026 | 0.0029 | 0.0035 | 0.0044 | 0.0056 | 70% |
| Ga–O | 1.925 | 1 | 0.0026 | 0.0027 | 0.0030 | 0.0036 | 0.0046 | 0.0058 | 69% |
| Ga–O | 1.926 | 1 | 0.0025 | 0.0026 | 0.0028 | 0.0033 | 0.0042 | 0.0053 | 57% |
| Ga–O | 1.927 | 1 | 0.0026 | 0.0027 | 0.0030 | 0.0035 | 0.0045 | 0.0056 | 65% |
| Ga–O | 1.929 | 1 | 0.0025 | 0.0025 | 0.0028 | 0.0032 | 0.0041 | 0.0051 | 57% |
| Ga–O | 1.931 | 1 | 0.0025 | 0.0026 | 0.0029 | 0.0034 | 0.0043 | 0.0054 | 54% |
| Ga–O | 1.937 | 1 | 0.0025 | 0.0026 | 0.0029 | 0.0034 | 0.0043 | 0.0054 | 56% |
| Ga–O | 1.951 | 1 | 0.0026 | 0.0026 | 0.0030 | 0.0035 | 0.0045 | 0.0057 | 54% |
| Ga–O | 1.956 | 1 | 0.0028 | 0.0030 | 0.0035 | 0.0043 | 0.0058 | 0.0073 | 64% |
| Ga–O | 1.974 | 1 | 0.0030 | 0.0032 | 0.0038 | 0.0048 | 0.0064 | 0.0082 | 49% |
| Ga–O | 1.980 | 1 | 0.0027 | 0.0028 | 0.0032 | 0.0038 | 0.0050 | 0.0063 | 47% |
| Ga–O | 1.988 | 1 | 0.0028 | 0.0029 | 0.0035 | 0.0043 | 0.0057 | 0.0072 | 51% |
| Ga–O | 1.990 | 1 | 0.0032 | 0.0033 | 0.0041 | 0.0051 | 0.0070 | 0.0089 | 43% |
| Ga–O | 1.991 | 1 | 0.0030 | 0.0031 | 0.0037 | 0.0046 | 0.0062 | 0.0078 | 48% |
| Ga–O | 1.993 | 1 | 0.0030 | 0.0031 | 0.0038 | 0.0047 | 0.0064 | 0.0081 | 47% |
| Ga–O | 2.016 | 1 | 0.0034 | 0.0035 | 0.0043 | 0.0054 | 0.0074 | 0.0094 | 54% |
| Ga–O | 2.016 | 1 | 0.0029 | 0.0030 | 0.0037 | 0.0045 | 0.0061 | 0.0078 | 41% |
| Ga–O | 2.020 | 1 | 0.0030 | 0.0031 | 0.0037 | 0.0046 | 0.0062 | 0.0079 | 41% |
| Ga–O | 2.021 | 1 | 0.0031 | 0.0033 | 0.0039 | 0.0049 | 0.0067 | 0.0085 | 37% |
| Ga–O | 2.038 | 1 | 0.0034 | 0.0037 | 0.0046 | 0.0058 | 0.0080 | 0.0103 | 42% |
| Ga–O | 2.046 | 1 | 0.0032 | 0.0034 | 0.0042 | 0.0053 | 0.0071 | 0.0092 | 40% |
| Ga–O | 2.052 | 1 | 0.0032 | 0.0034 | 0.0042 | 0.0053 | 0.0072 | 0.0093 | 34% |
| Ga–O | 2.131 | 1 | 0.0044 | 0.0049 | 0.0066 | 0.0089 | 0.0125 | 0.0163 | 30% |
| Ga–O | 2.252 | 1 | 0.0055 | 0.0071 | 0.0111 | 0.0156 | 0.0226 | 0.0298 | −2% |
| Ga–O | 2.279 | 1 | 0.0056 | 0.0073 | 0.0114 | 0.0160 | 0.0232 | 0.0305 | −15% |
| Ga–O | 2.280 | 1 | 0.0051 | 0.0064 | 0.0098 | 0.0136 | 0.0197 | 0.0259 | 1% |
| Ga–O | 2.384 | 1 | 0.0055 | 0.0073 | 0.0114 | 0.0160 | 0.0232 | 0.0306 | −8% |
| Ga–O | 2.447 | 1 | 0.0056 | 0.0073 | 0.0114 | 0.0161 | 0.0234 | 0.0308 | −6% |

Where a shell is narrow, a measurement sees its thermal σ² and the static variance of its lengths added together. By kind, and split at any gap of over 0.2 Å, these are:

| Pair | Contacts in the primitive cell | Mean length (Å) | Static variance (Å²) | Thermal σ² at 20 K (Å²) | At 300 K | Range of lengths (Å) | Range of σ² at 300 K |
| --- | --- | --- | --- | --- | --- | --- | --- |
| B–O | 36 | 1.378 | 0.0007 | 0.0022 | 0.0022 | 1.319 to 1.425 | 0.0019 to 0.0026 |
| Mg–O | 54 | 2.088 | 0.0108 | 0.0043 | 0.0067 | 1.939 to 2.415 | 0.0036 to 0.0191 |
| Ga–O | 36 | 2.008 | 0.0211 | 0.0031 | 0.0056 | 1.838 to 2.447 | 0.0025 to 0.0161 |

#### Pair distribution

Every pair within 13.5 Å adds a Gaussian of variance σ² at its distance. With ρᵢⱼ(r) the pairs of two elements per Å and per atom, each counted from both of its atoms, ρ the atoms per Å³ and w an element's weight, G(r) = Σ wᵢ·wⱼ·ρᵢⱼ(r)/(⟨w⟩²·r) − 4πr·ρ. Here ρ = 1/9.297. For X-rays w is taken as the atomic number, and for neutrons it is the natural element's scattering length in pymatgen's table. At 300 K, in 1/Å²:

| r (Å) | X-rays | neutrons |
| --- | --- | --- |
| 1.20 | −1.61 | −1.60 |
| 1.30 | −0.86 | 0.39 |
| 1.40 | 0.23 | 3.16 |
| 1.50 | −1.86 | −1.62 |
| 1.60 | −2.16 | −2.16 |
| 1.70 | −2.28 | −2.29 |
| 1.80 | −1.14 | −1.73 |
| 1.90 | 3.31 | 0.93 |
| 2.00 | 4.07 | 2.14 |
| 2.10 | 1.06 | 0.37 |
| 2.20 | −1.40 | −1.65 |
| 2.30 | −1.51 | −1.29 |
| 2.40 | −0.68 | 0.44 |
| 2.50 | −2.61 | −2.18 |
| 2.60 | −2.80 | −2.41 |
| 2.70 | −1.78 | −1.06 |
| 2.80 | 0.73 | 0.77 |
| 2.90 | 3.60 | 2.47 |
| 3.00 | 3.72 | 3.38 |
| 3.10 | 3.06 | 2.92 |
| 3.20 | 1.40 | 1.43 |
| 3.30 | 1.00 | 0.66 |
| 3.40 | 0.30 | 0.10 |
| 3.50 | 0.02 | −0.17 |
| 3.60 | 0.58 | 0.32 |
| 3.70 | 0.74 | 0.69 |
| 3.80 | −0.88 | −0.70 |
| 3.90 | −2.00 | −1.37 |
| 4.00 | −1.75 | −1.04 |
| 4.10 | −1.41 | −0.69 |
| 4.20 | −1.06 | −0.09 |
| 4.30 | −0.99 | −0.18 |
| 4.40 | −1.01 | −0.78 |
| 4.50 | −0.03 | −0.32 |
| 4.60 | −0.02 | −0.65 |
| 4.70 | 0.28 | −0.85 |
| 4.80 | 0.63 | −0.37 |
| 4.90 | −0.27 | −0.28 |
| 5.00 | −0.65 | 0.01 |
| 5.10 | 0.56 | 0.90 |
| 5.20 | 1.06 | 1.17 |
| 5.30 | 0.21 | 0.46 |
| 5.40 | 0.65 | 0.42 |
| 5.50 | 1.19 | 0.29 |
| 5.60 | 0.00 | −0.49 |
| 5.70 | −0.15 | −0.54 |
| 5.80 | −0.80 | −0.57 |
| 5.90 | −1.80 | −1.04 |
| 6.00 | −1.47 | −0.98 |
| 6.10 | −0.04 | −0.06 |
| 6.20 | 1.39 | 1.01 |
| 6.30 | 1.52 | 1.66 |
| 6.40 | 1.66 | 2.27 |
| 6.50 | 1.14 | 1.73 |
| 6.60 | −0.09 | 0.45 |
| 6.70 | −0.47 | 0.12 |
| 6.80 | −0.41 | 0.05 |
| 6.90 | −0.91 | −0.52 |
| 7.00 | −1.23 | −1.07 |
| 7.10 | −1.24 | −1.38 |
| 7.20 | −1.20 | −1.36 |
| 7.30 | −0.77 | −1.00 |
| 7.40 | −0.59 | −0.80 |
| 7.50 | −0.97 | −0.69 |
| 7.60 | −0.64 | −0.13 |
| 7.70 | 0.31 | 0.45 |
| 7.80 | 1.08 | 0.83 |
| 7.90 | 0.19 | 0.19 |
| 8.00 | −0.31 | −0.24 |

#### Kinetic energies and isotopes

An atom's kinetic energy K is half of its share of every mode's energy, and its mean force constant is its mass times its mean square angular frequency. K exceeds the classical 3kT/2 by an amount that, when hot, goes as the force constant over the mass, so among one element's sites the stiffest draws the heavy isotopes most. Modes too soft to count elsewhere are given their classical energy here. For a nominal isotope one unit heavier than the element's mean mass m, whether or not it has one, ln β = (K/kT − 3/2)/(m + 1), to first order in the mass. For the first site below at 300 K that is (89.801/25.852 − 1.5)/(10.81 + 1) = 167.12×10⁻³. Between two phases at equilibrium the difference of their 1000 ln β is the vibrational part of the fractionation, per thousand. In the heaviest elements the nucleus's size matters more.

| Element | Atoms | Nearest neighbour (Å) | K at 20 K (meV) | K at 300 K | K at 600 K | Force constant (N/m) | 1000 ln β at 300 K | At 600 K |
| --- | --- | --- | --- | --- | --- | --- | --- | --- |
| B | 1 | 1.358 | 84.409 | 89.801 | 110.049 | 630 | 167.12 | 53.21 |
| B | 1 | 1.356 | 85.322 | 90.589 | 110.635 | 642 | 169.70 | 54.17 |
| B | 1 | 1.366 | 85.087 | 90.324 | 110.371 | 636 | 168.83 | 53.74 |
| B | 1 | 1.329 | 84.589 | 90.101 | 110.429 | 641 | 168.10 | 53.84 |
| B | 1 | 1.326 | 85.113 | 90.621 | 110.870 | 651 | 169.80 | 54.56 |
| B | 1 | 1.357 | 85.437 | 90.727 | 110.748 | 645 | 170.15 | 54.36 |
| B | 1 | 1.371 | 85.548 | 90.763 | 110.716 | 643 | 170.27 | 54.31 |
| B | 1 | 1.331 | 85.112 | 90.623 | 110.823 | 649 | 169.81 | 54.48 |
| B | 1 | 1.363 | 85.233 | 90.598 | 110.657 | 643 | 169.73 | 54.21 |
| B | 1 | 1.362 | 84.974 | 90.248 | 110.363 | 636 | 168.58 | 53.73 |
| B | 1 | 1.351 | 84.818 | 90.141 | 110.309 | 636 | 168.23 | 53.64 |
| B | 1 | 1.319 | 85.343 | 90.872 | 111.121 | 658 | 170.62 | 54.97 |
| O | 1 | 1.419 | 50.814 | 61.685 | 90.738 | 356 | 52.13 | 15.00 |
| O | 1 | 1.397 | 50.829 | 61.520 | 90.732 | 358 | 51.75 | 14.99 |
| O | 1 | 1.379 | 52.367 | 65.353 | 93.868 | 458 | 60.47 | 18.56 |
| O | 1 | 1.358 | 50.260 | 61.423 | 90.862 | 365 | 51.53 | 15.14 |
| O | 1 | 1.388 | 50.923 | 61.567 | 90.799 | 360 | 51.86 | 15.07 |
| O | 1 | 1.425 | 50.783 | 61.389 | 90.498 | 348 | 51.45 | 14.72 |
| O | 1 | 1.329 | 49.702 | 61.699 | 91.334 | 385 | 52.16 | 15.68 |
| O | 1 | 1.382 | 52.621 | 65.278 | 93.738 | 453 | 60.30 | 18.41 |
| O | 1 | 1.879 | 49.081 | 58.432 | 88.267 | 281 | 44.72 | 12.19 |
| O | 1 | 1.879 | 49.860 | 59.041 | 88.631 | 291 | 46.11 | 12.60 |
| O | 1 | 1.356 | 48.189 | 60.239 | 90.235 | 349 | 48.84 | 14.43 |
| O | 1 | 1.366 | 47.395 | 59.637 | 89.791 | 335 | 47.47 | 13.92 |
| O | 1 | 1.389 | 50.278 | 61.636 | 90.855 | 362 | 52.01 | 15.13 |
| O | 1 | 1.399 | 51.012 | 61.613 | 90.766 | 358 | 51.96 | 15.03 |
| O | 1 | 1.379 | 53.065 | 65.911 | 94.206 | 467 | 61.74 | 18.94 |
| O | 1 | 1.326 | 49.851 | 61.874 | 91.487 | 390 | 52.56 | 15.85 |
| O | 1 | 1.378 | 50.788 | 61.748 | 90.991 | 367 | 52.27 | 15.29 |
| O | 1 | 1.424 | 49.894 | 60.844 | 90.181 | 340 | 50.21 | 14.36 |
| O | 1 | 1.331 | 49.018 | 61.364 | 91.141 | 380 | 51.39 | 15.46 |
| O | 1 | 1.371 | 53.001 | 65.913 | 94.236 | 469 | 61.75 | 18.98 |
| O | 1 | 1.869 | 48.922 | 58.348 | 88.228 | 280 | 44.53 | 12.14 |
| O | 1 | 1.862 | 49.441 | 58.849 | 88.546 | 289 | 45.67 | 12.50 |
| O | 1 | 1.357 | 48.036 | 60.143 | 90.172 | 348 | 48.62 | 14.35 |
| O | 1 | 1.381 | 47.882 | 59.651 | 89.685 | 330 | 47.50 | 13.80 |
| O | 1 | 1.397 | 50.153 | 61.361 | 90.629 | 354 | 51.39 | 14.87 |
| O | 1 | 1.403 | 49.086 | 60.200 | 89.890 | 334 | 48.75 | 14.03 |
| O | 1 | 1.362 | 53.504 | 66.449 | 94.682 | 484 | 62.97 | 19.49 |
| O | 1 | 1.363 | 49.494 | 60.970 | 90.577 | 357 | 50.50 | 14.82 |
| O | 1 | 1.407 | 50.240 | 60.989 | 90.347 | 346 | 50.54 | 14.55 |
| O | 1 | 1.417 | 49.594 | 60.801 | 90.198 | 341 | 50.11 | 14.38 |
| O | 1 | 1.319 | 50.504 | 62.355 | 91.828 | 401 | 53.65 | 16.24 |
| O | 1 | 1.374 | 53.120 | 65.846 | 94.145 | 465 | 61.60 | 18.87 |
| O | 1 | 1.896 | 48.261 | 57.938 | 88.005 | 274 | 43.60 | 11.89 |
| O | 1 | 1.838 | 50.043 | 59.400 | 88.877 | 298 | 46.93 | 12.88 |
| O | 1 | 1.373 | 48.548 | 60.127 | 90.012 | 340 | 48.58 | 14.17 |
| O | 1 | 1.351 | 47.948 | 60.169 | 90.234 | 350 | 48.67 | 14.42 |
| Mg | 1 | 1.939 | 34.586 | 49.645 | 83.347 | 229 | 16.61 | 4.43 |
| Mg | 1 | 2.026 | 29.680 | 46.829 | 81.782 | 166 | 12.31 | 3.23 |
| Mg | 1 | 2.001 | 30.309 | 47.177 | 81.974 | 174 | 12.84 | 3.38 |
| Mg | 1 | 1.973 | 33.801 | 49.206 | 83.098 | 219 | 15.94 | 4.24 |
| Mg | 1 | 1.973 | 32.735 | 48.831 | 82.904 | 211 | 15.37 | 4.09 |
| Mg | 1 | 1.997 | 29.367 | 46.668 | 81.698 | 163 | 12.06 | 3.17 |
| Mg | 1 | 1.989 | 29.824 | 46.893 | 81.819 | 168 | 12.41 | 3.26 |
| Mg | 1 | 1.953 | 32.491 | 48.788 | 82.884 | 210 | 15.30 | 4.07 |
| Mg | 1 | 2.008 | 30.422 | 47.230 | 82.004 | 175 | 12.92 | 3.40 |
| Ga | 1 | 1.879 | 22.185 | 44.105 | 80.365 | 317 | 2.91 | 0.77 |
| Ga | 1 | 1.838 | 22.879 | 44.520 | 80.601 | 345 | 3.14 | 0.83 |
| Ga | 1 | 1.880 | 22.649 | 44.353 | 80.502 | 333 | 3.05 | 0.81 |
| Ga | 1 | 1.862 | 22.561 | 44.292 | 80.479 | 331 | 3.02 | 0.80 |
| Ga | 1 | 1.896 | 22.628 | 44.224 | 80.425 | 324 | 2.98 | 0.78 |
| Ga | 1 | 1.927 | 20.517 | 43.257 | 79.907 | 265 | 2.45 | 0.64 |

### Limits

The motion is harmonic, so the peaks are symmetric. These values have no error bar of their own. No separate long-range electric term is added to the phonons, so the splitting of longitudinal from transverse optical modes is missing at Γ and rough near it. Neutrons are strongly absorbed by natural B, and that absorption is left out.

## Optical properties of Mg3Ga2B4O12 in polymorph F3

Values are weighted means over 2 orderings of this polymorph, ordering F3-1 (P-1) (82%) and ordering F3-7 (P1) (18%), which together stand for 100% of its weight at 300 K. Each one's share includes the orderings that it stands for, which have no DFT of their own.

### Ordering F3-1 (P-1)

#### Set-up

The cell has 21 atoms, and these vectors in Å, which fix the axes x, y and z and all fractional coordinates: a₁ = (3.1188, -0.0382, -0.0238); a₂ = (-0.7020, 7.5867, -0.0063); a₃ = (-1.5364, -1.5056, 8.4604). The ground state is that of r²SCAN+rVV10 in VASP, at 600 eV on an 8×3×3 mesh, with 116 valence electrons.

```
       N       E                     dE             d eps       ncg     rms          rms(c)
DAV:   1    -0.188126281570E+03   -0.18813E+03   -0.37624E+00  7712   0.183E+01    0.175E+00
DAV:   2    -0.188112820110E+03    0.13461E-01   -0.27583E-01 10216   0.481E+00    0.266E+00
DAV:   3    -0.188116177266E+03   -0.33572E-02   -0.22205E-02  8944   0.946E-01    0.275E+00
DAV:   4    -0.188116346655E+03   -0.16939E-03   -0.25140E-03 10936   0.302E-01    0.322E+00
DAV:   5    -0.188113449305E+03    0.28973E-02   -0.33717E-02  9104   0.134E+00    0.723E-01
DAV:   6    -0.188112944715E+03    0.50459E-03   -0.36251E-03 10944   0.431E-01    0.551E-01
DAV:   7    -0.188112324093E+03    0.62062E-03   -0.61860E-04  9952   0.123E-01    0.432E-01
DAV:   8    -0.188111400550E+03    0.92354E-03   -0.33198E-04 10468   0.200E-01    0.549E-01
DAV:   9    -0.188111322599E+03    0.77951E-04   -0.24757E-04 10104   0.163E-01    0.466E-01
DAV:  10    -0.188111306076E+03    0.16523E-04   -0.21489E-05  6012   0.437E-02    0.485E-01
DAV:  11    -0.188111442988E+03   -0.13691E-03   -0.74750E-05  8472   0.119E-01    0.321E-01
DAV:  12    -0.188111796473E+03   -0.35349E-03   -0.16354E-04  9988   0.142E-01    0.374E-02
DAV:  13    -0.188111839441E+03   -0.42968E-04   -0.18629E-05  5806   0.433E-02    0.142E-02
DAV:  14    -0.188111838138E+03    0.13034E-05   -0.32749E-06  4766   0.258E-02
   1 F= -.18811184E+03 E0= -.18811184E+03  d E =-.646788E-12
```

Its density was then held while many empty bands were found on other meshes. ε₂ is the sum of the squared dipoles of all the vertical transitions at each energy, integrated by tetrahedra, and ε₁ follows from it by the Kramers–Kronig relation. This treats electrons and holes as independent, so it has no excitons, no local fields and no transitions that need a phonon. These are the optical run's main settings.

```
ENCUT = 600
NBANDS = 130
ISMEAR = -5
SIGMA = 0.03
METAGGA = R2SCAN
LUSE_VDW = True
BPARAM = 11.95
CPARAM = 0.0093
ICHARG = 11
LOPTICS = True
OMEGAMAX = 120
NEDOS = 12001
CSHIFT = 1e-06
```

#### Convergence

On the 7×3×3 mesh VASP's real part begins with the static tensor:

```
  frequency dependent      REAL DIELECTRIC FUNCTION (independent particle, no local field effects) density-density
     E(ev)        X           Y           Z          XY          YZ          ZX
    0.000000    2.722663    3.035315    2.901810   -0.051527   -0.004189   -0.012114
```

On the 9×4×4 mesh VASP's real part begins with the static tensor:

```
  frequency dependent      REAL DIELECTRIC FUNCTION (independent particle, no local field effects) density-density
     E(ev)        X           Y           Z          XY          YZ          ZX
    0.000000    2.735269    3.043233    2.909740   -0.050618   -0.004031   -0.012962
```

| Mesh | Distinct points | Bands | Complete to (eV) | Least direct gap (eV) | ε₁(0) along x | Along y | Along z | Mean |
| --- | --- | --- | --- | --- | --- | --- | --- | --- |
| 7×3×3 | 32 | 132 | 26.93 | 4.562 | 2.723 | 3.035 | 2.902 | 2.887 |
| 9×4×4 | 74 | 136 | 27.84 | 4.562 | 2.735 | 3.043 | 2.910 | 2.896 |

A run is complete up to its top band's lowest level, measured from the valence top. VASP rounds the number of bands up to suit its processors, so two meshes can have unlike numbers. The finer mesh is the one used from here on. As a check, the static limit was also summed directly from the dipoles at the mesh's points, as ε = 1 + (8π e²/V) Σ w r²/ΔE, where r² is the squared dipole as a mean over x, y and z, with e² = 14.400 eV Å, V = 199.62 Å³ and w each point's weight with its spins. That gives 2.899, against 2.896 from VASP. Up to 24 eV, where both runs are complete, this sum is 2.801 on the coarser mesh and 2.800 on the finer. The table shows how this sum and the oscillator strengths build up with the transitions' energy.

| Up to (eV) | ε₁(0) so far | Electrons' worth of strength |
| --- | --- | --- |
| 5 | 1.003 | 0.01 |
| 6 | 1.033 | 0.14 |
| 7 | 1.097 | 0.53 |
| 8 | 1.217 | 1.53 |
| 9 | 1.405 | 3.50 |
| 10 | 1.573 | 5.68 |
| 11 | 1.729 | 8.19 |
| 12 | 1.890 | 11.27 |
| 14 | 2.124 | 16.96 |
| 16 | 2.342 | 24.07 |
| 18 | 2.528 | 31.81 |
| 20 | 2.660 | 38.68 |
| 22 | 2.747 | 44.14 |
| 24 | 2.800 | 48.24 |
| 26 | 2.836 | 51.43 |
| 28 | 2.859 | 53.84 |
| 30 | 2.875 | 55.82 |
| all | 2.899 | 59.95 |

A complete set of bands would give about the cell's 116 electrons, so 56 are missing, all in transitions above 27.84 eV. One electron's strength at the energy ΔE adds (4π e² ħ²/mV)/ΔE² = 6.91 eV²/ΔE² to the static permittivity. So the permittivity here is too low, by at most 56 × 6.91/27.84² = 0.50, and by less as far as those transitions lie higher.

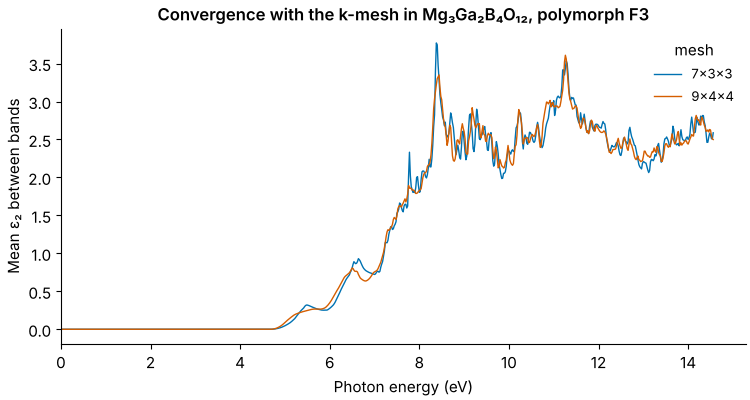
Ordering F3-1 (P-1). The mean ε₂ of transitions between bands on each k-mesh, as calculated, with no shift and no further smoothing.

#### The gap

The band edges were sought on the finer mesh and in a further run at the held density, at Γ and at the band edges' own points. These are VASP's levels in eV round the gap, where the edges and the least direct gap lie.

```
 k-point     1 :       0.0000    0.0000    0.0000
  band No.  band energies     occupation
     57       3.0200      2.00000
     58       3.1506      2.00000
     59       7.7128      0.00000
     60       9.4310      0.00000
```

So r²SCAN+rVV10 has the valence top at Γ and the conduction bottom at Γ, and its gap is 7.7128 − 3.1506 = 4.562 eV. The least direct gap is 4.562 eV, at Γ.

A semilocal functional tends to make gaps too narrow, so the levels were calculated again in the hybrid HSE06. A gap needs fewer k-points than a spectrum does. It was run at 500 eV on a 5×2×2 mesh, with the band edges' own points added at no weight where the mesh lacks them. r²SCAN was run first with the same settings and no rVV10, to give the starting orbitals and a gap to compare with.

```
 k-point     1 :       0.0000    0.0000    0.0000
  band No.  band energies     occupation
     57       3.0348      2.00000
     58       3.1646      2.00000
     59       7.7673      0.00000
     60       9.4615      0.00000
```

Its gap is 7.7673 − 3.1646 = 4.603 eV, and its least direct gap among these few points 4.603 eV. The hybrid then took these settings and cycles.

```
ENCUT = 500
NBANDS = 68
GGA = PE
LHFCALC = True
HFSCREEN = 0.20787
PRECFOCK = Fast
```

```
       N       E                     dE             d eps       ncg     rms          rms(c)
DAV:   1    -0.178081329526E+03   -0.17808E+03   -0.11428E+00  2484   0.136E+01    0.836E-01
DAV:   2    -0.178108051924E+03   -0.26722E-01   -0.26539E-01  2116   0.348E+00    0.238E+00
DAV:   3    -0.178107592000E+03    0.45992E-03   -0.19847E-02  2564   0.108E+00    0.206E+00
DAV:   4    -0.178107880030E+03   -0.28803E-03   -0.39147E-03  2248   0.454E-01    0.166E+00
DAV:   5    -0.178108177154E+03   -0.29712E-03   -0.54125E-04  1268   0.190E-01    0.128E+00
DAV:   6    -0.178108340819E+03   -0.16366E-03   -0.34486E-04  1044   0.122E-01    0.983E-01
DAV:   7    -0.178108443261E+03   -0.10244E-03   -0.20908E-04   968   0.139E-01
   1 F= -.17810844E+03 E0= -.17810844E+03  d E =-.400154E-12
```

These are its levels at every point that was run.

```
 k-point     1 :       0.0000    0.0000    0.0000
  band No.  band energies     occupation
     57       2.1300      2.00000
     58       2.2547      2.00000
     59       8.0729      0.00000
     60       9.8730      0.00000
 k-point     2 :       0.2000    0.0000    0.0000
  band No.  band energies     occupation
     57       2.0474      2.00000
     58       2.2421      2.00000
     59       9.3509      0.00000
     60      10.7018      0.00000
 k-point     3 :       0.4000    0.0000    0.0000
  band No.  band energies     occupation
     57       1.9940      2.00000
     58       2.1261      2.00000
     59       9.8186      0.00000
     60       9.9106      0.00000
 k-point     4 :       0.0000    0.5000    0.0000
  band No.  band energies     occupation
     57       2.1041      2.00000
     58       2.1788      2.00000
     59       8.9947      0.00000
     60       9.2519      0.00000
 k-point     5 :       0.2000    0.5000    0.0000
  band No.  band energies     occupation
     57       2.0625      2.00000
     58       2.1698      2.00000
     59       9.7952      0.00000
     60      10.2639      0.00000
 k-point     6 :       0.4000    0.5000    0.0000
  band No.  band energies     occupation
     57       1.8805      2.00000
     58       2.0888      2.00000
     59       9.6099      0.00000
     60       9.8037      0.00000
 k-point     7 :       0.0000    0.0000    0.5000
  band No.  band energies     occupation
     57       1.9368      2.00000
     58       2.1191      2.00000
     59       8.4644      0.00000
     60       9.7784      0.00000
 k-point     8 :       0.2000    0.0000    0.5000
  band No.  band energies     occupation
     57       2.0471      2.00000
     58       2.1190      2.00000
     59       9.4848      0.00000
     60      10.6922      0.00000
 k-point     9 :       0.4000    0.0000    0.5000
  band No.  band energies     occupation
     57       2.0172      2.00000
     58       2.0913      2.00000
     59       9.8198      0.00000
     60       9.9095      0.00000
 k-point    10 :       0.0000    0.5000    0.5000
  band No.  band energies     occupation
     57       2.0612      2.00000
     58       2.0745      2.00000
     59       9.1240      0.00000
     60       9.3383      0.00000
 k-point    11 :       0.2000    0.5000    0.5000
  band No.  band energies     occupation
     57       1.9767      2.00000
     58       2.0747      2.00000
     59       9.8654      0.00000
     60      10.2483      0.00000
 k-point    12 :       0.4000    0.5000    0.5000
  band No.  band energies     occupation
     57       1.9120      2.00000
     58       1.9993      2.00000
     59       9.5814      0.00000
     60       9.7984      0.00000
```

The valence top lies at Γ and the conduction bottom at Γ, so the gap is 8.0729 − 2.2547 = 5.818 eV. Among these points the least direct gap is 5.818 eV, at Γ. At the same settings the hybrid thus changes the gap by +1.216 eV. Those settings, with no rVV10, a lower cutoff and fewer points, take the gap from r²SCAN+rVV10's 4.562 to 4.603 eV, which no error bar here covers. Against the gap of the spectrum's own bands, HSE06's lies 5.8182 − 4.5622 = 1.2560 eV higher. Moving all their empty levels up by that puts their least direct gap at 4.562 + 1.256 = 5.82 eV.

For an error bar both were run again on a 3×2×1 mesh. First r²SCAN, then HSE06:

```
 k-point     1 :       0.0000    0.0000    0.0000
  band No.  band energies     occupation
     57       3.0413      2.00000
     58       3.1700      2.00000
     59       7.7720      0.00000
     60       9.4674      0.00000
```

```
 k-point     1 :       0.0000    0.0000    0.0000
  band No.  band energies     occupation
     57       2.1274      2.00000
     58       2.2539      2.00000
     59       8.0907      0.00000
     60       9.8888      0.00000
```

Here the gaps are 7.7720 − 3.1700 = 4.602 eV and 8.0907 − 2.2539 = 5.837 eV, so the hybrid's change is +1.235 eV. HSE06's gaps on the two meshes differ by |5.8182 − 5.8368| = 0.0186 eV.

Spin–orbit coupling was left out, since no p, d or f shell of arsenic or a heavier element makes up 5% of either band edge.

#### Which transitions are allowed

A transition's oscillator strength along an axis is f = ΔE |r|² / (ħ²/2m), with r the dipole between its two states, read from VASP's file WAVEDER. It is added up over degenerate levels, for one spin. ħ²/2m is 3.810 eV Å². Here and below, physical constants are CODATA's. V1 is the highest filled band and C1 the lowest empty one. Here a transition counts as allowed if f reaches 0.05 along some axis, as forbidden if it stays under 0.001, and as weak in between. These are the lowest at the points of the further run, among those from at most the 11 highest filled bands to at most the 7 lowest empty ones, with r²SCAN+rVV10's own energies.

At Γ:

| ΔE (eV) | From | To | r² along x, y, z (Å²) | f along x | f along y | f along z | Kind |
| --- | --- | --- | --- | --- | --- | --- | --- |
| 4.562 | V1 (O p 96%) | C1 (Ga s 57%, O s 26% and O p 11%) | 0.0000, 0.0000, 0.0000 | 0.0000 | 0.0000 | 0.0000 | forbidden |
| 4.693 | V2 (O p 98%) | C1 (Ga s 57%, O s 26% and O p 11%) | 0.0302, 0.0039, 0.8122 | 0.0372 | 0.0048 | 1.0004 | allowed |
| 5.207 | V3 (O p 97%) | C1 (Ga s 57%, O s 26% and O p 11%) | 0.0621, 0.0110, 0.0482 | 0.0849 | 0.0150 | 0.0659 | allowed |
| 5.306 | V4 (O p 96%) | C1 (Ga s 57%, O s 26% and O p 11%) | 0.0000, 0.0000, 0.0000 | 0.0000 | 0.0000 | 0.0000 | forbidden |
| 5.454 | V5 (O p 95%) | C1 (Ga s 57%, O s 26% and O p 11%) | 0.0034, 0.0081, 0.0083 | 0.0049 | 0.0115 | 0.0119 | weak |
| 5.551 | V6 (O p 94%) | C1 (Ga s 57%, O s 26% and O p 11%) | 0.0002, 0.1527, 0.0566 | 0.0003 | 0.2224 | 0.0825 | allowed |
| 5.594 | V7 (O p 94%) | C1 (Ga s 57%, O s 26% and O p 11%) | 0.0000, 0.0000, 0.0000 | 0.0000 | 0.0000 | 0.0000 | forbidden |
| 5.618 | V8 (O p 95%) | C1 (Ga s 57%, O s 26% and O p 11%) | 0.0004, 0.7844, 0.0163 | 0.0006 | 1.1566 | 0.0240 | allowed |
| 5.793 | V9 (O p 96%) | C1 (Ga s 57%, O s 26% and O p 11%) | 0.0000, 0.0000, 0.0000 | 0.0000 | 0.0000 | 0.0000 | forbidden |
| 5.857 | V10 (O p 97%) | C1 (Ga s 57%, O s 26% and O p 11%) | 0.2004, 0.0003, 0.0279 | 0.3081 | 0.0005 | 0.0429 | allowed |
| 6.013 | V11 (O p 91%) | C1 (Ga s 57%, O s 26% and O p 11%) | 0.0000, 0.0000, 0.0000 | 0.0000 | 0.0000 | 0.0000 | forbidden |
| 6.280 | V1 (O p 96%) | C2 (Ga s 73% and O p 15%) | 0.0056, 0.0753, 0.0000 | 0.0093 | 0.1241 | 0.0000 | allowed |

The lowest transition, at Γ, goes from O p 96% to Ga s 57%, O s 26% and O p 11%. It is forbidden. The lowest allowed one at the points listed lies 0.131 eV higher, at Γ.

#### The spectrum

These are rows of VASP's imaginary part, every 0.1 eV and then every 0.5, on the 9×4×4 mesh, from just under the gap, before any shift.

```
  frequency dependent IMAGINARY DIELECTRIC FUNCTION (independent particle, no local field effects) density-density
     E(ev)      X         Y         Z        XY        YZ        ZX
    4.300000    0.000000    0.000000    0.000000    0.000000    0.000000    0.000000
    4.400000    0.000000    0.000000    0.000000    0.000000    0.000000    0.000000
    4.500000    0.000000    0.000000    0.000000    0.000000    0.000000    0.000000
    4.600000    0.000014    0.000025    0.000106    0.000014   -0.000014    0.000011
    4.700000    0.000193    0.000333    0.001526    0.000187   -0.000197    0.000167
    4.800000    0.001857    0.001410    0.031663    0.000396   -0.001769    0.005963
    4.900000    0.006100    0.003531    0.112168    0.000472   -0.005540    0.022044
    5.000000    0.013045    0.007048    0.246079    0.000328   -0.011622    0.048806
    5.100000    0.021727    0.016363    0.383133    0.000285   -0.020060    0.075391
    5.200000    0.031471    0.028348    0.497954    0.001545   -0.022824    0.096173
    5.300000    0.041467    0.046120    0.550588    0.004238   -0.021029    0.103858
    5.400000    0.053298    0.067735    0.574238    0.009526   -0.014837    0.098500
    5.500000    0.066988    0.089060    0.586722    0.013606   -0.006312    0.085725
    5.600000    0.076868    0.103986    0.606082    0.017484    0.005081    0.077078
    5.700000    0.081919    0.135730    0.581426    0.019365    0.029511    0.062714
    5.800000    0.085947    0.200957    0.509623    0.013301    0.045407    0.042664
    5.900000    0.094173    0.314447    0.446182    0.006539    0.057675    0.024725
    6.000000    0.116980    0.486372    0.440682    0.001651    0.064681    0.012894
    6.100000    0.162661    0.706800    0.468261    0.001025    0.080047    0.003416
    6.200000    0.233893    0.907662    0.497537   -0.002080    0.080923   -0.002834
    6.300000    0.329111    1.112890    0.531803    0.001997    0.074555   -0.005376
    6.400000    0.434231    1.173261    0.563588   -0.011127    0.060321    0.006173
    6.500000    0.525883    1.324955    0.582747   -0.025603    0.027264    0.021727
    6.600000    0.561118    1.159675    0.569166   -0.047070    0.022188    0.023018
    6.700000    0.552373    0.994611    0.450212   -0.062351   -0.008805   -0.018978
    6.800000    0.565036    0.949817    0.390358   -0.038158   -0.016534   -0.038161
    6.900000    0.626172    0.953261    0.453951   -0.026998   -0.024550   -0.049319
    7.000000    0.708750    0.995350    0.563818   -0.047344   -0.028268   -0.068532
    7.100000    0.761290    1.021790    0.699097   -0.045302   -0.044457   -0.071377
    7.200000    0.899040    1.289117    0.835960   -0.071642   -0.027002   -0.070852
    7.300000    1.111649    1.583789    1.257497   -0.163242    0.056942   -0.110132
    7.400000    1.210989    1.640652    1.278568   -0.208507   -0.043875   -0.119687
    7.500000    1.291914    1.848400    1.354833   -0.188063   -0.110588   -0.092317
    7.600000    1.315176    1.955800    1.559974   -0.134493    0.067303   -0.083169
    7.700000    1.321956    2.327160    1.355288   -0.022707   -0.136180   -0.122908
    7.800000    1.323312    2.729899    1.521847    0.022319   -0.161627   -0.138504
    7.900000    1.284450    2.628861    1.528237   -0.048701   -0.262641   -0.196168
    8.000000    1.211176    2.613602    1.644432   -0.148104   -0.105119   -0.143233
    8.100000    1.292632    2.768231    2.009442   -0.191420   -0.263965   -0.177517
    8.200000    1.384451    2.870382    2.224519   -0.202006   -0.287294   -0.030721
    8.300000    1.392979    4.347647    2.195109   -0.273695   -0.388309   -0.022640
    8.400000    1.446483    5.540127    2.945224   -0.340001   -1.005831   -0.094557
    8.500000    1.549869    4.605395    2.873121   -0.222810   -0.698961   -0.166280
    8.600000    1.618374    3.559219    2.496570   -0.311962   -0.103605   -0.325544
    8.700000    1.533794    3.348654    3.116667   -0.316232   -0.116960   -0.214559
    8.800000    1.299799    2.745080    2.671529   -0.184944    0.134734   -0.183435
    8.900000    1.366186    3.405406    2.505138   -0.254241   -0.300835   -0.228056
    9.000000    1.357202    3.469414    2.964153   -0.175425   -0.200768   -0.185848
    9.100000    1.438737    3.365697    2.714087   -0.426071    0.306222   -0.309953
    9.200000    1.616286    3.757295    3.132129   -0.749973    0.573737   -0.468008
    9.300000    1.688442    3.154536    3.280571   -0.711326    0.251760   -0.234483
    9.400000    1.816730    3.310592    2.672861   -0.820283    0.230380   -0.224097
    9.500000    1.968528    2.758683    2.665523   -0.699801    0.021775   -0.019328
    9.600000    1.951485    2.922068    2.830956   -0.558013    0.159469   -0.186780
    9.700000    2.042227    2.567238    2.688504   -0.383060    0.123936   -0.082524
    9.800000    2.190133    2.146753    2.391465   -0.424898    0.174124    0.148531
    9.900000    2.347018    1.697813    2.344529   -0.292273    0.201257    0.198428
   10.000000    2.825788    1.588083    2.613236   -0.236823    0.203986    0.128383
   10.100000    2.836631    1.557038    2.129648   -0.061460    0.131586    0.213340
   10.200000    4.010633    1.759167    2.494892   -0.310287    0.453710   -0.175361
   10.300000    4.013280    1.663319    2.175440   -0.153955    0.438657   -0.061732
   10.400000    3.911458    1.495641    2.164547   -0.042799    0.100080   -0.065258
   10.500000    3.976159    1.658870    2.023610   -0.002176    0.041531   -0.020964
   10.600000    3.799384    1.711951    2.299980    0.154969   -0.087164   -0.055831
   10.700000    3.381962    1.765974    1.998076    0.191738   -0.037390   -0.125663
   10.800000    3.880842    2.112557    2.606855    0.284448   -0.030666   -0.363861
   10.900000    4.169069    2.335308    2.443980    0.200191    0.028166   -0.392991
   11.000000    4.083029    2.415409    2.318881    0.450721   -0.030137   -0.163350
   11.100000    4.174772    2.197067    2.363610    0.468341   -0.062643   -0.158487
   11.200000    4.165010    2.572678    2.707894    0.361842   -0.113278   -0.065328
   11.300000    4.161611    3.261990    2.790206    0.414707   -0.135875   -0.111995
   11.400000    3.813133    2.457387    2.567680    0.334504   -0.188842   -0.141983
   11.500000    3.682550    2.461802    2.679864    0.460805   -0.204868   -0.118096
   11.600000    3.264301    2.284868    2.380289    0.405642   -0.193992   -0.081880
   11.700000    3.359844    2.438922    2.363343    0.507676   -0.116978   -0.097571
   11.800000    3.066868    2.407585    2.355021    0.575571   -0.045379    0.003587
   11.900000    2.949110    2.380400    2.526582    0.544480   -0.120677    0.000175
   12.000000    3.057504    2.310609    2.548442    0.521612   -0.037842   -0.203945
   12.100000    2.918716    2.366498    2.516075    0.502348   -0.024709   -0.199556
   12.200000    2.707254    2.185099    2.527067    0.362908    0.007811   -0.055168
   12.300000    2.624650    2.160079    2.217185    0.369349   -0.000856   -0.008463
   12.400000    2.724280    2.197612    2.315749    0.285638    0.074145    0.019431
   12.500000    2.836160    2.152644    2.159129    0.332106    0.125261    0.028543
   12.600000    3.016701    2.161154    2.299038    0.333448    0.217383    0.150704
   12.700000    3.004026    2.346648    2.140489    0.282031    0.199338    0.139728
   12.800000    2.792533    2.161098    1.852035    0.030297    0.018809    0.054044
   12.900000    2.634081    2.133376    1.925516    0.046824    0.075811    0.122440
   13.000000    2.648355    2.266745    1.923653    0.172277    0.038450    0.259156
   13.100000    2.623446    2.201323    2.008488    0.250156    0.014742    0.269721
   13.200000    2.654606    2.251169    2.131579    0.255054    0.013770    0.198673
   13.300000    2.784082    2.268137    2.176997    0.187548   -0.015786    0.184368
   13.400000    2.333379    2.272471    2.040301    0.151517    0.070006    0.163565
   13.500000    2.390283    2.565035    2.337553    0.034500    0.149304    0.274146
   13.600000    2.272096    2.604821    2.345318   -0.010256    0.023243    0.208315
   13.700000    2.188056    2.938803    2.188666    0.008326    0.044617    0.105429
   13.800000    2.287376    2.844712    2.371261    0.016823   -0.072765    0.164917
   13.900000    2.105999    2.629057    2.598128   -0.061045   -0.094519    0.295667
   14.000000    2.129173    2.800133    2.379857   -0.187621   -0.065181    0.245823
   14.100000    2.339283    2.936875    2.379190   -0.090813   -0.018755    0.180594
   14.200000    3.042571    2.913308    2.340730   -0.204925   -0.000503    0.104191
   14.300000    3.394890    2.740540    2.235873   -0.170629    0.024984    0.075574
   14.400000    2.822072    2.637352    2.343291   -0.054994    0.016164    0.120855
   14.500000    2.704136    2.666701    2.520653   -0.074025   -0.037116    0.138392
   15.000000    2.033638    2.996721    2.646508   -0.072310   -0.012693    0.077712
   15.500000    2.271901    2.800757    2.880504   -0.158192    0.247107    0.043446
   16.000000    2.372294    2.859329    2.719512   -0.192242    0.164139   -0.067155
   16.500000    2.350113    3.065691    2.680239   -0.325832    0.188094   -0.129252
   17.000000    2.191706    3.019911    2.653010   -0.244514    0.161436   -0.174537
   17.500000    1.676441    2.355285    2.668341   -0.172034    0.031746    0.100936
   18.000000    1.798828    2.093214    2.550584   -0.243416   -0.020325    0.023776
   18.500000    1.606082    2.395419    2.674958   -0.341151   -0.169004    0.050309
   19.000000    1.580026    2.022548    2.509459   -0.188520   -0.121450    0.037680
   19.500000    1.491749    1.861816    2.010265   -0.025529    0.060515    0.036885
   20.000000    1.478023    1.677665    1.934809   -0.052886    0.072379    0.021925
   20.500000    1.370552    1.684819    1.825002   -0.022070    0.029625    0.062998
   21.000000    1.104880    1.437175    1.591906   -0.087348    0.012367    0.017337
   21.500000    0.927085    1.263513    1.474591   -0.016116   -0.056975    0.030377
   22.000000    0.892976    1.246257    1.362603   -0.045046   -0.078906    0.061781
   22.500000    0.836375    1.041839    1.190568    0.001810   -0.024253    0.060957
   23.000000    0.822381    1.042430    1.062301   -0.048078   -0.005734    0.042479
   23.500000    0.794235    0.986694    0.922110    0.005493   -0.000673    0.014851
```

Every transition under 30 eV was moved up by the 1.256 eV that brings the gap to HSE06's, with its dipole kept, and ε₁ was found again. That takes the mean static permittivity from 2.90 to 2.72, with principal values from 2.57 to 2.85.

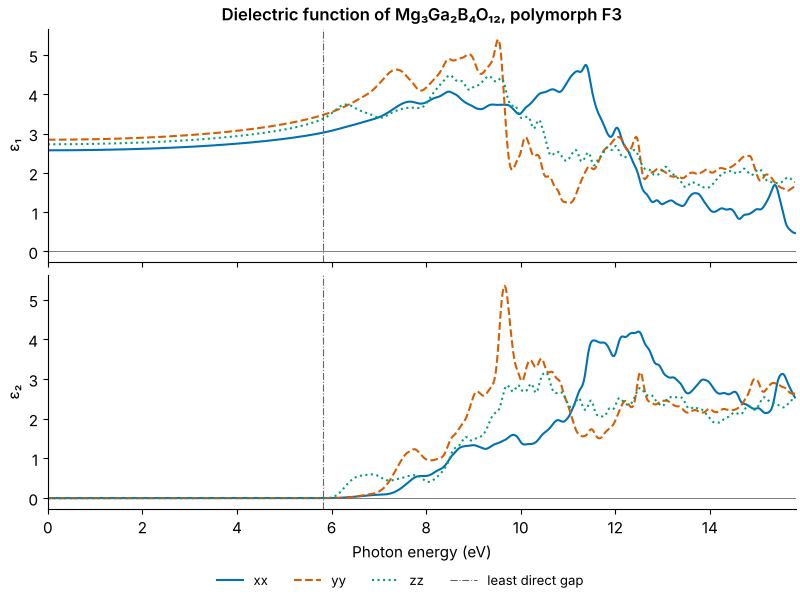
Ordering F3-1 (P-1). The real (top) and imaginary (bottom) diagonal parts of the dielectric tensor from independent transitions in r²SCAN+rVV10, moved up by 1.26 eV to HSE06's gap, smoothed by 0.05 eV.

The table gives the tensor that results, in the axes above, each value as a mean over 0.02 eV. The complex index is n + ik = √ε, the absorption coefficient is α = 4πk/λ, and the reflectance face on is |(√ε − 1)/(√ε + 1)|². In the table n, k and α are those of the mean of the tensor's diagonal, and R is the mean over its three principal polarisations.

| Energy (eV) | ε₁ xx | ε₁ yy | ε₁ zz | ε₁ xy | ε₁ xz | ε₁ yz | ε₂ xx | ε₂ yy | ε₂ zz | ε₂ xy | ε₂ xz | ε₂ yz | n | k | α (1/µm) | R (%) |
| --- | --- | --- | --- | --- | --- | --- | --- | --- | --- | --- | --- | --- | --- | --- | --- | --- |
| 0.0 | 2.58 | 2.85 | 2.73 | -0.04 | -0.01 | 0.00 | 0.00 | 0.00 | 0.00 | 0.00 | 0.00 | 0.00 | 1.648 | 0.000 | 0.00 | 6.0 |
| 0.5 | 2.58 | 2.85 | 2.73 | -0.04 | -0.01 | 0.00 | 0.00 | 0.00 | 0.00 | 0.00 | 0.00 | 0.00 | 1.649 | 0.000 | 0.00 | 6.0 |
| 1.0 | 2.58 | 2.86 | 2.74 | -0.05 | -0.01 | 0.00 | 0.00 | 0.00 | 0.00 | 0.00 | 0.00 | 0.00 | 1.652 | 0.000 | 0.00 | 6.0 |
| 1.5 | 2.60 | 2.87 | 2.75 | -0.05 | -0.01 | 0.00 | 0.00 | 0.00 | 0.00 | 0.00 | 0.00 | 0.00 | 1.656 | 0.000 | 0.00 | 6.1 |
| 2.0 | 2.61 | 2.90 | 2.77 | -0.05 | -0.01 | 0.00 | 0.00 | 0.00 | 0.00 | 0.00 | 0.00 | 0.00 | 1.662 | 0.000 | 0.00 | 6.2 |
| 2.5 | 2.64 | 2.93 | 2.80 | -0.05 | -0.01 | 0.00 | 0.00 | 0.00 | 0.00 | 0.00 | 0.00 | 0.00 | 1.670 | 0.000 | 0.00 | 6.3 |
| 3.0 | 2.66 | 2.96 | 2.84 | -0.05 | -0.01 | 0.00 | 0.00 | 0.00 | 0.00 | 0.00 | 0.00 | 0.00 | 1.680 | 0.000 | 0.00 | 6.4 |
| 3.5 | 2.70 | 3.01 | 2.88 | -0.05 | -0.01 | 0.00 | 0.00 | 0.00 | 0.00 | 0.00 | 0.00 | 0.00 | 1.692 | 0.000 | 0.00 | 6.6 |
| 4.0 | 2.74 | 3.07 | 2.94 | -0.05 | -0.01 | 0.00 | 0.00 | 0.00 | 0.00 | 0.00 | 0.00 | 0.00 | 1.708 | 0.000 | 0.00 | 6.8 |
| 4.5 | 2.80 | 3.15 | 3.01 | -0.06 | -0.01 | -0.01 | 0.00 | 0.00 | 0.00 | 0.00 | 0.00 | 0.00 | 1.728 | 0.000 | 0.00 | 7.1 |
| 4.9 | 2.85 | 3.22 | 3.08 | -0.06 | -0.01 | -0.01 | 0.00 | 0.00 | 0.00 | 0.00 | 0.00 | 0.00 | 1.747 | 0.000 | 0.00 | 7.4 |
| 5.0 | 2.87 | 3.24 | 3.10 | -0.06 | -0.01 | -0.01 | 0.00 | 0.00 | 0.00 | 0.00 | 0.00 | 0.00 | 1.753 | 0.000 | 0.00 | 7.5 |
| 5.1 | 2.88 | 3.27 | 3.13 | -0.06 | -0.01 | -0.01 | 0.00 | 0.00 | 0.00 | 0.00 | 0.00 | 0.00 | 1.759 | 0.000 | 0.00 | 7.6 |
| 5.2 | 2.90 | 3.29 | 3.15 | -0.06 | -0.01 | -0.01 | 0.00 | 0.00 | 0.00 | 0.00 | 0.00 | 0.00 | 1.765 | 0.000 | 0.00 | 7.6 |
| 5.3 | 2.92 | 3.32 | 3.18 | -0.06 | -0.01 | -0.01 | 0.00 | 0.00 | 0.00 | 0.00 | 0.00 | 0.00 | 1.771 | 0.000 | 0.00 | 7.7 |
| 5.4 | 2.94 | 3.34 | 3.21 | -0.06 | -0.01 | -0.01 | 0.00 | 0.00 | 0.00 | 0.00 | 0.00 | 0.00 | 1.778 | 0.000 | 0.00 | 7.8 |
| 5.5 | 2.95 | 3.37 | 3.24 | -0.06 | -0.01 | -0.01 | 0.00 | 0.00 | 0.00 | 0.00 | 0.00 | 0.00 | 1.786 | 0.000 | 0.00 | 7.9 |
| 5.6 | 2.98 | 3.40 | 3.28 | -0.06 | -0.01 | -0.01 | 0.00 | 0.00 | 0.00 | 0.00 | 0.00 | 0.00 | 1.794 | 0.000 | 0.00 | 8.1 |
| 5.7 | 3.00 | 3.43 | 3.32 | -0.06 | 0.00 | -0.01 | 0.00 | 0.00 | 0.00 | 0.00 | 0.00 | 0.00 | 1.803 | 0.000 | 0.00 | 8.2 |
| 5.8 | 3.02 | 3.47 | 3.37 | -0.07 | 0.00 | -0.01 | 0.00 | 0.00 | 0.00 | 0.00 | 0.00 | 0.00 | 1.813 | 0.000 | 0.00 | 8.3 |
| 5.9 | 3.05 | 3.51 | 3.43 | -0.07 | 0.01 | -0.01 | 0.00 | 0.00 | 0.00 | 0.00 | 0.00 | 0.00 | 1.824 | 0.000 | 0.00 | 8.5 |
| 6.0 | 3.07 | 3.55 | 3.51 | -0.07 | 0.02 | -0.01 | 0.00 | 0.00 | 0.01 | 0.00 | 0.00 | 0.00 | 1.838 | 0.001 | 0.06 | 8.7 |
| 6.1 | 3.10 | 3.59 | 3.62 | -0.07 | 0.03 | -0.01 | 0.00 | 0.00 | 0.06 | 0.00 | 0.01 | 0.00 | 1.855 | 0.006 | 0.37 | 9.0 |
| 6.2 | 3.14 | 3.64 | 3.71 | -0.07 | 0.04 | -0.02 | 0.01 | 0.00 | 0.16 | 0.00 | 0.03 | -0.01 | 1.870 | 0.016 | 1.00 | 9.2 |
| 6.3 | 3.17 | 3.70 | 3.75 | -0.07 | 0.03 | -0.01 | 0.02 | 0.01 | 0.31 | 0.00 | 0.06 | -0.02 | 1.882 | 0.030 | 1.91 | 9.4 |
| 6.4 | 3.20 | 3.76 | 3.72 | -0.07 | 0.02 | -0.01 | 0.03 | 0.02 | 0.44 | 0.00 | 0.09 | -0.02 | 1.888 | 0.043 | 2.77 | 9.5 |
| 6.5 | 3.23 | 3.83 | 3.65 | -0.07 | -0.01 | 0.01 | 0.04 | 0.03 | 0.53 | 0.00 | 0.10 | -0.02 | 1.890 | 0.053 | 3.48 | 9.6 |
| 6.6 | 3.27 | 3.89 | 3.59 | -0.07 | -0.04 | 0.02 | 0.05 | 0.06 | 0.56 | 0.01 | 0.10 | -0.02 | 1.894 | 0.059 | 3.92 | 9.6 |
| 6.7 | 3.30 | 3.96 | 3.54 | -0.08 | -0.07 | 0.02 | 0.06 | 0.08 | 0.58 | 0.01 | 0.09 | -0.01 | 1.899 | 0.063 | 4.27 | 9.7 |
| 6.8 | 3.34 | 4.04 | 3.51 | -0.08 | -0.08 | 0.03 | 0.07 | 0.10 | 0.60 | 0.01 | 0.08 | 0.00 | 1.906 | 0.067 | 4.61 | 9.8 |
| 6.9 | 3.37 | 4.14 | 3.45 | -0.09 | -0.10 | 0.04 | 0.08 | 0.11 | 0.60 | 0.02 | 0.07 | 0.01 | 1.912 | 0.069 | 4.86 | 9.9 |
| 7.0 | 3.42 | 4.26 | 3.40 | -0.10 | -0.11 | 0.03 | 0.08 | 0.16 | 0.55 | 0.02 | 0.05 | 0.04 | 1.923 | 0.069 | 4.91 | 10.0 |
| 7.1 | 3.47 | 4.40 | 3.41 | -0.11 | -0.11 | 0.02 | 0.09 | 0.24 | 0.48 | 0.01 | 0.03 | 0.05 | 1.941 | 0.070 | 5.01 | 10.3 |
| 7.2 | 3.54 | 4.53 | 3.48 | -0.11 | -0.11 | 0.01 | 0.10 | 0.38 | 0.44 | 0.00 | 0.02 | 0.06 | 1.964 | 0.078 | 5.72 | 10.6 |
| 7.3 | 3.62 | 4.62 | 3.55 | -0.12 | -0.11 | 0.00 | 0.13 | 0.58 | 0.45 | 0.00 | 0.01 | 0.07 | 1.986 | 0.098 | 7.22 | 10.9 |
| 7.4 | 3.70 | 4.63 | 3.60 | -0.12 | -0.10 | -0.03 | 0.19 | 0.80 | 0.48 | 0.00 | 0.00 | 0.08 | 1.998 | 0.123 | 9.24 | 11.2 |
| 7.5 | 3.77 | 4.59 | 3.63 | -0.13 | -0.10 | -0.05 | 0.27 | 1.01 | 0.51 | 0.00 | 0.00 | 0.08 | 2.005 | 0.149 | 11.29 | 11.4 |
| 7.6 | 3.81 | 4.43 | 3.66 | -0.14 | -0.09 | -0.08 | 0.37 | 1.16 | 0.55 | 0.00 | 0.00 | 0.07 | 2.000 | 0.174 | 13.40 | 11.4 |
| 7.7 | 3.82 | 4.34 | 3.66 | -0.15 | -0.09 | -0.10 | 0.48 | 1.19 | 0.57 | -0.02 | 0.01 | 0.05 | 1.994 | 0.188 | 14.65 | 11.4 |
| 7.8 | 3.78 | 4.11 | 3.65 | -0.16 | -0.11 | -0.10 | 0.55 | 1.20 | 0.58 | -0.04 | 0.02 | 0.02 | 1.972 | 0.197 | 15.56 | 11.1 |
| 7.9 | 3.76 | 4.06 | 3.63 | -0.15 | -0.15 | -0.11 | 0.56 | 1.08 | 0.52 | -0.06 | 0.01 | 0.01 | 1.962 | 0.183 | 14.65 | 10.9 |
| 8.0 | 3.79 | 4.17 | 3.75 | -0.12 | -0.15 | -0.10 | 0.55 | 0.97 | 0.42 | -0.06 | -0.03 | -0.01 | 1.983 | 0.163 | 13.23 | 11.1 |
| 8.1 | 3.86 | 4.29 | 3.95 | -0.13 | -0.14 | -0.09 | 0.59 | 0.94 | 0.41 | -0.03 | -0.04 | -0.02 | 2.015 | 0.160 | 13.18 | 11.6 |
| 8.2 | 3.92 | 4.43 | 4.12 | -0.16 | -0.14 | -0.09 | 0.68 | 0.97 | 0.50 | -0.03 | -0.06 | -0.02 | 2.046 | 0.175 | 14.53 | 12.1 |
| 8.3 | 3.95 | 4.56 | 4.25 | -0.17 | -0.13 | -0.09 | 0.72 | 0.99 | 0.60 | -0.05 | -0.07 | -0.03 | 2.070 | 0.186 | 15.67 | 12.5 |
| 8.4 | 4.04 | 4.83 | 4.37 | -0.20 | -0.12 | -0.07 | 0.81 | 1.10 | 0.76 | -0.05 | -0.07 | -0.04 | 2.111 | 0.211 | 17.96 | 13.1 |
| 8.5 | 4.09 | 4.94 | 4.56 | -0.24 | -0.14 | -0.04 | 1.00 | 1.47 | 1.00 | -0.09 | -0.07 | -0.01 | 2.145 | 0.270 | 23.24 | 13.9 |
| 8.6 | 4.01 | 4.84 | 4.37 | -0.19 | -0.12 | -0.14 | 1.12 | 1.57 | 1.26 | -0.21 | -0.12 | 0.03 | 2.122 | 0.311 | 27.10 | 13.7 |
| 8.7 | 3.92 | 4.89 | 4.30 | -0.11 | -0.07 | -0.14 | 1.30 | 1.79 | 1.32 | -0.17 | -0.13 | -0.09 | 2.119 | 0.347 | 30.58 | 13.9 |
| 8.8 | 3.81 | 4.92 | 4.31 | -0.06 | -0.09 | -0.06 | 1.31 | 1.97 | 1.58 | -0.14 | -0.07 | 0.02 | 2.120 | 0.382 | 34.04 | 14.1 |
| 8.9 | 3.74 | 5.10 | 4.07 | -0.01 | -0.12 | -0.25 | 1.32 | 2.21 | 1.48 | -0.07 | -0.09 | 0.00 | 2.112 | 0.395 | 35.63 | 14.0 |
| 9.0 | 3.69 | 5.02 | 4.25 | -0.09 | -0.11 | -0.19 | 1.36 | 2.60 | 1.45 | 0.01 | -0.13 | -0.14 | 2.121 | 0.425 | 38.77 | 14.4 |
| 9.1 | 3.63 | 4.56 | 4.21 | -0.21 | -0.12 | -0.22 | 1.30 | 2.69 | 1.51 | 0.01 | -0.17 | -0.22 | 2.080 | 0.441 | 40.64 | 14.0 |
| 9.2 | 3.62 | 4.51 | 4.36 | -0.27 | -0.03 | -0.07 | 1.25 | 2.52 | 1.60 | -0.09 | -0.18 | -0.25 | 2.085 | 0.430 | 40.06 | 14.0 |
| 9.3 | 3.71 | 4.70 | 4.51 | -0.23 | -0.04 | -0.22 | 1.25 | 2.62 | 1.73 | -0.19 | -0.15 | -0.16 | 2.122 | 0.440 | 41.44 | 14.5 |
| 9.4 | 3.75 | 4.78 | 4.40 | -0.22 | 0.05 | -0.15 | 1.32 | 2.83 | 2.05 | -0.19 | -0.11 | -0.30 | 2.133 | 0.485 | 46.18 | 15.0 |
| 9.5 | 3.72 | 5.50 | 4.24 | -0.23 | -0.04 | -0.18 | 1.36 | 3.20 | 2.10 | -0.22 | 0.00 | -0.28 | 2.178 | 0.510 | 49.12 | 15.7 |
| 9.6 | 3.74 | 4.90 | 4.50 | -0.19 | -0.15 | -0.28 | 1.44 | 5.34 | 2.38 | -0.31 | -0.05 | -0.49 | 2.204 | 0.693 | 67.38 | 17.8 |
| 9.7 | 3.74 | 2.83 | 3.94 | -0.08 | -0.16 | 0.38 | 1.48 | 5.57 | 2.90 | -0.23 | -0.14 | -0.93 | 2.040 | 0.813 | 79.91 | 18.4 |
| 9.8 | 3.70 | 1.97 | 3.63 | -0.17 | -0.18 | 0.73 | 1.59 | 3.99 | 2.68 | -0.27 | -0.23 | -0.54 | 1.904 | 0.724 | 71.87 | 16.5 |
| 9.9 | 3.57 | 2.41 | 3.89 | -0.14 | -0.03 | 0.49 | 1.58 | 3.12 | 2.80 | -0.33 | -0.32 | 0.04 | 1.927 | 0.648 | 65.04 | 14.8 |
| 10.0 | 3.47 | 2.37 | 3.26 | -0.03 | 0.01 | 0.47 | 1.37 | 2.82 | 2.62 | -0.24 | -0.19 | -0.01 | 1.847 | 0.615 | 62.33 | 13.6 |
| 10.1 | 3.70 | 3.12 | 3.34 | -0.16 | -0.02 | 0.10 | 1.36 | 3.31 | 2.79 | -0.17 | -0.21 | -0.05 | 1.948 | 0.639 | 65.37 | 14.8 |
| 10.2 | 3.75 | 2.71 | 3.47 | -0.13 | -0.02 | 0.43 | 1.36 | 3.57 | 3.04 | -0.17 | -0.26 | -0.23 | 1.944 | 0.683 | 70.60 | 15.6 |
| 10.3 | 3.88 | 2.36 | 2.93 | -0.35 | -0.03 | 0.67 | 1.38 | 3.15 | 2.45 | -0.22 | -0.16 | -0.07 | 1.857 | 0.626 | 65.39 | 14.2 |
| 10.4 | 4.04 | 2.51 | 3.50 | -0.41 | -0.05 | 0.61 | 1.51 | 3.46 | 2.92 | -0.59 | -0.36 | 0.56 | 1.950 | 0.674 | 71.00 | 15.3 |
| 10.5 | 4.02 | 1.73 | 3.04 | -0.08 | 0.24 | 0.04 | 1.65 | 3.30 | 3.09 | -0.76 | -0.39 | 0.39 | 1.858 | 0.721 | 76.74 | 15.5 |
| 10.6 | 4.09 | 1.89 | 2.35 | 0.01 | 0.22 | 0.11 | 1.75 | 3.16 | 3.12 | -0.73 | -0.18 | 0.30 | 1.822 | 0.735 | 78.97 | 15.5 |
| 10.7 | 4.15 | 1.54 | 2.47 | 0.25 | 0.30 | -0.03 | 1.90 | 3.20 | 2.60 | -0.88 | -0.12 | 0.10 | 1.797 | 0.714 | 77.48 | 15.3 |
| 10.8 | 4.03 | 1.67 | 2.50 | 0.44 | 0.15 | 0.11 | 2.00 | 3.11 | 2.63 | -0.70 | -0.09 | -0.01 | 1.801 | 0.715 | 78.31 | 15.2 |
| 10.9 | 4.11 | 1.16 | 2.24 | 0.53 | 0.30 | 0.10 | 1.87 | 2.59 | 2.57 | -0.46 | -0.14 | 0.11 | 1.722 | 0.680 | 75.10 | 14.6 |
| 11.0 | 4.27 | 1.19 | 2.20 | 0.46 | 0.33 | 0.11 | 1.99 | 2.38 | 2.27 | -0.38 | 0.03 | 0.11 | 1.722 | 0.643 | 71.72 | 13.7 |
| 11.1 | 4.51 | 1.26 | 2.46 | 0.55 | 0.23 | 0.11 | 2.29 | 1.95 | 2.21 | -0.33 | 0.21 | 0.19 | 1.765 | 0.609 | 68.52 | 13.1 |
| 11.2 | 4.69 | 1.57 | 2.63 | 0.52 | 0.03 | 0.04 | 2.60 | 1.58 | 2.56 | -0.28 | 0.13 | 0.17 | 1.828 | 0.614 | 69.72 | 13.1 |
| 11.3 | 4.51 | 1.87 | 2.20 | 0.56 | 0.04 | 0.00 | 2.75 | 1.52 | 2.29 | -0.14 | 0.21 | 0.11 | 1.797 | 0.609 | 69.77 | 12.4 |
| 11.4 | 4.90 | 2.07 | 2.51 | 0.40 | -0.23 | 0.15 | 3.51 | 1.56 | 2.17 | -0.17 | 0.05 | 0.16 | 1.889 | 0.639 | 73.84 | 13.3 |
| 11.5 | 4.05 | 2.11 | 2.22 | 0.62 | 0.03 | -0.08 | 3.97 | 1.87 | 2.68 | -0.26 | -0.16 | 0.62 | 1.840 | 0.772 | 89.94 | 14.9 |
| 11.6 | 3.62 | 2.20 | 2.38 | 0.64 | 0.00 | -0.32 | 3.99 | 1.51 | 1.99 | -0.15 | -0.09 | 0.16 | 1.793 | 0.696 | 81.81 | 13.1 |
| 11.7 | 3.37 | 2.45 | 2.37 | 0.62 | -0.01 | -0.25 | 3.88 | 1.44 | 2.05 | -0.01 | -0.05 | 0.05 | 1.790 | 0.687 | 81.43 | 13.0 |
| 11.8 | 3.05 | 2.58 | 2.65 | 0.66 | -0.07 | -0.26 | 3.94 | 1.70 | 2.02 | 0.07 | -0.05 | 0.04 | 1.806 | 0.706 | 84.42 | 13.5 |
| 11.9 | 2.86 | 2.72 | 2.47 | 0.59 | -0.12 | -0.12 | 3.77 | 1.82 | 2.45 | 0.18 | -0.12 | -0.15 | 1.800 | 0.744 | 89.73 | 14.1 |
| 12.0 | 3.25 | 2.95 | 2.86 | 0.58 | -0.18 | -0.09 | 3.51 | 1.94 | 2.28 | 0.20 | -0.21 | -0.05 | 1.869 | 0.689 | 83.83 | 14.0 |
| 12.1 | 3.05 | 2.92 | 2.42 | 0.46 | 0.00 | -0.04 | 4.11 | 2.28 | 2.58 | 0.31 | -0.40 | -0.05 | 1.856 | 0.806 | 98.85 | 15.5 |
| 12.2 | 2.65 | 2.69 | 2.38 | 0.63 | 0.23 | -0.13 | 3.93 | 2.51 | 2.37 | 0.27 | -0.28 | 0.08 | 1.799 | 0.816 | 100.89 | 15.3 |
| 12.3 | 2.53 | 2.50 | 2.48 | 0.44 | 0.18 | -0.12 | 4.16 | 2.32 | 2.34 | 0.50 | -0.18 | -0.05 | 1.785 | 0.825 | 102.79 | 15.2 |
| 12.4 | 2.19 | 2.85 | 2.65 | 0.28 | 0.22 | -0.12 | 4.13 | 2.24 | 2.47 | 0.41 | -0.13 | -0.05 | 1.799 | 0.820 | 103.06 | 15.5 |
| 12.5 | 1.99 | 2.94 | 2.42 | 0.38 | 0.16 | -0.05 | 4.29 | 3.49 | 2.83 | 0.59 | -0.02 | -0.02 | 1.837 | 0.963 | 121.94 | 18.0 |
| 12.6 | 1.47 | 1.69 | 2.10 | 0.18 | 0.12 | -0.07 | 3.88 | 2.74 | 2.67 | 0.27 | -0.18 | -0.19 | 1.630 | 0.950 | 121.32 | 16.6 |
| 12.7 | 1.43 | 1.99 | 2.15 | 0.27 | 0.18 | -0.03 | 3.81 | 2.39 | 2.53 | 0.43 | -0.12 | -0.18 | 1.629 | 0.893 | 114.96 | 15.5 |
| 12.8 | 1.18 | 1.97 | 1.90 | 0.17 | 0.20 | 0.03 | 3.46 | 2.39 | 2.60 | 0.40 | -0.10 | -0.21 | 1.575 | 0.894 | 116.05 | 15.3 |
| 12.9 | 1.39 | 2.17 | 2.00 | 0.24 | 0.18 | 0.14 | 3.45 | 2.40 | 2.42 | 0.49 | -0.10 | -0.17 | 1.609 | 0.857 | 112.03 | 14.7 |
| 13.0 | 1.16 | 2.07 | 2.04 | 0.16 | 0.24 | 0.15 | 3.13 | 2.46 | 2.21 | 0.56 | -0.04 | -0.03 | 1.565 | 0.830 | 109.40 | 14.0 |
| 13.1 | 1.27 | 1.98 | 2.15 | 0.03 | 0.17 | 0.09 | 3.10 | 2.51 | 2.64 | 0.61 | 0.03 | -0.07 | 1.595 | 0.862 | 114.50 | 14.8 |
| 13.2 | 1.39 | 1.92 | 1.99 | -0.09 | 0.01 | 0.14 | 3.08 | 2.39 | 2.54 | 0.59 | -0.11 | -0.04 | 1.576 | 0.848 | 113.46 | 14.4 |
| 13.3 | 1.19 | 1.94 | 1.89 | -0.15 | 0.18 | 0.13 | 2.96 | 2.28 | 2.57 | 0.49 | -0.21 | -0.01 | 1.544 | 0.842 | 113.52 | 14.2 |
| 13.4 | 1.15 | 1.83 | 1.79 | -0.26 | 0.30 | 0.13 | 2.91 | 2.29 | 2.59 | 0.43 | -0.19 | -0.03 | 1.522 | 0.853 | 115.80 | 14.5 |
| 13.5 | 1.25 | 1.92 | 1.60 | -0.21 | 0.31 | 0.13 | 2.60 | 2.12 | 2.28 | 0.36 | -0.05 | -0.03 | 1.485 | 0.785 | 107.37 | 12.9 |
| 13.6 | 1.44 | 2.00 | 1.77 | -0.27 | 0.29 | 0.19 | 2.67 | 2.20 | 2.24 | 0.34 | 0.01 | 0.06 | 1.528 | 0.775 | 106.80 | 12.9 |
| 13.7 | 1.47 | 1.98 | 1.68 | -0.22 | 0.30 | 0.16 | 2.85 | 2.29 | 2.38 | 0.25 | -0.01 | 0.08 | 1.539 | 0.813 | 112.92 | 13.6 |
| 13.8 | 1.48 | 2.03 | 1.77 | -0.24 | 0.36 | 0.14 | 3.01 | 2.14 | 2.23 | 0.37 | 0.06 | 0.17 | 1.547 | 0.795 | 111.18 | 13.3 |
| 13.9 | 1.22 | 2.08 | 1.58 | -0.37 | 0.23 | 0.00 | 2.94 | 2.09 | 2.09 | 0.29 | 0.15 | 0.17 | 1.501 | 0.791 | 111.40 | 13.1 |
| 14.0 | 1.07 | 2.00 | 1.59 | -0.44 | 0.19 | -0.09 | 2.91 | 2.30 | 2.04 | 0.09 | 0.10 | 0.12 | 1.487 | 0.813 | 115.37 | 13.6 |
| 14.1 | 1.01 | 2.05 | 1.82 | -0.24 | 0.27 | -0.01 | 2.69 | 2.14 | 1.89 | 0.07 | 0.09 | 0.05 | 1.483 | 0.755 | 107.92 | 12.5 |
| 14.2 | 1.08 | 2.13 | 1.87 | -0.13 | 0.30 | -0.04 | 2.59 | 2.17 | 1.87 | 0.08 | 0.15 | 0.05 | 1.496 | 0.739 | 106.29 | 12.2 |
| 14.3 | 1.07 | 2.08 | 2.00 | -0.16 | 0.21 | -0.02 | 2.69 | 2.28 | 2.05 | 0.19 | 0.31 | 0.01 | 1.519 | 0.770 | 111.59 | 12.8 |
| 14.4 | 1.08 | 2.12 | 2.03 | -0.21 | 0.09 | 0.00 | 2.55 | 2.21 | 2.03 | 0.23 | 0.27 | 0.02 | 1.517 | 0.747 | 109.00 | 12.4 |
| 14.5 | 1.03 | 2.17 | 2.04 | -0.33 | 0.08 | 0.01 | 2.72 | 2.22 | 2.20 | 0.30 | 0.15 | -0.06 | 1.533 | 0.776 | 114.11 | 13.3 |
| 14.6 | 0.73 | 2.26 | 1.98 | -0.38 | 0.09 | 0.09 | 2.61 | 2.27 | 2.10 | 0.19 | 0.16 | 0.02 | 1.502 | 0.774 | 114.55 | 13.5 |
| 14.7 | 0.97 | 2.46 | 2.16 | -0.44 | 0.14 | 0.06 | 2.34 | 2.37 | 2.10 | 0.06 | 0.19 | 0.11 | 1.550 | 0.732 | 109.12 | 12.8 |
| 14.8 | 0.91 | 2.36 | 2.02 | -0.41 | 0.02 | -0.09 | 2.35 | 2.55 | 2.33 | -0.02 | 0.26 | 0.10 | 1.542 | 0.781 | 117.18 | 13.5 |
| 14.9 | 0.98 | 2.36 | 1.92 | -0.30 | -0.01 | -0.05 | 2.29 | 3.17 | 2.23 | -0.19 | 0.13 | 0.08 | 1.559 | 0.822 | 124.21 | 14.1 |
| 15.0 | 1.14 | 2.01 | 2.10 | -0.27 | 0.08 | -0.12 | 2.29 | 3.02 | 2.22 | 0.03 | 0.09 | 0.00 | 1.551 | 0.809 | 122.92 | 13.7 |
| 15.1 | 1.05 | 1.80 | 2.08 | -0.34 | 0.12 | -0.04 | 2.19 | 2.61 | 2.55 | -0.08 | 0.27 | -0.16 | 1.515 | 0.809 | 123.74 | 13.5 |
| 15.2 | 1.27 | 1.98 | 1.75 | -0.34 | -0.01 | 0.03 | 2.13 | 2.79 | 2.52 | -0.13 | 0.30 | -0.12 | 1.527 | 0.813 | 125.24 | 13.4 |
| 15.3 | 1.52 | 1.92 | 1.79 | -0.20 | -0.09 | 0.05 | 2.18 | 2.92 | 2.43 | -0.16 | 0.23 | -0.01 | 1.549 | 0.810 | 125.67 | 13.3 |
| 15.4 | 1.93 | 1.73 | 1.75 | -0.24 | -0.12 | 0.06 | 2.81 | 2.84 | 2.40 | -0.12 | 0.12 | -0.05 | 1.587 | 0.845 | 131.91 | 14.3 |
| 15.5 | 1.21 | 1.58 | 1.72 | -0.15 | -0.04 | 0.08 | 3.14 | 2.80 | 2.31 | -0.18 | 0.03 | 0.01 | 1.523 | 0.903 | 141.81 | 15.2 |
| 15.6 | 0.61 | 1.58 | 1.87 | -0.09 | 0.01 | 0.07 | 3.04 | 2.84 | 2.29 | -0.14 | 0.13 | 0.03 | 1.483 | 0.920 | 145.41 | 15.9 |
| 15.7 | 0.52 | 1.58 | 1.92 | -0.11 | 0.00 | 0.04 | 2.77 | 2.61 | 2.48 | -0.06 | 0.15 | -0.02 | 1.464 | 0.895 | 142.40 | 15.5 |
| 15.8 | 0.47 | 1.66 | 1.76 | -0.05 | 0.00 | 0.16 | 2.46 | 2.63 | 2.43 | -0.06 | 0.13 | 0.04 | 1.435 | 0.873 | 139.81 | 15.0 |
| 16.0 | 0.17 | 1.76 | 1.76 | -0.20 | -0.16 | -0.10 | 2.41 | 2.84 | 2.46 | -0.03 | 0.15 | 0.01 | 1.429 | 0.900 | 145.89 | 16.2 |
| 16.5 | 0.75 | 1.11 | 1.53 | -0.26 | -0.13 | 0.23 | 2.10 | 2.98 | 2.36 | 0.11 | 0.11 | 0.02 | 1.388 | 0.893 | 149.42 | 14.8 |
| 17.0 | 0.77 | 1.33 | 1.34 | -0.26 | -0.12 | 0.00 | 2.16 | 2.71 | 2.62 | -0.16 | -0.08 | 0.10 | 1.395 | 0.894 | 154.08 | 14.9 |
| 17.5 | 0.54 | 1.08 | 1.21 | -0.15 | -0.06 | -0.01 | 2.16 | 2.96 | 2.77 | -0.29 | -0.12 | 0.15 | 1.368 | 0.962 | 170.71 | 16.5 |
| 18.0 | 0.29 | 0.83 | 1.07 | 0.00 | 0.04 | -0.08 | 2.06 | 3.34 | 2.57 | -0.23 | -0.02 | 0.00 | 1.321 | 1.006 | 183.62 | 17.7 |
| 18.5 | 0.21 | -0.07 | 1.00 | -0.03 | 0.07 | -0.23 | 1.68 | 2.75 | 3.08 | -0.13 | 0.01 | 0.02 | 1.206 | 1.038 | 194.58 | 19.5 |
| 19.0 | 0.27 | 0.06 | 0.39 | 0.00 | -0.02 | -0.16 | 1.70 | 2.26 | 2.73 | -0.20 | -0.03 | 0.00 | 1.114 | 1.001 | 192.83 | 18.6 |
| 19.5 | 0.29 | 0.28 | 0.60 | -0.03 | 0.10 | -0.25 | 1.65 | 2.28 | 2.43 | -0.29 | 0.04 | -0.27 | 1.128 | 0.940 | 185.70 | 17.0 |
| 20.0 | 0.26 | -0.10 | 0.16 | 0.14 | -0.01 | 0.01 | 1.50 | 2.18 | 2.44 | -0.18 | 0.02 | -0.22 | 1.037 | 0.984 | 199.45 | 18.7 |
| 20.5 | 0.18 | -0.20 | -0.24 | 0.17 | 0.01 | 0.11 | 1.43 | 2.10 | 2.23 | -0.10 | -0.03 | 0.00 | 0.958 | 1.003 | 208.37 | 20.5 |
| 21.0 | 0.19 | -0.16 | -0.06 | 0.10 | 0.07 | 0.06 | 1.50 | 1.80 | 1.83 | -0.05 | 0.03 | 0.05 | 0.921 | 0.927 | 197.35 | 19.0 |
| 21.5 | 0.05 | -0.14 | -0.16 | 0.09 | 0.00 | -0.04 | 1.46 | 1.62 | 1.95 | -0.04 | 0.04 | 0.03 | 0.893 | 0.939 | 204.54 | 19.9 |
| 22.0 | -0.05 | -0.19 | -0.23 | 0.05 | -0.02 | -0.01 | 1.15 | 1.44 | 1.66 | -0.09 | 0.05 | -0.04 | 0.797 | 0.889 | 198.22 | 20.6 |
| 22.5 | -0.07 | -0.24 | -0.31 | 0.14 | 0.01 | -0.06 | 1.01 | 1.34 | 1.60 | -0.06 | 0.06 | -0.06 | 0.751 | 0.879 | 200.40 | 21.7 |
| 23.0 | 0.02 | -0.21 | -0.32 | 0.08 | 0.04 | -0.02 | 0.91 | 1.31 | 1.51 | -0.02 | 0.02 | -0.06 | 0.737 | 0.842 | 196.35 | 20.7 |
| 23.5 | 0.09 | -0.26 | -0.36 | 0.08 | -0.02 | 0.03 | 0.84 | 1.15 | 1.35 | -0.02 | 0.08 | -0.03 | 0.690 | 0.809 | 192.62 | 21.0 |
| 24.0 | 0.14 | -0.15 | -0.30 | 0.07 | -0.05 | 0.06 | 0.81 | 1.13 | 1.17 | -0.02 | 0.05 | 0.01 | 0.687 | 0.757 | 184.17 | 19.4 |
| 24.5 | 0.20 | -0.09 | -0.28 | 0.10 | -0.04 | -0.03 | 0.80 | 1.02 | 0.95 | -0.02 | 0.04 | 0.00 | 0.658 | 0.700 | 173.76 | 18.9 |
| 25.0 | 0.17 | -0.13 | -0.23 | 0.08 | -0.06 | -0.03 | 0.82 | 1.00 | 0.95 | -0.03 | 0.01 | -0.08 | 0.656 | 0.703 | 178.18 | 19.1 |

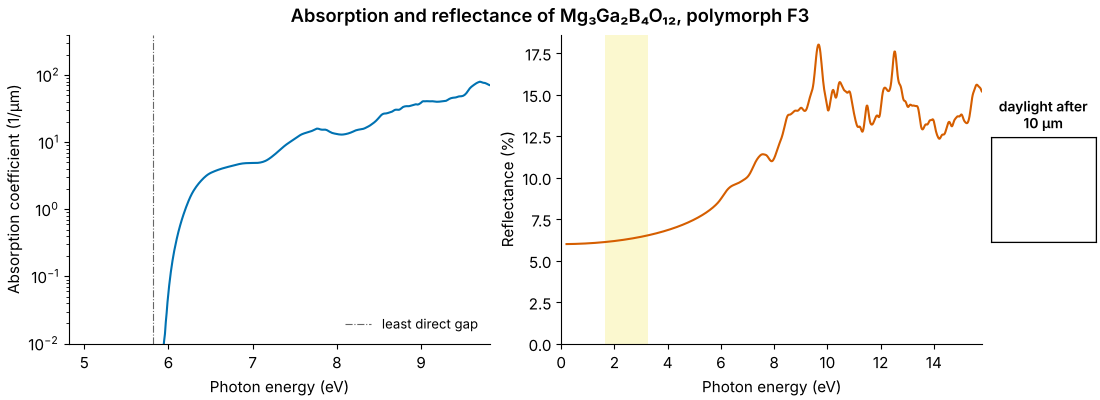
Ordering F3-1 (P-1). The absorption coefficient of the mean permittivity (left), and the reflectance face on as a mean over polarisations, smoothed by 0.05 eV (middle), moved up by 1.26 eV to HSE06's gap. Yellow marks the visible range. The square is the colour of daylight after 10 µm of the crystal, with no loss to reflection.

Daylight that has passed 10 µm of the crystal has the CIELAB coordinates L* 100, a* 0, b* 0, which is colourless. With no shift it has L* 100, a* 0, b* 0, which is colourless. Daylight and the eye are the CIE's standards, D65 and the observer of 1931.

These are the most prominent peaks of the mean ε₂ between bands below 16 eV, after smoothing by 0.1 eV. The shares are those of the transitions within 0.25 eV of each, by the shells on which they start and end.

| Energy (eV) | ε₂ | Largest shares |
| --- | --- | --- |
| 9.70 | 2.99 | O p → Ga s 35%, O p → O p 23% and O p → B p 21% |
| 12.52 | 3.21 | O p → Ga s 32%, O p → O p 18% and O p → B p 13% |


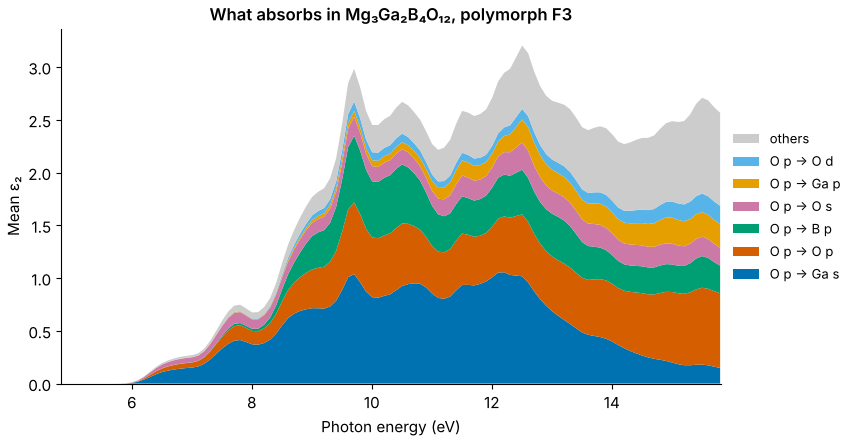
Ordering F3-1 (P-1). The mean ε₂, moved up by 1.26 eV to HSE06's gap, smoothed by 0.1 eV and split by the shells on which its transitions start and end. The shares are those at the coarser mesh's points, by the states' weights in the atoms' spheres.

#### Energy loss and films

A fast electron loses energy in proportion to −Im(1/ε), which peaks at a plasmon, where ε₁ passes through zero. A peak at which ε₁ stays far from zero comes from transitions between bands, and the main plasmon can lie above the range shown. Local fields, which are left out, move such peaks, and transitions above 30 eV count here only by their static part. The curve is highest near the end of its range, and isn't reliable there, since local fields can damp such a rise strongly and the calculated bands are running out.

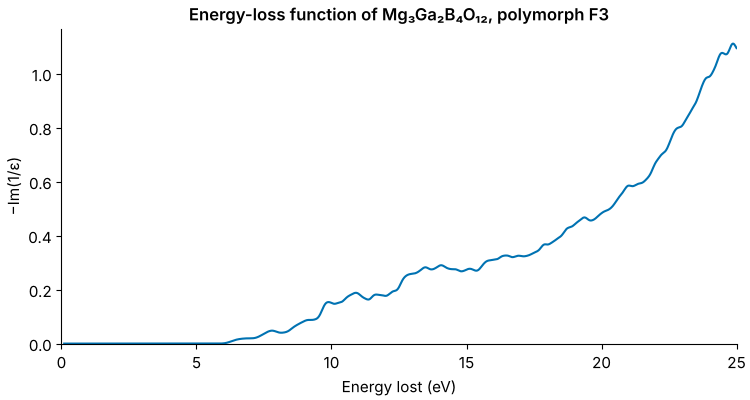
Ordering F3-1 (P-1). The loss function of the mean permittivity, as fast electrons would see it at small angles, moved up by 1.26 eV to HSE06's gap, smoothed by 0.1 eV.

A free-standing film of thickness d passes the share |(1 − r²) e^(iδ) / (1 − r² e^(2iδ))|² of the light, with r = (√ε − 1)/(√ε + 1) and δ = 2π √ε d/λ. The table gives it in %, for the mean permittivity.

| Wavelength (nm) | 50 nm | 200 nm | 1000 nm |
| --- | --- | --- | --- |
| 193 | 83.8 | 49.8 | 4.2 |
| 248 | 81.9 | 91.5 | 94.4 |
| 355 | 76.8 | 97.5 | 76.9 |
| 405 | 78.5 | 81.5 | 83.7 |
| 486 | 81.7 | 80.3 | 95.9 |
| 589 | 85.5 | 95.8 | 81.6 |
| 656 | 87.5 | 100.0 | 99.0 |
| 1064 | 94.3 | 80.9 | 97.1 |
| 1550 | 97.1 | 79.5 | 95.9 |
| 2500 | 98.9 | 87.1 | 83.8 |

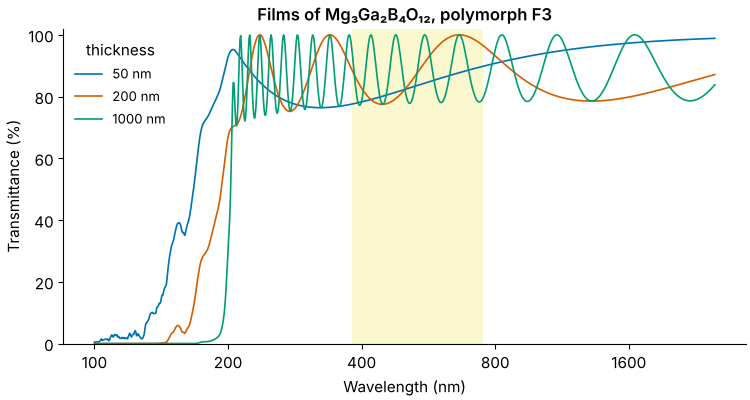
Ordering F3-1 (P-1). The transmittance of free-standing films of fine grains, with their interference fringes, moved up by 1.26 eV to HSE06's gap. Yellow marks the visible range.

#### Refractive index

Under the gap the principal indices are the roots of the tensor's eigenvalues, and the birefringence is the greatest less the least. The lattice's part, which lowers the index in the infrared, is left out.

| Wavelength (nm) | Least | Middle | Greatest | Mean | Birefringence |
| --- | --- | --- | --- | --- | --- |
| 248 | 1.691 | 1.762 | 1.804 | 1.752 | 0.113 |
| 355 | 1.640 | 1.697 | 1.738 | 1.692 | 0.097 |
| 405 | 1.631 | 1.686 | 1.725 | 1.681 | 0.094 |
| 486 | 1.622 | 1.675 | 1.714 | 1.670 | 0.092 |
| 589 | 1.615 | 1.667 | 1.705 | 1.663 | 0.090 |
| 656 | 1.613 | 1.664 | 1.702 | 1.660 | 0.089 |
| 1064 | 1.606 | 1.657 | 1.694 | 1.652 | 0.088 |
| 1550 | 1.604 | 1.654 | 1.691 | 1.650 | 0.087 |
| 2500 | 1.603 | 1.653 | 1.690 | 1.649 | 0.087 |
| 5000 | 1.603 | 1.653 | 1.689 | 1.648 | 0.087 |

The Abbe number is (n₅₈₉ − 1)/(n₄₈₆ − n₆₅₆) = 0.6628/0.01030 = 64. Infrared phonons and excitons, which are missing, would both lower it.

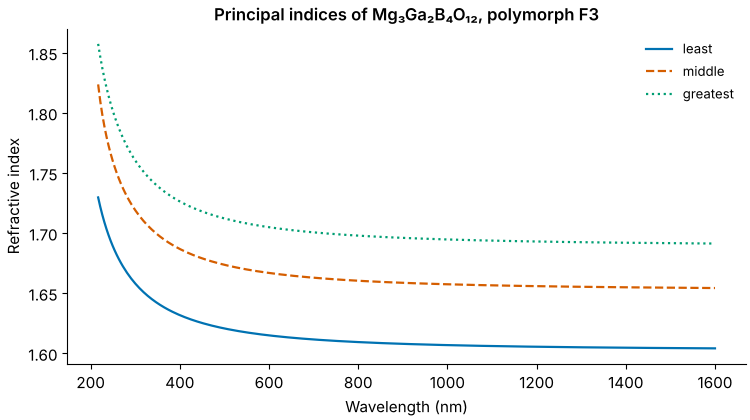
Ordering F3-1 (P-1). The three principal refractive indices where the crystal doesn't absorb by direct transitions, moved up by 1.26 eV to HSE06's gap. The lattice's part is left out.

Up to 4.36 eV the mean permittivity fits Sellmeier's form n² = 1.6571 + 1.0600 λ²/(λ² − 0.01531), with λ in µm, and misses by 8.4e-05 as a root mean square. From it come the group index, n − λ dn/dλ, and the dispersion of the group velocity, λ³/(2πc²) d²n/dλ². The lattice's part, which turns the dispersion negative in the infrared, is left out.

| Wavelength (nm) | Index | Group index | Dispersion (fs²/mm) |
| --- | --- | --- | --- |
| 355 | 1.692 | 1.791 | 217 |
| 405 | 1.681 | 1.753 | 173 |
| 486 | 1.670 | 1.718 | 132 |
| 589 | 1.663 | 1.694 | 102 |
| 656 | 1.660 | 1.685 | 89 |
| 1064 | 1.653 | 1.662 | 51 |
| 1550 | 1.650 | 1.655 | 34 |
| 2500 | 1.649 | 1.651 | 21 |

#### Excitons

The band structure's run gave the edges' curvatures along x, y and z, as inverse masses in units of the free electron's: -0.052, 0.283, 0.483 for holes and 2.572, 2.047, 1.564 for electrons. Their means are 0.238 and 2.061, so the reduced mass is μ = 1/(0.238 + 2.061) = 0.435. With the electronic permittivity ε = 2.72, the hydrogen model binds an exciton by 13.606 eV × μ/ε² = 802 meV, at a radius of 0.529 Å × ε/μ = 3.3 Å. That radius is under 8 Å, the least at which the model is trusted here, so the number only says that the exciton is tightly bound.

#### Error bars

Each value was found again from the coarser mesh's spectrum, and with the gap raised by its own error bar. Its error bar is the root of the sum of the two changes' squares. That covers the sampling of the Brillouin zone alone. The last column has each value with r²SCAN+rVV10's own gap, and so shows how much it hangs on the functional. Neither covers excitons, local fields or the lattice's motion.

|  | Finer mesh | Coarser mesh | Gap raised by its error bar | ± | With no shift |
| --- | --- | --- | --- | --- | --- |
| Mean electronic permittivity after the shift | 2.717 | 2.716 | 2.715 | 0.002 | 2.896 |
| Least principal permittivity | 2.568 | 2.566 | 2.566 | 0.003 | 2.726 |
| Greatest principal permittivity | 2.853 | 2.853 | 2.851 | 0.003 | 3.051 |
| Mean index at 589 nm | 1.6628 | 1.6625 | 1.6620 | 0.0008 | 1.7226 |
| Birefringence at 589 nm without local fields | 0.0901 | 0.0908 | 0.0900 | 0.0006 | 0.1010 |
| Abbe number | 64.3 | 64.6 | 64.6 | 0.3 | 47.8 |
| Energy at which absorption first reaches 1 per µm (eV) | 6.200 | 6.296 | 6.218 | 0.098 | 4.975 |
| Absorption 0.5 eV above the least direct gap (1/µm) | 2.07 | 1.13 | 2.08 | 0.94 | 1.64 |
| Absorption 1 eV above the least direct gap (1/µm) | 4.66 | 5.57 | 4.68 | 0.90 | 3.77 |
| Reflectance at 589 nm (%) | 6.20 | 6.20 | 6.19 | 0.01 | 7.05 |

The error bar of HSE06's gaps is the 0.0186 eV between its two meshes, and covers the mesh alone.

### Ordering F3-7 (P1)

#### Set-up

The cell has 63 atoms, and these vectors in Å, which fix the axes x, y and z and all fractional coordinates: a₁ = (8.6239, -0.0011, -0.0022); a₂ = (-4.0833, 8.0700, 0.0266); a₃ = (-3.5775, -3.0779, 8.3937). The ground state is that of r²SCAN+rVV10 in VASP, at 600 eV on a 3×3×2 mesh, with 348 valence electrons.

```
       N       E                     dE             d eps       ncg     rms          rms(c)
DAV:   1    -0.564122164703E+03   -0.56412E+03   -0.11458E+01  6064   0.189E+01    0.289E+00
DAV:   2    -0.564087523715E+03    0.34641E-01   -0.84875E-01  7720   0.559E+00    0.411E+00
DAV:   3    -0.564099021871E+03   -0.11498E-01   -0.11308E-01  7664   0.142E+00    0.420E+00
DAV:   4    -0.564111687449E+03   -0.12666E-01   -0.53140E-02  8216   0.291E+00    0.355E+00
DAV:   5    -0.564131807774E+03   -0.20120E-01   -0.12792E-01  8320   0.332E+00    0.337E+00
DAV:   6    -0.564091929275E+03    0.39878E-01   -0.97540E-02  8136   0.336E+00    0.905E-01
DAV:   7    -0.564090149513E+03    0.17798E-02   -0.17199E-02  8136   0.869E-01    0.515E-01
DAV:   8    -0.564090963389E+03   -0.81388E-03   -0.37411E-03  8136   0.363E-01    0.629E-01
DAV:   9    -0.564089134718E+03    0.18287E-02   -0.23383E-03  7472   0.592E-01    0.495E-01
DAV:  10    -0.564088031948E+03    0.11028E-02   -0.40447E-03  8024   0.733E-01    0.251E-01
DAV:  11    -0.564088248584E+03   -0.21664E-03   -0.15806E-03  8360   0.181E-01    0.161E-01
DAV:  12    -0.564088294393E+03   -0.45809E-04   -0.26830E-04  4928   0.657E-02    0.159E-01
DAV:  13    -0.564088295132E+03   -0.73885E-06   -0.42148E-05  4592   0.164E-02
   1 F= -.56408830E+03 E0= -.56408830E+03  d E =-.103328E-18
```

Its density was then held while many empty bands were found on other meshes. ε₂ is the sum of the squared dipoles of all the vertical transitions at each energy, integrated by tetrahedra, and ε₁ follows from it by the Kramers–Kronig relation. This treats electrons and holes as independent, so it has no excitons, no local fields and no transitions that need a phonon. These are the optical run's main settings.

```
ENCUT = 600
NBANDS = 346
ISMEAR = -5
SIGMA = 0.03
METAGGA = R2SCAN
LUSE_VDW = True
BPARAM = 11.95
CPARAM = 0.0093
ICHARG = 11
LOPTICS = True
OMEGAMAX = 120
NEDOS = 12001
CSHIFT = 1e-06
```

#### Convergence

On the 2×2×2 mesh VASP's real part begins with the static tensor:

```
  frequency dependent      REAL DIELECTRIC FUNCTION (independent particle, no local field effects) density-density
     E(ev)        X           Y           Z          XY          YZ          ZX
    0.000000    3.008064    2.766906    2.906820   -0.090683   -0.000363    0.001742
```

On the 3×3×3 mesh VASP's real part begins with the static tensor:

```
  frequency dependent      REAL DIELECTRIC FUNCTION (independent particle, no local field effects) density-density
     E(ev)        X           Y           Z          XY          YZ          ZX
    0.000000    3.007995    2.767782    2.908204   -0.090610   -0.000232    0.001322
```

| Mesh | Distinct points | Bands | Complete to (eV) | Least direct gap (eV) | ε₁(0) along x | Along y | Along z | Mean |
| --- | --- | --- | --- | --- | --- | --- | --- | --- |
| 2×2×2 | 8 | 352 | 24.06 | 4.798 | 3.008 | 2.767 | 2.907 | 2.894 |
| 3×3×3 | 14 | 352 | 23.9 | 4.798 | 3.008 | 2.768 | 2.908 | 2.895 |

A run is complete up to its top band's lowest level, measured from the valence top. VASP rounds the number of bands up to suit its processors, so two meshes can have unlike numbers. The finer mesh is the one used from here on. As a check, the static limit was also summed directly from the dipoles at the mesh's points, as ε = 1 + (8π e²/V) Σ w r²/ΔE, where r² is the squared dipole as a mean over x, y and z, with e² = 14.400 eV Å, V = 584.74 Å³ and w each point's weight with its spins. That gives 2.894, against 2.895 from VASP. Up to 21 eV, where both runs are complete, this sum is 2.749 on the coarser mesh and 2.746 on the finer. The table shows how this sum and the oscillator strengths build up with the transitions' energy.

| Up to (eV) | ε₁(0) so far | Electrons' worth of strength |
| --- | --- | --- |
| 5 | 1.001 | 0.01 |
| 6 | 1.023 | 0.31 |
| 7 | 1.085 | 1.45 |
| 8 | 1.204 | 4.31 |
| 9 | 1.404 | 10.50 |
| 10 | 1.581 | 17.22 |
| 11 | 1.742 | 24.78 |
| 12 | 1.909 | 34.14 |
| 14 | 2.142 | 50.77 |
| 16 | 2.365 | 72.05 |
| 18 | 2.558 | 95.58 |
| 20 | 2.697 | 116.79 |
| 22 | 2.784 | 132.94 |
| 24 | 2.838 | 145.02 |
| 26 | 2.868 | 152.79 |
| 28 | 2.880 | 156.52 |
| 30 | 2.885 | 158.43 |
| all | 2.894 | 163.08 |

A complete set of bands would give about the cell's 348 electrons, so 185 are missing, all in transitions above 23.9 eV. One electron's strength at the energy ΔE adds (4π e² ħ²/mV)/ΔE² = 2.36 eV²/ΔE² to the static permittivity. So the permittivity here is too low, by at most 185 × 2.36/23.9² = 0.76, and by less as far as those transitions lie higher.

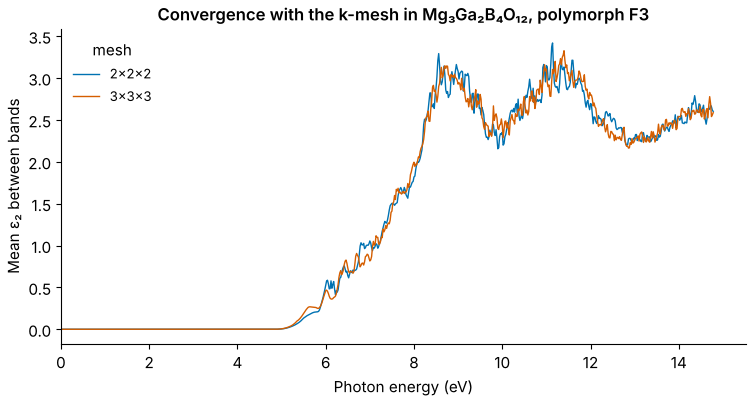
Ordering F3-7 (P1). The mean ε₂ of transitions between bands on each k-mesh, as calculated, with no shift and no further smoothing.

#### The gap

The band edges were sought on the finer mesh and in a further run at the held density, at Γ and at the band edges' own points. These are VASP's levels in eV round the gap, where the edges and the least direct gap lie.

```
 k-point     2 :      -0.2500   -0.3333    0.3333
  band No.  band energies     occupation
    173       3.3328      2.00000
    174       3.3962      2.00000
    175       8.9570      0.00000
    176       9.3359      0.00000
 k-point     1 :       0.0000    0.0000    0.0000
  band No.  band energies     occupation
    173       3.2984      2.00000
    174       3.3937      2.00000
    175       8.1917      0.00000
    176       9.3007      0.00000
```

So r²SCAN+rVV10 has the valence top at (-0.25, -0.333, 0.333) and the conduction bottom at Γ, and its gap is 8.1917 − 3.3962 = 4.796 eV. The least direct gap is 4.798 eV, at Γ.

A semilocal functional tends to make gaps too narrow, so the levels were calculated again in the hybrid HSE06. A gap needs fewer k-points than a spectrum does. It was run at 500 eV on a 2×2×2 mesh, with the band edges' own points added at no weight where the mesh lacks them. r²SCAN was run first with the same settings and no rVV10, to give the starting orbitals and a gap to compare with.

```
 k-point     9 :      -0.2500   -0.3333    0.3333
  band No.  band energies     occupation
    173       3.3461      2.00000
    174       3.4094      2.00000
    175       8.9905      0.00000
    176       9.3736      0.00000
 k-point     1 :       0.0000    0.0000    0.0000
  band No.  band energies     occupation
    173       3.3125      2.00000
    174       3.4065      2.00000
    175       8.2457      0.00000
    176       9.3321      0.00000
```

Its gap is 8.2457 − 3.4094 = 4.836 eV, and its least direct gap among these few points 4.839 eV. The hybrid then took these settings and cycles.

```
ENCUT = 500
NBANDS = 192
GGA = PE
LHFCALC = True
HFSCREEN = 0.20787
PRECFOCK = Fast
```

```
       N       E                     dE             d eps       ncg     rms          rms(c)
DAV:   1    -0.533721002872E+03   -0.53372E+03   -0.38589E+00  5664   0.145E+01    0.380E+00
DAV:   2    -0.533767395933E+03   -0.46393E-01   -0.46624E-01  4576   0.332E+00    0.338E+00
DAV:   3    -0.533762100403E+03    0.52955E-02   -0.49379E-02  5568   0.104E+00    0.289E+00
DAV:   4    -0.533762815996E+03   -0.71559E-03   -0.11605E-02  5040   0.465E-01    0.231E+00
DAV:   5    -0.533763400882E+03   -0.58489E-03   -0.11470E-03  2352   0.177E-01    0.176E+00
DAV:   6    -0.533763669177E+03   -0.26829E-03   -0.83790E-04  2192   0.125E-01    0.135E+00
DAV:   7    -0.533763849927E+03   -0.18075E-03   -0.56242E-04  2224   0.130E-01
   1 F= -.53376385E+03 E0= -.53376385E+03  d E =-.254134E-13
```

These are its levels at every point that was run.

```
 k-point     1 :       0.0000    0.0000    0.0000
  band No.  band energies     occupation
    173       2.3944      2.00000
    174       2.4922      2.00000
    175       8.5321      0.00000
    176       9.5968      0.00000
 k-point     2 :       0.5000    0.0000    0.0000
  band No.  band energies     occupation
    173       2.3709      2.00000
    174       2.4181      2.00000
    175       9.6819      0.00000
    176       9.7172      0.00000
 k-point     3 :       0.0000    0.5000    0.0000
  band No.  band energies     occupation
    173       2.4345      2.00000
    174       2.4544      2.00000
    175       9.1170      0.00000
    176       9.5798      0.00000
 k-point     4 :       0.5000    0.5000    0.0000
  band No.  band energies     occupation
    173       2.4104      2.00000
    174       2.4440      2.00000
    175       9.3843      0.00000
    176       9.7557      0.00000
 k-point     5 :       0.0000    0.0000    0.5000
  band No.  band energies     occupation
    173       2.3556      2.00000
    174       2.4116      2.00000
    175       9.0645      0.00000
    176       9.4752      0.00000
 k-point     6 :       0.5000    0.0000    0.5000
  band No.  band energies     occupation
    173       2.4518      2.00000
    174       2.4913      2.00000
    175       9.5264      0.00000
    176       9.6988      0.00000
 k-point     7 :       0.0000    0.5000    0.5000
  band No.  band energies     occupation
    173       2.4102      2.00000
    174       2.4632      2.00000
    175       9.1097      0.00000
    176       9.6684      0.00000
 k-point     8 :       0.5000    0.5000    0.5000
  band No.  band energies     occupation
    173       2.4281      2.00000
    174       2.4595      2.00000
    175       9.5435      0.00000
    176       9.7839      0.00000
 k-point     9 :      -0.2500   -0.3333    0.3333
  band No.  band energies     occupation
    173       2.4311      2.00000
    174       2.5004      2.00000
    175       9.2605      0.00000
    176       9.6759      0.00000
```

The valence top lies at (-0.25, -0.333, 0.333) and the conduction bottom at Γ, so the gap is 8.5321 − 2.5004 = 6.032 eV. Among these points the least direct gap is 6.040 eV, at Γ. At the same settings the hybrid thus changes the gap by +1.195 eV. Those settings, with no rVV10, a lower cutoff and fewer points, take the gap from r²SCAN+rVV10's 4.796 to 4.836 eV, which no error bar here covers. Against the gap of the spectrum's own bands, HSE06's lies 6.0317 − 4.7955 = 1.2362 eV higher. Moving all their empty levels up by that puts their least direct gap at 4.798 + 1.236 = 6.03 eV.

For an error bar both were run again on a 2×2×1 mesh. First r²SCAN, then HSE06:

```
 k-point     5 :      -0.2500   -0.3333    0.3333
  band No.  band energies     occupation
    173       3.3482      2.00000
    174       3.4117      2.00000
    175       8.9905      0.00000
    176       9.3735      0.00000
 k-point     1 :       0.0000    0.0000    0.0000
  band No.  band energies     occupation
    173       3.3152      2.00000
    174       3.4087      2.00000
    175       8.2455      0.00000
    176       9.3321      0.00000
```

```
 k-point     5 :      -0.2500   -0.3333    0.3333
  band No.  band energies     occupation
    173       2.4343      2.00000
    174       2.5035      2.00000
    175       9.2599      0.00000
    176       9.6756      0.00000
 k-point     1 :       0.0000    0.0000    0.0000
  band No.  band energies     occupation
    173       2.3943      2.00000
    174       2.4909      2.00000
    175       8.5354      0.00000
    176       9.5981      0.00000
```

Here the gaps are 8.2455 − 3.4117 = 4.834 eV and 8.5354 − 2.5035 = 6.032 eV, so the hybrid's change is +1.198 eV. HSE06's gaps on the two meshes differ by |6.0317 − 6.0319| = 0.0002 eV.

Spin–orbit coupling was left out, since no p, d or f shell of arsenic or a heavier element makes up 5% of either band edge.

#### Which transitions are allowed

A transition's oscillator strength along an axis is f = ΔE |r|² / (ħ²/2m), with r the dipole between its two states, read from VASP's file WAVEDER. It is added up over degenerate levels, for one spin. ħ²/2m is 3.810 eV Å². Here and below, physical constants are CODATA's. V1 is the highest filled band and C1 the lowest empty one. Here a transition counts as allowed if f reaches 0.05 along some axis, as forbidden if it stays under 0.001, and as weak in between. These are the lowest at the points of the further run, among those from at most the 11 highest filled bands to at most the 7 lowest empty ones, with r²SCAN+rVV10's own energies.

At Γ:

| ΔE (eV) | From | To | r² along x, y, z (Å²) | f along x | f along y | f along z | Kind |
| --- | --- | --- | --- | --- | --- | --- | --- |
| 4.798 | V1 (O p 96%) | C1 (Ga s 54% and O s 27%) | 0.0025, 0.0038, 0.1244 | 0.0032 | 0.0049 | 0.1566 | allowed |
| 4.893 | V2 (O p 96%) | C1 (Ga s 54% and O s 27%) | 0.0014, 0.0011, 0.0075 | 0.0018 | 0.0014 | 0.0096 | weak |
| 4.937 | V3 (O p 96%) | C1 (Ga s 54% and O s 27%) | 0.0002, 0.0014, 0.2414 | 0.0002 | 0.0018 | 0.3128 | allowed |
| 5.006 | V4 (O p 96%) | C1 (Ga s 54% and O s 27%) | 0.0000, 0.0093, 0.1458 | 0.0001 | 0.0123 | 0.1916 | allowed |
| 5.266 | V5 (O p 97%) | C1 (Ga s 54% and O s 27%) | 0.0278, 0.0012, 0.1652 | 0.0384 | 0.0017 | 0.2283 | allowed |
| 5.335 | V6 (O p 96%) | C1 (Ga s 54% and O s 27%) | 0.0000, 0.0000, 0.0155 | 0.0000 | 0.0000 | 0.0217 | weak |
| 5.401 | V7 (O p 96%) | C1 (Ga s 54% and O s 27%) | 0.2100, 0.0121, 0.0060 | 0.2977 | 0.0171 | 0.0084 | allowed |
| 5.438 | V8 (O p 96%) | C1 (Ga s 54% and O s 27%) | 0.0001, 0.0967, 0.0238 | 0.0002 | 0.1381 | 0.0340 | allowed |
| 5.616 | V9 (O p 94%) | C1 (Ga s 54% and O s 27%) | 0.0014, 0.0076, 0.0042 | 0.0020 | 0.0112 | 0.0061 | weak |
| 5.687 | V10 (O p 95%) | C1 (Ga s 54% and O s 27%) | 0.2592, 0.0675, 0.0067 | 0.3869 | 0.1007 | 0.0101 | allowed |
| 5.713 | V11 (O p 95%) | C1 (Ga s 54% and O s 27%) | 0.0269, 0.0398, 0.0027 | 0.0404 | 0.0597 | 0.0040 | allowed |
| 5.907 | V1 (O p 96%) | C2 (Ga s 49%, B p 24% and O p 17%) | 0.0039, 0.0003, 0.0049 | 0.0060 | 0.0004 | 0.0076 | weak |

At (-0.25, -0.333, 0.333):

| ΔE (eV) | From | To | r² along x, y, z (Å²) | f along x | f along y | f along z | Kind |
| --- | --- | --- | --- | --- | --- | --- | --- |
| 5.561 | V1 (O p 97%) | C1 (Ga s 50%, B p 20% and O p 17%) | 0.0026, 0.0018, 0.0105 | 0.0038 | 0.0026 | 0.0154 | weak |
| 5.624 | V2 (O p 96%) | C1 (Ga s 50%, B p 20% and O p 17%) | 0.0009, 0.0002, 0.0003 | 0.0014 | 0.0003 | 0.0004 | weak |
| 5.704 | V3 (O p 96%) | C1 (Ga s 50%, B p 20% and O p 17%) | 0.0017, 0.0040, 0.0043 | 0.0025 | 0.0060 | 0.0064 | weak |
| 5.749 | V4 (O p 97%) | C1 (Ga s 50%, B p 20% and O p 17%) | 0.0020, 0.0012, 0.0182 | 0.0030 | 0.0018 | 0.0275 | weak |
| 5.940 | V1 (O p 97%) | C2 (Ga s 52%, O p 19%, B p 13% and O s 10%) | 0.0015, 0.0021, 0.0230 | 0.0023 | 0.0032 | 0.0358 | weak |
| 5.981 | V5 (O p 97%) | C1 (Ga s 50%, B p 20% and O p 17%) | 0.0020, 0.0036, 0.0381 | 0.0031 | 0.0057 | 0.0598 | allowed |
| 6.003 | V2 (O p 96%) | C2 (Ga s 52%, O p 19%, B p 13% and O s 10%) | 0.0003, 0.0021, 0.0107 | 0.0005 | 0.0033 | 0.0169 | weak |
| 6.075 | V6 (O p 96%) | C1 (Ga s 50%, B p 20% and O p 17%) | 0.0008, 0.0013, 0.0056 | 0.0013 | 0.0021 | 0.0089 | weak |
| 6.083 | V3 (O p 96%) | C2 (Ga s 52%, O p 19%, B p 13% and O s 10%) | 0.0008, 0.0012, 0.0099 | 0.0013 | 0.0019 | 0.0158 | weak |
| 6.128 | V4 (O p 97%) | C2 (Ga s 52%, O p 19%, B p 13% and O s 10%) | 0.0000, 0.0007, 0.0388 | 0.0000 | 0.0010 | 0.0624 | allowed |
| 6.256 | V1 (O p 97%) | C3 (Ga s 45%, O p 22% and B p 20%) | 0.0035, 0.0040, 0.0097 | 0.0057 | 0.0066 | 0.0159 | weak |
| 6.278 | V7 (O p 95%) | C1 (Ga s 50%, B p 20% and O p 17%) | 0.0163, 0.0072, 0.0070 | 0.0268 | 0.0119 | 0.0116 | weak |

The lowest transition, at Γ, goes from O p 96% to Ga s 54% and O s 27%. It is allowed, with f = 0.157 along z.

#### The spectrum

These are rows of VASP's imaginary part, every 0.1 eV and then every 0.5, on the 3×3×3 mesh, from just under the gap, before any shift.

```
  frequency dependent IMAGINARY DIELECTRIC FUNCTION (independent particle, no local field effects) density-density
     E(ev)      X         Y         Z        XY        YZ        ZX
    4.500000    0.000000    0.000000    0.000000    0.000000    0.000000    0.000000
    4.600000    0.000000    0.000000    0.000000    0.000000    0.000000    0.000000
    4.700000    0.000000    0.000000    0.000000    0.000000    0.000000    0.000000
    4.800000    0.000000    0.000000    0.000001    0.000000   -0.000000   -0.000000
    4.900000    0.000212    0.000216    0.002912    0.000006   -0.000577   -0.000353
    5.000000    0.000983    0.000946    0.013790   -0.000006   -0.002502   -0.001460
    5.100000    0.002759    0.002671    0.043463   -0.000191   -0.007373   -0.003299
    5.200000    0.005746    0.005796    0.097373   -0.000653   -0.016506   -0.005770
    5.300000    0.013374    0.012326    0.189392   -0.002181   -0.031643   -0.011102
    5.400000    0.028199    0.024331    0.304307   -0.007726   -0.049317   -0.015889
    5.500000    0.062750    0.041895    0.457400   -0.019060   -0.065583   -0.022390
    5.600000    0.121364    0.066528    0.595292   -0.039057   -0.083975   -0.017877
    5.700000    0.156813    0.068760    0.570638   -0.041361   -0.064344   -0.027420
    5.800000    0.196708    0.086647    0.476352   -0.047022   -0.038512   -0.058458
    5.900000    0.282614    0.141213    0.466739   -0.078084   -0.009877   -0.063699
    6.000000    0.425247    0.241194    0.724593   -0.131901   -0.005445   -0.046584
    6.100000    0.481213    0.242613    0.386072   -0.128445    0.016966    0.028250
    6.200000    0.591995    0.299541    0.261613   -0.154382    0.008936    0.061164
    6.300000    0.810026    0.445403    0.642463   -0.202753   -0.084345    0.072950
    6.400000    0.939168    0.551975    0.621607   -0.195818   -0.086966    0.053933
    6.500000    0.904390    0.685145    0.600295   -0.186374   -0.107343    0.106919
    6.600000    0.850595    0.704390    0.497216   -0.091311   -0.072593    0.061424
    6.700000    1.110936    0.840594    0.795323   -0.128637   -0.011367    0.115475
    6.800000    0.969665    0.673778    0.640164   -0.112212   -0.051575    0.034511
    6.900000    1.179137    0.697126    0.742931   -0.199875   -0.108277    0.085763
    7.000000    0.992779    0.632308    0.814372   -0.123914   -0.097232    0.108060
    7.100000    1.252247    0.773910    0.974487   -0.216010   -0.098833    0.095410
    7.200000    1.265121    0.877743    0.869177   -0.284681    0.005373    0.005327
    7.300000    1.440779    1.058561    1.230752   -0.286310   -0.035148   -0.012359
    7.400000    1.571305    0.968906    1.219472   -0.290072   -0.047024   -0.028017
    7.500000    1.848427    1.042841    1.331805   -0.524264   -0.061584   -0.043451
    7.600000    2.098508    1.393429    1.583831   -0.644069    0.060484   -0.018206
    7.700000    1.852785    1.297996    1.716931   -0.459254    0.089523   -0.110435
    7.800000    1.919815    1.389048    1.644973   -0.483375    0.086828   -0.110284
    7.900000    2.059548    1.414470    1.695348   -0.431473    0.129913   -0.125108
    8.000000    2.263282    1.753630    1.958003   -0.600335    0.154048   -0.005601
    8.100000    2.574047    1.598743    2.062071   -0.518154    0.275088   -0.108589
    8.200000    2.885279    1.697331    2.027754   -0.666438    0.305338   -0.091663
    8.300000    3.299996    1.726102    2.522475   -0.750272    0.401289   -0.314509
    8.400000    3.547921    1.979289    2.594872   -0.735090    0.410017   -0.155699
    8.500000    3.793845    1.980114    2.657707   -0.696779    0.204291    0.066940
    8.600000    4.532968    2.060508    2.588721   -0.951055    0.091828   -0.050200
    8.700000    4.560847    2.112233    2.680787   -0.833755    0.108074    0.166849
    8.800000    4.045230    2.153681    2.915809   -0.696500    0.042043   -0.202242
    8.900000    3.902106    1.979607    3.155273   -0.552557    0.095839    0.086867
    9.000000    3.727924    2.081472    3.015691   -0.395216    0.065835    0.064671
    9.100000    3.777827    2.016494    2.797884   -0.316264   -0.083878    0.035152
    9.200000    3.229234    2.212449    2.732573   -0.191685    0.068015   -0.118967
    9.300000    3.127411    2.113172    2.662066    0.181879    0.086144    0.050391
    9.400000    3.295438    2.323898    3.054397    0.292721   -0.051015   -0.012356
    9.500000    2.999100    2.505388    2.937249    0.412096   -0.086032    0.063760
    9.600000    2.472045    2.152586    2.449428    0.186413    0.019060    0.019792
    9.700000    2.256266    2.051874    2.460958    0.215718    0.029683   -0.002758
    9.800000    2.534117    2.558065    3.242095    0.247325   -0.045448    0.098066
    9.900000    2.057423    2.458113    2.600264    0.289024   -0.039961    0.016027
   10.000000    2.170983    2.743622    2.430438    0.415383    0.053139    0.015300
   10.100000    2.074778    2.792753    2.278336    0.447160   -0.031536   -0.067469
   10.200000    2.154618    3.090967    2.229747    0.651926    0.165107   -0.018764
   10.300000    2.117928    3.354051    2.439129    0.496345    0.005675    0.015980
   10.400000    2.244878    3.222210    2.412101    0.503526   -0.043802    0.091143
   10.500000    2.403068    3.497373    2.439635    0.456922   -0.020658    0.099375
   10.600000    2.046757    3.290331    2.475605    0.377759    0.111018    0.092384
   10.700000    2.228338    3.242868    2.559714    0.308255    0.162332    0.072870
   10.800000    2.355842    3.402846    2.870918    0.356356    0.021497    0.096204
   10.900000    2.298919    3.587853    2.582277    0.269726    0.008016    0.211559
   11.000000    2.462313    4.276527    2.568072    0.425228    0.021761    0.080698
   11.100000    2.213819    3.750067    2.375867    0.342007   -0.050461    0.032539
   11.200000    2.477825    4.600212    2.557684    0.420947    0.065263    0.070109
   11.300000    2.862265    4.054074    2.569848    0.138424    0.066528    0.315531
   11.400000    3.006955    4.408040    2.661097    0.152086    0.086849   -0.035376
   11.500000    2.700090    3.897110    2.686889    0.217992    0.110835    0.024876
   11.600000    2.660930    3.666878    2.527509    0.108236    0.053264    0.091715
   11.700000    2.562881    3.655040    2.718075    0.235797    0.032497   -0.037795
   11.800000    2.502066    3.803631    2.536554    0.337782    0.130015   -0.012626
   11.900000    2.381151    3.416821    2.708523    0.310575    0.049050    0.064192
   12.000000    2.470587    3.421971    2.472569    0.309482    0.094345    0.120444
   12.100000    2.264672    3.290232    2.347680    0.379703   -0.049133    0.113532
   12.200000    2.105334    2.933014    2.271301    0.142889   -0.006055    0.121763
   12.300000    2.282883    3.035358    2.250274    0.239377   -0.157037    0.040067
   12.400000    2.173869    2.597603    2.133253    0.265890   -0.175360    0.073281
   12.500000    2.116195    2.701473    2.151371    0.147581   -0.073271    0.049989
   12.600000    2.241199    2.522978    2.099824    0.080801   -0.085494   -0.004655
   12.700000    2.115653    2.532813    2.120261    0.025312   -0.109129   -0.055892
   12.800000    2.167554    2.378837    2.070030    0.119834   -0.113829   -0.083206
   12.900000    2.173108    2.457017    2.138476    0.051936   -0.117887    0.012629
   13.000000    2.136594    2.344274    2.211819    0.057499   -0.092219    0.030493
   13.100000    2.126441    2.494408    2.075203    0.071884   -0.084800   -0.085315
   13.200000    2.188727    2.369616    2.098755   -0.105914   -0.057035    0.005623
   13.300000    2.342273    2.471844    2.117142   -0.073763   -0.036790   -0.168492
   13.400000    2.293662    2.380792    2.171527   -0.050112   -0.045165   -0.092814
   13.500000    2.235828    2.420203    2.304194   -0.033299   -0.122120   -0.119166
   13.600000    2.386327    2.614953    2.271469   -0.056147   -0.055591   -0.092007
   13.700000    2.407209    2.686877    2.416911   -0.072442    0.016801   -0.108481
   13.800000    2.348609    2.632101    2.365382   -0.039018   -0.047850   -0.083715
   13.900000    2.528305    2.707627    2.294482   -0.021299   -0.050011   -0.092984
   14.000000    2.553893    2.774898    2.295200   -0.113349   -0.102451    0.052572
   14.100000    2.634522    2.836368    2.406001    0.035421   -0.104040    0.087598
   14.200000    2.607145    2.661555    2.366733   -0.103249   -0.108978   -0.037152
   14.300000    2.807022    2.580189    2.390858   -0.098465   -0.077292    0.036821
   14.400000    2.885950    2.529579    2.526574   -0.114491   -0.123595   -0.060953
   14.500000    2.766181    2.505327    2.318469    0.017736   -0.113716    0.022195
   14.600000    2.828719    2.393392    2.477845   -0.063011   -0.145522    0.014344
   14.700000    2.960602    2.603752    2.743236    0.017043    0.004578   -0.035843
   15.000000    2.835366    2.299465    2.577775   -0.252949   -0.086119    0.065546
   15.500000    2.981649    2.468684    2.793024   -0.245947   -0.075159    0.064718
   16.000000    2.975663    2.482652    2.887068   -0.059714   -0.040134    0.225470
   16.500000    3.167895    2.183090    2.764972   -0.250720    0.099278    0.100350
   17.000000    3.029764    2.095127    3.002665   -0.275594    0.030795    0.182708
   17.500000    2.643029    1.798603    2.763667   -0.217284   -0.061542    0.165840
   18.000000    2.592236    1.788859    2.772960   -0.242951   -0.002519   -0.072831
   18.500000    2.542368    1.737995    2.810094   -0.102582    0.075890   -0.137148
   19.000000    2.185379    1.536251    2.386819   -0.164309    0.028619   -0.147632
   19.500000    1.888031    1.420965    2.338330   -0.103821    0.071973   -0.024581
   20.000000    1.767213    1.343703    2.017769   -0.058713   -0.068588   -0.063285
   20.500000    1.644741    1.216930    1.861426   -0.044415    0.005195   -0.079177
   21.000000    1.605902    1.093154    1.681371   -0.098143   -0.047183   -0.049194
   21.500000    1.297405    0.988506    1.444075   -0.091315    0.006275   -0.049276
   22.000000    1.188754    1.024460    1.368965   -0.133254    0.063248   -0.061034
   22.500000    1.122559    0.860966    1.150057   -0.112522   -0.001472   -0.011936
   23.000000    1.050061    0.857124    1.043131   -0.144749   -0.013058    0.001224
   23.500000    0.940629    0.843065    0.903045   -0.065828   -0.036298    0.028196
```

Every transition under 30 eV was moved up by the 1.236 eV that brings the gap to HSE06's, with its dipole kept, and ε₁ was found again. That takes the mean static permittivity from 2.89 to 2.72, with principal values from 2.58 to 2.84.

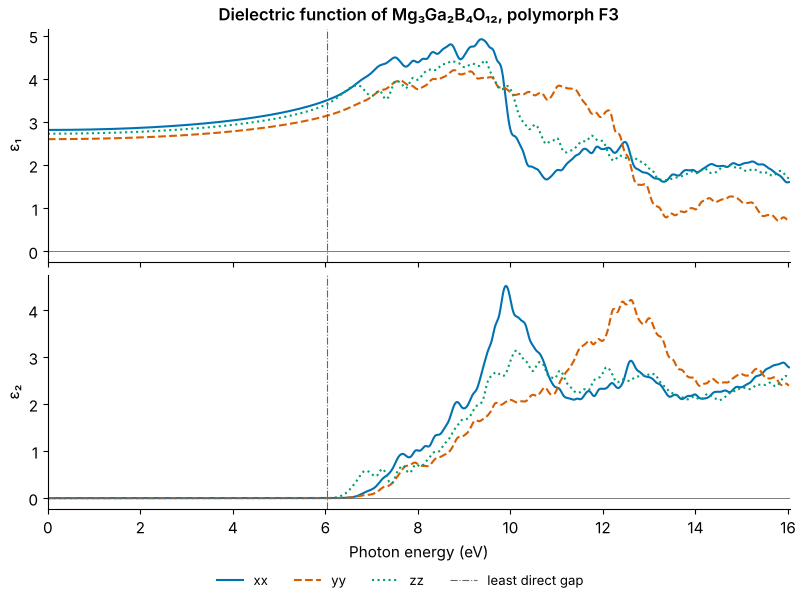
Ordering F3-7 (P1). The real (top) and imaginary (bottom) diagonal parts of the dielectric tensor from independent transitions in r²SCAN+rVV10, moved up by 1.24 eV to HSE06's gap, smoothed by 0.05 eV.

The table gives the tensor that results, in the axes above, each value as a mean over 0.02 eV. The complex index is n + ik = √ε, the absorption coefficient is α = 4πk/λ, and the reflectance face on is |(√ε − 1)/(√ε + 1)|². In the table n, k and α are those of the mean of the tensor's diagonal, and R is the mean over its three principal polarisations.

| Energy (eV) | ε₁ xx | ε₁ yy | ε₁ zz | ε₁ xy | ε₁ xz | ε₁ yz | ε₂ xx | ε₂ yy | ε₂ zz | ε₂ xy | ε₂ xz | ε₂ yz | n | k | α (1/µm) | R (%) |
| --- | --- | --- | --- | --- | --- | --- | --- | --- | --- | --- | --- | --- | --- | --- | --- | --- |
| 0.0 | 2.82 | 2.60 | 2.73 | -0.08 | 0.00 | 0.00 | 0.00 | 0.00 | 0.00 | 0.00 | 0.00 | 0.00 | 1.648 | 0.000 | 0.00 | 6.0 |
| 0.5 | 2.82 | 2.61 | 2.73 | -0.08 | 0.00 | 0.00 | 0.00 | 0.00 | 0.00 | 0.00 | 0.00 | 0.00 | 1.649 | 0.000 | 0.00 | 6.0 |
| 1.0 | 2.83 | 2.61 | 2.74 | -0.08 | 0.00 | 0.00 | 0.00 | 0.00 | 0.00 | 0.00 | 0.00 | 0.00 | 1.651 | 0.000 | 0.00 | 6.0 |
| 1.5 | 2.84 | 2.63 | 2.75 | -0.08 | 0.00 | 0.00 | 0.00 | 0.00 | 0.00 | 0.00 | 0.00 | 0.00 | 1.656 | 0.000 | 0.00 | 6.1 |
| 2.0 | 2.87 | 2.64 | 2.77 | -0.08 | 0.00 | 0.00 | 0.00 | 0.00 | 0.00 | 0.00 | 0.00 | 0.00 | 1.662 | 0.000 | 0.00 | 6.2 |
| 2.5 | 2.89 | 2.67 | 2.80 | -0.09 | 0.00 | 0.00 | 0.00 | 0.00 | 0.00 | 0.00 | 0.00 | 0.00 | 1.670 | 0.000 | 0.00 | 6.3 |
| 3.0 | 2.93 | 2.70 | 2.84 | -0.09 | 0.00 | 0.00 | 0.00 | 0.00 | 0.00 | 0.00 | 0.00 | 0.00 | 1.680 | 0.000 | 0.00 | 6.4 |
| 3.5 | 2.98 | 2.74 | 2.88 | -0.09 | 0.00 | 0.00 | 0.00 | 0.00 | 0.00 | 0.00 | 0.00 | 0.00 | 1.693 | 0.000 | 0.00 | 6.6 |
| 4.0 | 3.04 | 2.78 | 2.93 | -0.10 | 0.00 | 0.00 | 0.00 | 0.00 | 0.00 | 0.00 | 0.00 | 0.00 | 1.708 | 0.000 | 0.00 | 6.8 |
| 4.5 | 3.11 | 2.84 | 3.00 | -0.10 | 0.00 | 0.00 | 0.00 | 0.00 | 0.00 | 0.00 | 0.00 | 0.00 | 1.728 | 0.000 | 0.00 | 7.1 |
| 5.0 | 3.20 | 2.92 | 3.09 | -0.11 | 0.00 | 0.00 | 0.00 | 0.00 | 0.00 | 0.00 | 0.00 | 0.00 | 1.752 | 0.000 | 0.00 | 7.5 |
| 5.1 | 3.23 | 2.93 | 3.11 | -0.12 | 0.00 | 0.00 | 0.00 | 0.00 | 0.00 | 0.00 | 0.00 | 0.00 | 1.758 | 0.000 | 0.00 | 7.6 |
| 5.2 | 3.25 | 2.95 | 3.14 | -0.12 | 0.00 | 0.00 | 0.00 | 0.00 | 0.00 | 0.00 | 0.00 | 0.00 | 1.764 | 0.000 | 0.00 | 7.6 |
| 5.3 | 3.27 | 2.97 | 3.16 | -0.12 | 0.00 | 0.00 | 0.00 | 0.00 | 0.00 | 0.00 | 0.00 | 0.00 | 1.770 | 0.000 | 0.00 | 7.7 |
| 5.4 | 3.30 | 2.99 | 3.19 | -0.12 | 0.00 | 0.00 | 0.00 | 0.00 | 0.00 | 0.00 | 0.00 | 0.00 | 1.777 | 0.000 | 0.00 | 7.8 |
| 5.5 | 3.32 | 3.01 | 3.21 | -0.13 | 0.00 | -0.01 | 0.00 | 0.00 | 0.00 | 0.00 | 0.00 | 0.00 | 1.784 | 0.000 | 0.00 | 7.9 |
| 5.6 | 3.35 | 3.03 | 3.24 | -0.13 | 0.00 | -0.01 | 0.00 | 0.00 | 0.00 | 0.00 | 0.00 | 0.00 | 1.791 | 0.000 | 0.00 | 8.0 |
| 5.7 | 3.38 | 3.06 | 3.27 | -0.13 | 0.00 | -0.01 | 0.00 | 0.00 | 0.00 | 0.00 | 0.00 | 0.00 | 1.799 | 0.000 | 0.00 | 8.1 |
| 5.8 | 3.42 | 3.08 | 3.31 | -0.14 | 0.00 | -0.01 | 0.00 | 0.00 | 0.00 | 0.00 | 0.00 | 0.00 | 1.808 | 0.000 | 0.00 | 8.3 |
| 5.9 | 3.45 | 3.11 | 3.35 | -0.14 | 0.00 | -0.01 | 0.00 | 0.00 | 0.00 | 0.00 | 0.00 | 0.00 | 1.817 | 0.000 | 0.00 | 8.4 |
| 6.0 | 3.49 | 3.13 | 3.40 | -0.15 | 0.00 | -0.01 | 0.00 | 0.00 | 0.00 | 0.00 | 0.00 | 0.00 | 1.828 | 0.000 | 0.00 | 8.6 |
| 6.1 | 3.53 | 3.17 | 3.45 | -0.15 | 0.00 | -0.02 | 0.00 | 0.00 | 0.00 | 0.00 | 0.00 | 0.00 | 1.839 | 0.000 | 0.01 | 8.7 |
| 6.2 | 3.58 | 3.20 | 3.52 | -0.16 | 0.00 | -0.02 | 0.00 | 0.00 | 0.01 | 0.00 | 0.00 | 0.00 | 1.852 | 0.001 | 0.05 | 8.9 |
| 6.3 | 3.63 | 3.24 | 3.60 | -0.17 | -0.01 | -0.03 | 0.00 | 0.00 | 0.03 | 0.00 | 0.00 | -0.01 | 1.867 | 0.003 | 0.19 | 9.1 |
| 6.4 | 3.68 | 3.28 | 3.68 | -0.17 | -0.01 | -0.03 | 0.00 | 0.00 | 0.08 | 0.00 | 0.00 | -0.01 | 1.884 | 0.007 | 0.48 | 9.4 |
| 6.5 | 3.75 | 3.32 | 3.77 | -0.19 | -0.01 | -0.04 | 0.01 | 0.01 | 0.15 | 0.00 | -0.01 | -0.03 | 1.902 | 0.015 | 0.98 | 9.6 |
| 6.6 | 3.83 | 3.37 | 3.83 | -0.20 | -0.01 | -0.04 | 0.02 | 0.02 | 0.27 | -0.01 | -0.01 | -0.04 | 1.917 | 0.027 | 1.81 | 9.9 |
| 6.7 | 3.91 | 3.42 | 3.86 | -0.22 | -0.01 | -0.03 | 0.05 | 0.03 | 0.40 | -0.01 | -0.02 | -0.06 | 1.933 | 0.042 | 2.83 | 10.1 |
| 6.8 | 4.00 | 3.47 | 3.80 | -0.23 | 0.00 | -0.01 | 0.10 | 0.06 | 0.56 | -0.03 | -0.02 | -0.08 | 1.939 | 0.062 | 4.24 | 10.3 |
| 6.9 | 4.06 | 3.51 | 3.65 | -0.23 | -0.01 | 0.03 | 0.14 | 0.07 | 0.59 | -0.04 | -0.02 | -0.07 | 1.935 | 0.069 | 4.82 | 10.2 |
| 7.0 | 4.14 | 3.59 | 3.59 | -0.24 | 0.00 | 0.05 | 0.18 | 0.08 | 0.52 | -0.04 | -0.05 | -0.05 | 1.943 | 0.067 | 4.78 | 10.3 |
| 7.1 | 4.25 | 3.67 | 3.68 | -0.27 | 0.03 | 0.05 | 0.25 | 0.12 | 0.43 | -0.06 | -0.07 | -0.02 | 1.968 | 0.067 | 4.81 | 10.7 |
| 7.2 | 4.33 | 3.75 | 3.76 | -0.28 | 0.08 | 0.03 | 0.38 | 0.20 | 0.63 | -0.11 | -0.06 | 0.00 | 1.988 | 0.101 | 7.38 | 11.0 |
| 7.3 | 4.34 | 3.74 | 3.44 | -0.25 | 0.12 | 0.02 | 0.46 | 0.25 | 0.55 | -0.13 | 0.00 | 0.01 | 1.963 | 0.107 | 7.95 | 10.7 |
| 7.4 | 4.44 | 3.84 | 3.66 | -0.26 | 0.09 | -0.02 | 0.54 | 0.27 | 0.29 | -0.14 | 0.05 | 0.02 | 1.996 | 0.092 | 6.91 | 11.1 |
| 7.5 | 4.52 | 3.94 | 4.03 | -0.25 | 0.07 | -0.07 | 0.70 | 0.38 | 0.38 | -0.19 | 0.09 | -0.05 | 2.044 | 0.119 | 9.08 | 11.9 |
| 7.6 | 4.41 | 3.95 | 3.87 | -0.20 | 0.02 | -0.02 | 0.91 | 0.50 | 0.56 | -0.20 | 0.07 | -0.07 | 2.026 | 0.162 | 12.47 | 11.7 |
| 7.7 | 4.27 | 3.92 | 3.75 | -0.16 | 0.06 | 0.04 | 0.96 | 0.70 | 0.80 | -0.23 | 0.09 | -0.16 | 2.006 | 0.204 | 15.95 | 11.6 |
| 7.8 | 4.31 | 3.85 | 3.87 | -0.11 | -0.02 | 0.07 | 0.86 | 0.70 | 0.51 | -0.13 | 0.09 | -0.09 | 2.010 | 0.172 | 13.56 | 11.5 |
| 7.9 | 4.51 | 3.87 | 4.13 | -0.21 | 0.00 | 0.08 | 0.95 | 0.75 | 0.68 | -0.08 | 0.10 | -0.03 | 2.051 | 0.194 | 15.51 | 12.2 |
| 8.0 | 4.32 | 3.72 | 3.91 | -0.24 | -0.07 | 0.02 | 1.00 | 0.69 | 0.67 | -0.08 | 0.07 | -0.02 | 2.005 | 0.196 | 15.90 | 11.5 |
| 8.1 | 4.51 | 3.80 | 4.10 | -0.28 | 0.02 | 0.02 | 1.00 | 0.67 | 0.65 | -0.16 | 0.03 | -0.08 | 2.042 | 0.190 | 15.56 | 12.0 |
| 8.2 | 4.38 | 3.84 | 4.18 | -0.25 | -0.04 | 0.08 | 1.12 | 0.69 | 0.84 | -0.13 | 0.14 | -0.11 | 2.044 | 0.215 | 17.91 | 12.2 |
| 8.3 | 4.70 | 4.03 | 4.27 | -0.34 | -0.12 | 0.11 | 1.24 | 0.79 | 0.97 | -0.24 | 0.17 | -0.13 | 2.094 | 0.238 | 20.04 | 13.0 |
| 8.4 | 4.53 | 4.00 | 4.15 | -0.33 | -0.15 | 0.17 | 1.41 | 0.90 | 0.99 | -0.26 | 0.00 | -0.01 | 2.073 | 0.265 | 22.53 | 12.8 |
| 8.5 | 4.65 | 4.04 | 4.35 | -0.27 | -0.11 | 0.11 | 1.38 | 0.85 | 1.07 | -0.27 | -0.05 | -0.04 | 2.101 | 0.261 | 22.52 | 13.2 |
| 8.6 | 4.71 | 4.05 | 4.33 | -0.33 | -0.13 | 0.10 | 1.55 | 0.92 | 1.22 | -0.27 | -0.02 | -0.03 | 2.110 | 0.292 | 25.46 | 13.5 |
| 8.7 | 4.85 | 4.17 | 4.43 | -0.47 | -0.10 | 0.19 | 1.68 | 1.00 | 1.27 | -0.38 | -0.05 | -0.05 | 2.140 | 0.308 | 27.17 | 14.0 |
| 8.8 | 4.66 | 4.24 | 4.37 | -0.26 | -0.05 | 0.21 | 2.08 | 1.19 | 1.50 | -0.64 | -0.13 | 0.10 | 2.136 | 0.372 | 33.17 | 14.4 |
| 8.9 | 4.35 | 4.06 | 4.40 | -0.05 | -0.14 | 0.22 | 2.02 | 1.29 | 1.59 | -0.51 | -0.02 | 0.02 | 2.103 | 0.387 | 34.95 | 14.0 |
| 9.0 | 4.52 | 4.13 | 4.21 | -0.12 | -0.06 | 0.19 | 1.90 | 1.37 | 1.65 | -0.49 | -0.13 | 0.08 | 2.107 | 0.389 | 35.52 | 14.1 |
| 9.1 | 4.71 | 4.17 | 4.28 | -0.09 | -0.02 | 0.24 | 2.01 | 1.43 | 1.75 | -0.46 | -0.18 | 0.08 | 2.133 | 0.406 | 37.44 | 14.5 |
| 9.2 | 4.71 | 4.17 | 4.39 | -0.14 | 0.02 | 0.21 | 2.25 | 1.66 | 1.90 | -0.56 | -0.02 | 0.08 | 2.151 | 0.450 | 42.00 | 15.1 |
| 9.3 | 4.91 | 3.95 | 4.29 | -0.06 | -0.12 | 0.24 | 2.34 | 1.60 | 1.97 | -0.52 | -0.04 | 0.23 | 2.144 | 0.460 | 43.31 | 15.0 |
| 9.4 | 4.95 | 4.03 | 4.31 | -0.13 | -0.10 | 0.17 | 2.77 | 1.73 | 2.01 | -0.61 | -0.13 | 0.26 | 2.164 | 0.501 | 47.69 | 15.6 |
| 9.5 | 4.90 | 4.04 | 4.36 | -0.04 | -0.07 | 0.11 | 3.16 | 1.76 | 2.61 | -0.70 | -0.25 | 0.41 | 2.183 | 0.575 | 55.38 | 16.6 |
| 9.6 | 4.78 | 4.07 | 4.11 | 0.08 | 0.16 | -0.05 | 3.14 | 1.83 | 2.55 | -0.62 | -0.20 | 0.42 | 2.158 | 0.582 | 56.59 | 16.4 |
| 9.7 | 4.33 | 3.81 | 3.86 | 0.22 | 0.18 | -0.24 | 3.73 | 2.06 | 2.74 | -0.76 | -0.14 | 0.32 | 2.110 | 0.673 | 66.21 | 16.8 |
| 9.8 | 4.49 | 3.83 | 3.72 | 0.19 | 0.16 | -0.24 | 4.14 | 1.95 | 2.62 | -0.81 | -0.27 | 0.16 | 2.117 | 0.686 | 68.16 | 17.0 |
| 9.9 | 3.61 | 3.80 | 3.81 | 0.47 | 0.23 | -0.17 | 4.55 | 2.05 | 2.54 | -0.88 | 0.01 | 0.11 | 2.069 | 0.737 | 73.90 | 17.4 |
| 10.0 | 2.70 | 3.68 | 3.73 | 0.67 | -0.10 | -0.13 | 4.26 | 2.10 | 3.00 | -0.63 | -0.04 | 0.01 | 1.995 | 0.782 | 79.30 | 17.5 |
| 10.1 | 2.69 | 3.62 | 3.47 | 0.80 | 0.32 | -0.09 | 3.82 | 2.03 | 3.20 | -0.63 | -0.09 | 0.06 | 1.963 | 0.769 | 78.68 | 17.1 |
| 10.2 | 2.41 | 3.69 | 3.11 | 0.87 | 0.06 | -0.14 | 3.83 | 2.05 | 3.09 | -0.40 | 0.03 | 0.12 | 1.918 | 0.780 | 80.60 | 16.9 |
| 10.3 | 2.34 | 3.64 | 2.98 | 0.80 | 0.12 | -0.11 | 3.72 | 2.01 | 2.92 | -0.32 | -0.11 | -0.10 | 1.890 | 0.763 | 79.68 | 16.3 |
| 10.4 | 1.89 | 3.75 | 2.73 | 0.84 | 0.10 | 0.01 | 3.31 | 2.12 | 2.86 | -0.07 | -0.06 | 0.06 | 1.832 | 0.755 | 79.54 | 15.8 |
| 10.5 | 1.99 | 3.65 | 2.98 | 0.95 | 0.11 | -0.07 | 3.26 | 2.28 | 2.67 | 0.04 | 0.09 | 0.17 | 1.849 | 0.740 | 78.77 | 15.6 |
| 10.6 | 2.01 | 3.69 | 2.89 | 0.76 | 0.11 | -0.18 | 3.14 | 2.18 | 2.93 | 0.16 | 0.00 | 0.03 | 1.849 | 0.743 | 79.86 | 15.4 |
| 10.7 | 1.74 | 3.70 | 2.64 | 0.64 | 0.07 | -0.15 | 2.92 | 2.31 | 2.84 | 0.23 | 0.05 | 0.01 | 1.803 | 0.746 | 80.91 | 15.0 |
| 10.8 | 1.66 | 3.42 | 2.45 | 0.48 | 0.02 | -0.07 | 2.66 | 2.27 | 2.54 | 0.24 | 0.13 | -0.01 | 1.739 | 0.715 | 78.31 | 13.8 |
| 10.9 | 1.73 | 3.61 | 2.55 | 0.50 | 0.14 | -0.08 | 2.45 | 2.25 | 2.60 | 0.22 | -0.13 | 0.02 | 1.762 | 0.690 | 76.23 | 13.6 |
| 11.0 | 1.92 | 3.84 | 2.78 | 0.53 | 0.08 | -0.06 | 2.30 | 2.22 | 2.45 | 0.26 | 0.02 | -0.07 | 1.806 | 0.643 | 71.70 | 13.2 |
| 11.1 | 1.83 | 3.78 | 2.39 | 0.49 | 0.12 | -0.04 | 2.30 | 2.55 | 2.84 | 0.30 | 0.04 | -0.10 | 1.785 | 0.718 | 80.79 | 14.1 |
| 11.2 | 2.06 | 3.81 | 2.31 | 0.53 | 0.05 | 0.04 | 2.14 | 2.72 | 2.52 | 0.41 | 0.05 | 0.02 | 1.788 | 0.687 | 78.01 | 13.4 |
| 11.3 | 2.12 | 3.83 | 2.38 | 0.38 | 0.01 | -0.10 | 2.16 | 2.85 | 2.44 | 0.56 | -0.02 | -0.03 | 1.803 | 0.689 | 78.87 | 13.4 |
| 11.4 | 2.30 | 3.79 | 2.41 | 0.34 | 0.09 | 0.11 | 1.99 | 2.86 | 2.20 | 0.60 | 0.02 | 0.01 | 1.805 | 0.651 | 75.24 | 12.8 |
| 11.5 | 2.22 | 3.57 | 2.54 | 0.08 | 0.18 | -0.09 | 2.04 | 3.20 | 2.21 | 0.56 | -0.04 | 0.15 | 1.803 | 0.689 | 80.30 | 13.3 |
| 11.6 | 2.42 | 3.44 | 2.59 | 0.11 | 0.13 | -0.08 | 2.24 | 3.25 | 2.38 | 0.47 | 0.15 | -0.01 | 1.825 | 0.719 | 84.54 | 13.9 |
| 11.7 | 2.37 | 3.38 | 2.68 | 0.04 | 0.11 | -0.02 | 2.27 | 3.39 | 2.10 | 0.47 | 0.09 | 0.02 | 1.821 | 0.710 | 84.20 | 13.8 |
| 11.8 | 2.25 | 3.22 | 2.65 | 0.02 | 0.07 | 0.10 | 2.08 | 3.19 | 2.55 | 0.33 | 0.10 | 0.00 | 1.798 | 0.725 | 86.67 | 13.8 |
| 11.9 | 2.43 | 3.15 | 2.60 | -0.01 | 0.09 | 0.02 | 2.43 | 3.53 | 2.57 | 0.39 | 0.07 | 0.09 | 1.826 | 0.778 | 93.89 | 14.9 |
| 12.0 | 2.39 | 3.25 | 2.68 | 0.03 | 0.07 | -0.12 | 2.32 | 3.25 | 2.62 | 0.31 | 0.11 | 0.05 | 1.826 | 0.747 | 90.90 | 14.4 |
| 12.1 | 2.41 | 3.30 | 2.28 | -0.04 | 0.12 | -0.04 | 2.40 | 3.55 | 2.93 | 0.35 | 0.18 | 0.00 | 1.822 | 0.813 | 99.67 | 15.4 |
| 12.2 | 2.31 | 3.19 | 2.06 | 0.12 | -0.01 | -0.03 | 2.54 | 4.18 | 2.71 | 0.35 | 0.17 | 0.00 | 1.810 | 0.869 | 107.43 | 16.1 |
| 12.3 | 2.26 | 2.61 | 2.15 | -0.12 | -0.03 | -0.01 | 2.37 | 3.86 | 2.45 | 0.43 | 0.11 | 0.05 | 1.741 | 0.830 | 103.52 | 14.9 |
| 12.4 | 2.45 | 2.65 | 2.18 | -0.16 | -0.01 | -0.01 | 2.35 | 4.24 | 2.59 | 0.44 | 0.07 | 0.14 | 1.779 | 0.860 | 108.10 | 15.7 |
| 12.5 | 2.60 | 2.34 | 2.18 | -0.17 | 0.06 | -0.02 | 2.69 | 4.05 | 2.49 | 0.21 | 0.22 | 0.08 | 1.770 | 0.869 | 110.14 | 15.9 |
| 12.6 | 2.21 | 2.10 | 2.23 | -0.07 | -0.16 | -0.11 | 2.99 | 4.35 | 2.42 | 0.02 | 0.07 | 0.14 | 1.746 | 0.932 | 118.97 | 16.8 |
| 12.7 | 1.88 | 1.54 | 2.18 | -0.04 | -0.05 | -0.08 | 2.78 | 4.03 | 2.60 | 0.26 | 0.09 | 0.06 | 1.661 | 0.944 | 121.57 | 16.7 |
| 12.8 | 1.86 | 1.62 | 2.11 | -0.06 | 0.00 | -0.09 | 2.75 | 3.81 | 2.63 | 0.19 | 0.04 | 0.01 | 1.651 | 0.927 | 120.31 | 16.3 |
| 12.9 | 1.81 | 1.56 | 2.11 | 0.00 | -0.07 | -0.05 | 2.60 | 3.66 | 2.66 | 0.22 | 0.04 | 0.03 | 1.631 | 0.911 | 119.16 | 15.9 |
| 13.0 | 1.76 | 1.36 | 1.86 | -0.02 | -0.02 | -0.05 | 2.61 | 3.95 | 2.59 | 0.37 | 0.02 | 0.12 | 1.602 | 0.952 | 125.38 | 16.4 |
| 13.1 | 1.66 | 1.04 | 1.86 | -0.14 | 0.03 | -0.13 | 2.59 | 3.72 | 2.73 | 0.36 | 0.07 | 0.12 | 1.564 | 0.963 | 127.85 | 16.7 |
| 13.2 | 1.74 | 1.08 | 1.69 | -0.16 | 0.01 | -0.11 | 2.46 | 3.40 | 2.44 | 0.29 | 0.10 | 0.10 | 1.525 | 0.907 | 121.31 | 15.4 |
| 13.3 | 1.60 | 0.86 | 1.68 | -0.17 | -0.06 | -0.28 | 2.27 | 3.38 | 2.38 | 0.33 | 0.13 | 0.07 | 1.481 | 0.903 | 121.66 | 15.2 |
| 13.4 | 1.61 | 0.77 | 1.63 | -0.33 | -0.09 | -0.16 | 2.15 | 2.96 | 2.30 | 0.23 | 0.10 | -0.02 | 1.440 | 0.858 | 116.51 | 14.4 |
| 13.5 | 1.84 | 0.94 | 1.70 | -0.18 | -0.11 | -0.24 | 2.19 | 3.00 | 2.25 | 0.20 | 0.05 | -0.02 | 1.481 | 0.837 | 114.49 | 14.0 |
| 13.6 | 1.80 | 0.85 | 1.76 | -0.28 | -0.06 | -0.15 | 2.24 | 2.75 | 2.23 | 0.31 | 0.09 | -0.16 | 1.464 | 0.821 | 113.10 | 13.7 |
| 13.7 | 1.85 | 0.97 | 1.78 | -0.37 | -0.09 | -0.05 | 2.06 | 2.85 | 2.18 | 0.20 | 0.00 | -0.10 | 1.475 | 0.801 | 111.20 | 13.4 |
| 13.8 | 1.92 | 0.92 | 1.77 | -0.34 | -0.14 | -0.09 | 2.16 | 2.66 | 2.11 | 0.16 | 0.02 | -0.03 | 1.468 | 0.786 | 109.92 | 13.1 |
| 13.9 | 1.85 | 1.01 | 1.86 | -0.38 | -0.14 | -0.09 | 2.15 | 2.59 | 2.15 | 0.11 | -0.01 | -0.05 | 1.476 | 0.777 | 109.49 | 12.9 |
| 14.0 | 1.82 | 0.88 | 1.76 | -0.25 | -0.07 | -0.05 | 2.34 | 2.60 | 2.22 | 0.02 | -0.10 | -0.14 | 1.466 | 0.813 | 115.37 | 13.5 |
| 14.1 | 1.89 | 1.12 | 1.84 | -0.30 | -0.01 | -0.02 | 2.10 | 2.33 | 2.07 | 0.10 | -0.02 | -0.10 | 1.469 | 0.736 | 105.23 | 11.9 |
| 14.2 | 1.93 | 1.11 | 1.96 | -0.28 | -0.04 | -0.04 | 2.09 | 2.45 | 2.14 | 0.04 | -0.04 | -0.06 | 1.491 | 0.746 | 107.34 | 12.3 |
| 14.3 | 2.02 | 1.27 | 1.80 | -0.26 | -0.11 | 0.01 | 2.16 | 2.52 | 2.21 | 0.08 | -0.09 | -0.10 | 1.507 | 0.761 | 110.36 | 12.5 |
| 14.4 | 1.99 | 1.09 | 1.83 | -0.41 | -0.03 | -0.02 | 2.32 | 2.58 | 2.15 | -0.01 | -0.05 | 0.00 | 1.500 | 0.783 | 114.27 | 13.1 |
| 14.5 | 1.97 | 1.18 | 1.86 | -0.24 | -0.10 | -0.03 | 2.26 | 2.45 | 2.01 | -0.09 | -0.10 | -0.02 | 1.495 | 0.749 | 110.10 | 12.2 |
| 14.6 | 2.06 | 1.25 | 1.98 | -0.28 | -0.04 | -0.07 | 2.28 | 2.53 | 2.12 | -0.03 | -0.04 | -0.06 | 1.528 | 0.756 | 111.81 | 12.6 |
| 14.7 | 1.90 | 1.21 | 2.04 | -0.24 | -0.06 | -0.05 | 2.23 | 2.41 | 2.08 | -0.02 | -0.06 | -0.09 | 1.506 | 0.744 | 110.83 | 12.2 |
| 14.8 | 2.04 | 1.20 | 1.92 | -0.25 | 0.06 | 0.01 | 2.26 | 2.48 | 2.32 | -0.01 | -0.16 | -0.03 | 1.522 | 0.773 | 115.93 | 12.9 |
| 14.9 | 1.97 | 1.22 | 1.98 | -0.26 | 0.02 | -0.01 | 2.37 | 2.56 | 2.23 | -0.10 | -0.09 | -0.01 | 1.528 | 0.781 | 117.99 | 13.0 |
| 15.0 | 2.02 | 1.15 | 1.93 | -0.20 | 0.05 | -0.09 | 2.33 | 2.64 | 2.34 | -0.05 | -0.08 | -0.03 | 1.528 | 0.797 | 121.15 | 13.4 |
| 15.1 | 2.04 | 1.18 | 1.85 | -0.24 | 0.05 | -0.05 | 2.36 | 2.57 | 2.30 | -0.03 | -0.03 | -0.07 | 1.523 | 0.792 | 121.22 | 13.2 |
| 15.2 | 2.13 | 1.21 | 1.93 | -0.23 | 0.13 | -0.10 | 2.39 | 2.54 | 2.33 | -0.14 | -0.01 | -0.07 | 1.541 | 0.786 | 121.09 | 13.2 |
| 15.3 | 2.08 | 1.05 | 1.94 | -0.15 | 0.10 | -0.06 | 2.62 | 2.73 | 2.53 | -0.01 | 0.03 | -0.08 | 1.551 | 0.848 | 131.43 | 14.5 |
| 15.4 | 2.01 | 0.86 | 1.84 | -0.30 | -0.04 | -0.04 | 2.58 | 2.70 | 2.36 | -0.05 | 0.04 | -0.10 | 1.510 | 0.844 | 131.66 | 14.4 |
| 15.5 | 2.03 | 0.80 | 1.79 | -0.18 | 0.05 | 0.01 | 2.68 | 2.49 | 2.34 | -0.11 | -0.08 | -0.11 | 1.497 | 0.837 | 131.46 | 14.2 |
| 15.6 | 1.92 | 0.81 | 1.80 | -0.17 | -0.01 | -0.03 | 2.70 | 2.51 | 2.50 | -0.10 | 0.01 | -0.05 | 1.498 | 0.858 | 135.61 | 14.6 |
| 15.7 | 1.86 | 0.83 | 1.77 | -0.15 | 0.05 | -0.01 | 2.83 | 2.62 | 2.36 | 0.03 | -0.02 | -0.13 | 1.496 | 0.869 | 138.31 | 14.7 |
| 15.8 | 1.72 | 0.64 | 1.86 | -0.27 | 0.02 | 0.02 | 2.89 | 2.48 | 2.44 | -0.08 | 0.01 | -0.14 | 1.477 | 0.881 | 141.08 | 15.2 |
| 15.9 | 1.70 | 0.88 | 1.86 | -0.21 | -0.03 | 0.08 | 2.83 | 2.37 | 2.46 | -0.03 | -0.05 | -0.05 | 1.489 | 0.858 | 138.28 | 14.5 |
| 16.0 | 1.61 | 0.71 | 1.73 | -0.33 | 0.05 | -0.11 | 2.74 | 2.40 | 2.55 | -0.13 | -0.11 | -0.10 | 1.458 | 0.880 | 142.67 | 15.0 |
| 16.5 | 1.40 | 0.81 | 1.69 | -0.16 | 0.09 | 0.03 | 3.01 | 2.51 | 2.68 | -0.28 | 0.07 | -0.21 | 1.471 | 0.929 | 155.36 | 15.8 |
| 17.0 | 1.27 | 0.55 | 1.36 | -0.04 | 0.15 | 0.08 | 2.99 | 2.30 | 2.69 | -0.14 | 0.14 | -0.04 | 1.401 | 0.949 | 163.47 | 16.2 |
| 17.5 | 1.06 | 0.41 | 1.23 | -0.15 | -0.08 | 0.09 | 3.12 | 2.49 | 2.70 | 0.08 | 0.22 | 0.10 | 1.380 | 1.003 | 177.93 | 17.6 |
| 18.0 | 0.69 | 0.18 | 1.16 | -0.13 | -0.04 | -0.05 | 2.99 | 2.09 | 2.71 | -0.14 | -0.05 | 0.00 | 1.296 | 1.001 | 182.68 | 18.0 |
| 18.5 | 0.19 | 0.02 | 0.83 | -0.01 | -0.12 | 0.06 | 2.81 | 1.94 | 2.73 | -0.21 | 0.10 | 0.01 | 1.197 | 1.042 | 195.33 | 19.5 |
| 19.0 | 0.07 | 0.11 | 0.47 | -0.03 | -0.22 | 0.11 | 2.54 | 1.86 | 2.89 | -0.19 | 0.09 | 0.02 | 1.152 | 1.054 | 202.95 | 20.0 |
| 19.5 | 0.09 | 0.09 | 0.19 | 0.14 | -0.18 | 0.03 | 2.46 | 1.69 | 2.72 | -0.10 | -0.16 | 0.01 | 1.099 | 1.042 | 205.95 | 20.1 |
| 20.0 | -0.04 | -0.04 | 0.14 | 0.02 | -0.03 | 0.01 | 2.42 | 1.52 | 2.40 | -0.11 | -0.16 | 0.04 | 1.032 | 1.023 | 207.37 | 20.4 |
| 20.5 | -0.35 | -0.03 | -0.24 | 0.02 | 0.05 | 0.00 | 2.01 | 1.47 | 2.45 | -0.13 | -0.08 | 0.06 | 0.943 | 1.048 | 217.66 | 22.5 |
| 21.0 | -0.26 | -0.04 | -0.47 | 0.04 | 0.06 | -0.03 | 1.88 | 1.46 | 2.16 | -0.15 | -0.05 | 0.04 | 0.892 | 1.026 | 218.38 | 22.7 |
| 21.5 | -0.33 | -0.14 | -0.29 | 0.09 | -0.05 | -0.06 | 1.69 | 1.32 | 1.86 | -0.09 | -0.01 | -0.03 | 0.834 | 0.973 | 212.11 | 22.6 |
| 22.0 | -0.40 | -0.12 | -0.36 | 0.00 | -0.04 | -0.02 | 1.68 | 1.15 | 1.76 | -0.08 | -0.06 | -0.01 | 0.796 | 0.961 | 214.31 | 23.2 |
| 22.5 | -0.55 | -0.12 | -0.43 | 0.05 | 0.01 | 0.00 | 1.38 | 1.08 | 1.54 | -0.10 | -0.11 | -0.02 | 0.713 | 0.935 | 213.30 | 25.0 |
| 23.0 | -0.36 | -0.04 | -0.49 | 0.02 | 0.04 | 0.00 | 1.28 | 1.00 | 1.47 | -0.14 | -0.04 | 0.02 | 0.703 | 0.889 | 207.22 | 23.5 |
| 23.5 | -0.37 | -0.07 | -0.48 | 0.06 | 0.07 | -0.04 | 1.14 | 0.90 | 1.20 | -0.14 | -0.03 | 0.03 | 0.638 | 0.846 | 201.60 | 24.6 |
| 24.0 | -0.32 | -0.01 | -0.46 | 0.09 | 0.05 | -0.03 | 1.06 | 0.89 | 1.07 | -0.09 | 0.00 | 0.00 | 0.623 | 0.806 | 195.94 | 23.9 |
| 24.5 | -0.34 | -0.01 | -0.43 | 0.08 | 0.04 | -0.02 | 0.98 | 0.83 | 0.98 | -0.08 | 0.01 | -0.04 | 0.592 | 0.784 | 194.59 | 24.6 |
| 25.0 | -0.36 | -0.05 | -0.44 | 0.09 | 0.02 | 0.01 | 0.85 | 0.80 | 0.87 | -0.02 | 0.02 | -0.01 | 0.551 | 0.765 | 193.76 | 26.3 |

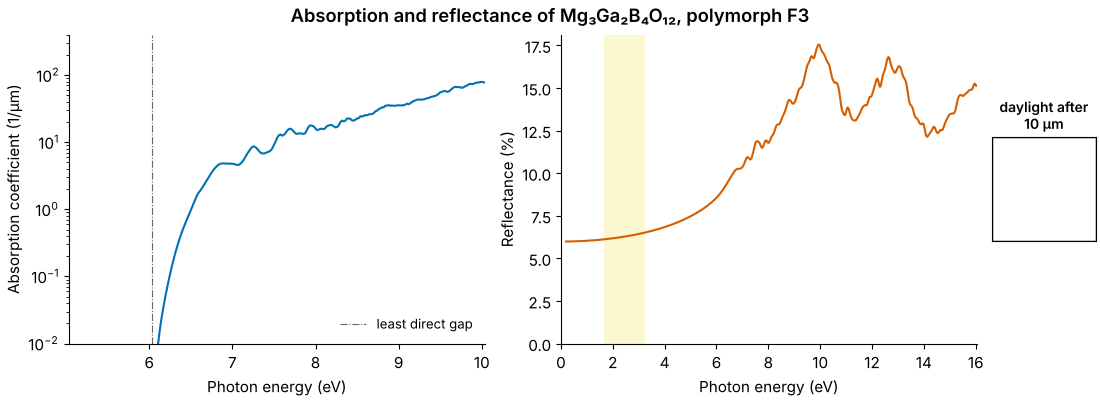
Ordering F3-7 (P1). The absorption coefficient of the mean permittivity (left), and the reflectance face on as a mean over polarisations, smoothed by 0.05 eV (middle), moved up by 1.24 eV to HSE06's gap. Yellow marks the visible range. The square is the colour of daylight after 10 µm of the crystal, with no loss to reflection.

Daylight that has passed 10 µm of the crystal has the CIELAB coordinates L* 100, a* 0, b* 0, which is colourless. With no shift it has L* 100, a* 0, b* 0, which is colourless. Daylight and the eye are the CIE's standards, D65 and the observer of 1931.

These are the most prominent peaks of the mean ε₂ between bands below 16 eV, after smoothing by 0.1 eV. The shares are those of the transitions within 0.25 eV of each, by the shells on which they start and end.

| Energy (eV) | ε₂ | Largest shares |
| --- | --- | --- |
| 9.98 | 3.06 | O p → Ga s 37%, O p → B p 22% and O p → O p 21% |
| 12.60 | 3.15 | O p → Ga s 48%, O p → O p 14% and O p → B p 10% |


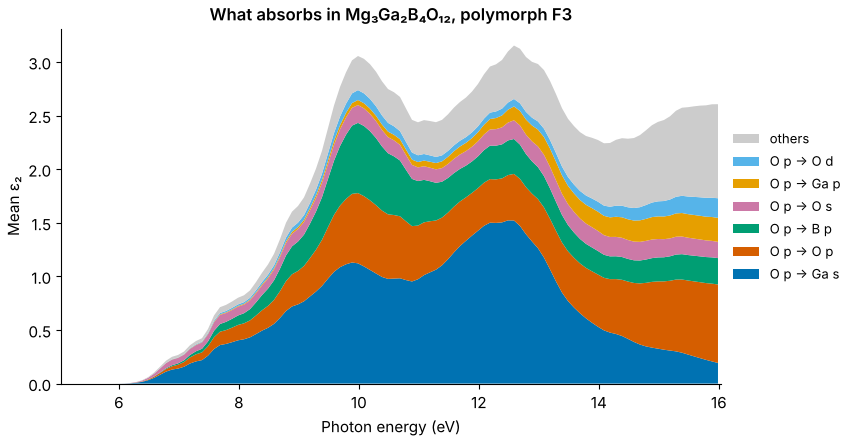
Ordering F3-7 (P1). The mean ε₂, moved up by 1.24 eV to HSE06's gap, smoothed by 0.1 eV and split by the shells on which its transitions start and end. The shares are those at the coarser mesh's points, by the states' weights in the atoms' spheres.

#### Energy loss and films

A fast electron loses energy in proportion to −Im(1/ε), which peaks at a plasmon, where ε₁ passes through zero. A peak at which ε₁ stays far from zero comes from transitions between bands, and the main plasmon can lie above the range shown. Local fields, which are left out, move such peaks, and transitions above 30 eV count here only by their static part. The curve is highest near the end of its range, and isn't reliable there, since local fields can damp such a rise strongly and the calculated bands are running out.

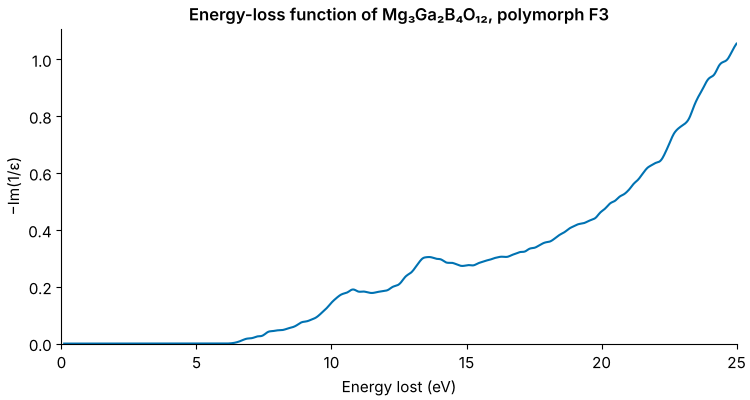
Ordering F3-7 (P1). The loss function of the mean permittivity, as fast electrons would see it at small angles, moved up by 1.24 eV to HSE06's gap, smoothed by 0.1 eV.

A free-standing film of thickness d passes the share |(1 − r²) e^(iδ) / (1 − r² e^(2iδ))|² of the light, with r = (√ε − 1)/(√ε + 1) and δ = 2π √ε d/λ. The table gives it in %, for the mean permittivity.

| Wavelength (nm) | 50 nm | 200 nm | 1000 nm |
| --- | --- | --- | --- |
| 193 | 96.4 | 84.7 | 41.8 |
| 248 | 81.9 | 91.4 | 94.6 |
| 355 | 76.8 | 97.5 | 76.9 |
| 405 | 78.5 | 81.6 | 83.7 |
| 486 | 81.7 | 80.3 | 95.9 |
| 589 | 85.5 | 95.8 | 81.6 |
| 656 | 87.5 | 100.0 | 99.0 |
| 1064 | 94.3 | 80.9 | 97.1 |
| 1550 | 97.1 | 79.5 | 95.9 |
| 2500 | 98.9 | 87.1 | 83.8 |

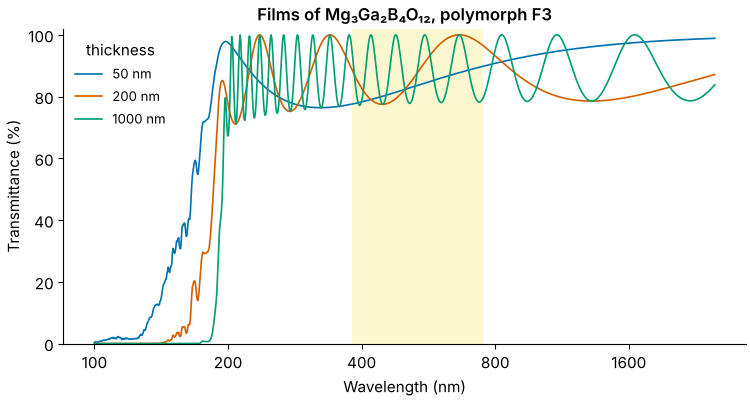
Ordering F3-7 (P1). The transmittance of free-standing films of fine grains, with their interference fringes, moved up by 1.24 eV to HSE06's gap. Yellow marks the visible range.

#### Refractive index

Under the gap the principal indices are the roots of the tensor's eigenvalues, and the birefringence is the greatest less the least. The lattice's part, which lowers the index in the infrared, is left out.

| Wavelength (nm) | Least | Middle | Greatest | Mean | Birefringence |
| --- | --- | --- | --- | --- | --- |
| 248 | 1.696 | 1.759 | 1.801 | 1.752 | 0.105 |
| 355 | 1.645 | 1.697 | 1.735 | 1.692 | 0.090 |
| 405 | 1.635 | 1.685 | 1.722 | 1.681 | 0.088 |
| 486 | 1.625 | 1.675 | 1.711 | 1.670 | 0.085 |
| 589 | 1.619 | 1.667 | 1.703 | 1.663 | 0.084 |
| 656 | 1.616 | 1.664 | 1.699 | 1.660 | 0.083 |
| 1064 | 1.609 | 1.657 | 1.691 | 1.652 | 0.082 |
| 1550 | 1.607 | 1.654 | 1.688 | 1.650 | 0.081 |
| 2500 | 1.606 | 1.653 | 1.687 | 1.649 | 0.081 |
| 5000 | 1.605 | 1.652 | 1.686 | 1.648 | 0.081 |

The Abbe number is (n₅₈₉ − 1)/(n₄₈₆ − n₆₅₆) = 0.6628/0.01041 = 64. Infrared phonons and excitons, which are missing, would both lower it.

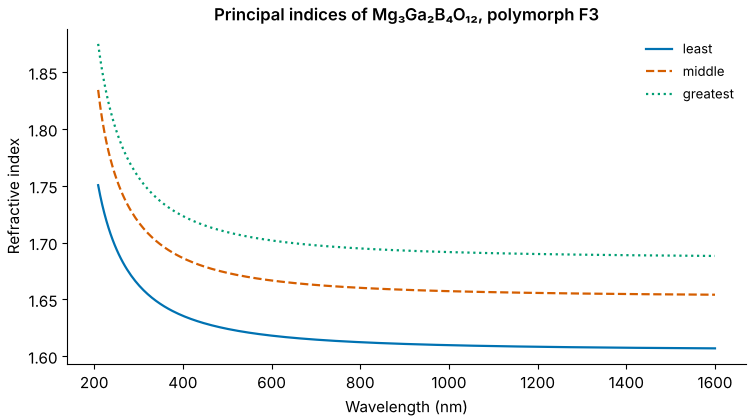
Ordering F3-7 (P1). The three principal refractive indices where the crystal doesn't absorb by direct transitions, moved up by 1.24 eV to HSE06's gap. The lattice's part is left out.

Up to 4.53 eV the mean permittivity fits Sellmeier's form n² = 1.6101 + 1.1063 λ²/(λ² − 0.01486), with λ in µm, and misses by 8.9e-05 as a root mean square. From it come the group index, n − λ dn/dλ, and the dispersion of the group velocity, λ³/(2πc²) d²n/dλ². The lattice's part, which turns the dispersion negative in the infrared, is left out.

| Wavelength (nm) | Index | Group index | Dispersion (fs²/mm) |
| --- | --- | --- | --- |
| 355 | 1.692 | 1.791 | 216 |
| 405 | 1.681 | 1.753 | 173 |
| 486 | 1.671 | 1.718 | 132 |
| 589 | 1.663 | 1.694 | 103 |
| 656 | 1.660 | 1.685 | 90 |
| 1064 | 1.653 | 1.662 | 52 |
| 1550 | 1.650 | 1.654 | 35 |
| 2500 | 1.649 | 1.651 | 21 |

#### Excitons

The gap is indirect, so this is the exciton between the two band edges, and not the one that light makes directly. The band structure's run gave the edges' curvatures along x, y and z, as inverse masses in units of the free electron's: 0.199, 0.152, 0.289 for holes and 2.100, 2.289, 1.785 for electrons. Their means are 0.213 and 2.058, so the reduced mass is μ = 1/(0.213 + 2.058) = 0.440. With the electronic permittivity ε = 2.72, the hydrogen model binds an exciton by 13.606 eV × μ/ε² = 812 meV, at a radius of 0.529 Å × ε/μ = 3.3 Å. That radius is under 8 Å, the least at which the model is trusted here, so the number only says that the exciton is tightly bound.

#### Error bars

Each value was found again from the coarser mesh's spectrum, and with the gap raised by its own error bar. Its error bar is the root of the sum of the two changes' squares. That covers the sampling of the Brillouin zone alone. The last column has each value with r²SCAN+rVV10's own gap, and so shows how much it hangs on the functional. Neither covers excitons, local fields or the lattice's motion.

|  | Finer mesh | Coarser mesh | Gap raised by its error bar | ± | With no shift |
| --- | --- | --- | --- | --- | --- |
| Mean electronic permittivity after the shift | 2.716 | 2.716 | 2.716 | 0.000 | 2.895 |
| Least principal permittivity | 2.576 | 2.576 | 2.576 | 0.000 | 2.737 |
| Greatest principal permittivity | 2.843 | 2.843 | 2.843 | 0.000 | 3.038 |
| Mean index at 589 nm | 1.6628 | 1.6627 | 1.6628 | 0.0001 | 1.7222 |
| Birefringence at 589 nm without local fields | 0.0839 | 0.0842 | 0.0839 | 0.0003 | 0.0932 |
| Abbe number | 63.7 | 63.7 | 63.7 | 0.0 | 48.0 |
| Energy at which absorption first reaches 1 per µm (eV) | 6.503 | 6.558 | 6.504 | 0.055 | 5.300 |
| Absorption 0.5 eV above the least direct gap (1/µm) | 1.23 | 0.88 | 1.23 | 0.35 | 0.99 |
| Absorption 1 eV above the least direct gap (1/µm) | 4.66 | 3.75 | 4.66 | 0.90 | 3.80 |
| Reflectance at 589 nm (%) | 6.20 | 6.20 | 6.20 | 0.00 | 7.04 |

The error bar of HSE06's gaps is the 0.0002 eV between its two meshes, and covers the mesh alone.

### Means over the orderings

The weights are scaled to add to one: 0.821 and 0.179. The spread is the weighted standard deviation, and the error bar is the weighted mean of the orderings' own.

|  | F3-1 (P-1) | F3-7 (P1) | Weighted mean | Spread |
| --- | --- | --- | --- | --- |
| Gap in r²SCAN+rVV10 (eV) | 4.56 | 4.80 | 4.60 | 0.09 |
| Least direct gap in r²SCAN+rVV10 (eV) | 4.56 | 4.80 | 4.60 | 0.09 |
| Gap in HSE06 (eV) | 5.82 | 6.03 | 5.86 ± 0.02 | 0.08 |
| Least direct gap after the shift (eV) | 5.82 | 6.03 | 5.86 ± 0.02 | 0.08 |
| Mean electronic permittivity after the shift | 2.72 | 2.72 | 2.72 ± 0.01 | 0.00 |
| Most that the missing bands could add to it, by the sum rule | 0.50 | 0.76 | 0.55 | 0.10 |
| Least principal permittivity | 2.57 | 2.58 | 2.57 ± 0.01 | 0.00 |
| Greatest principal permittivity | 2.85 | 2.84 | 2.85 ± 0.01 | 0.00 |
| Mean permittivity with no shift | 2.90 | 2.89 | 2.90 | 0.00 |
| Mean index at 589 nm | 1.663 | 1.663 | 1.663 ± 0.001 | 0.000 |
| Birefringence at 589 nm without local fields | 0.090 | 0.084 | 0.089 ± 0.001 | 0.002 |
| Abbe number | 64 | 64 | 64 ± 1 | 0 |
| Energy at which absorption first reaches 1 per µm (eV) | 6.20 | 6.50 | 6.25 ± 0.09 | 0.12 |
| Absorption 0.5 eV above the least direct gap (1/µm) | 2.1 | 1.2 | 1.9 ± 0.8 | 0.3 |
| Absorption 1 eV above the least direct gap (1/µm) | 4.7 | 4.7 | 4.7 ± 0.9 | 0.0 |
| Exciton's radius in the hydrogen model (Å) | 3.3 | 3.3 | 3.3 | 0.0 |
| Reflectance at 589 nm (%) | 6.2 | 6.2 | 6.2 ± 0.1 | 0.0 |

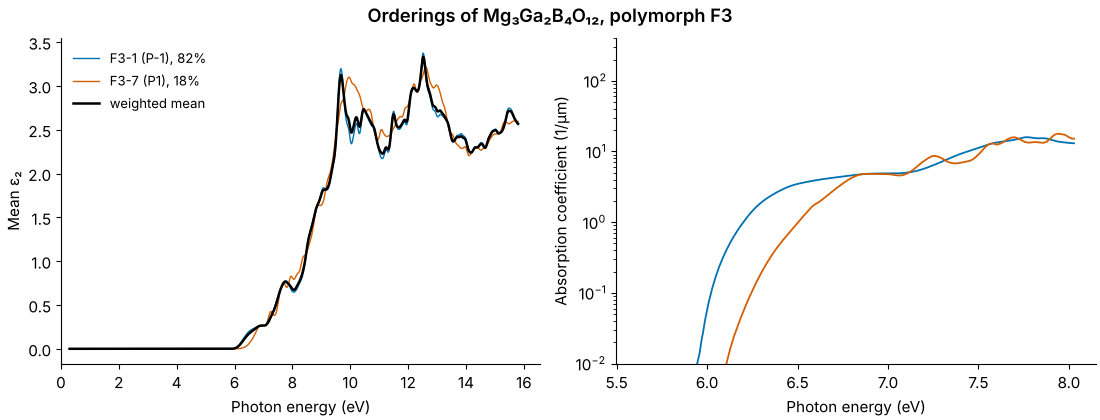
The mean ε₂ of each ordering, with the weight that it stands for at 300 K, and their weighted mean, smoothed by 0.05 eV (left), and each one's absorption near its edge (right). Any shift is each ordering's own.

### Limits

The shift rests on HSE06. Another hybrid can give another gap, which the error bars don't cover.

The exciton's radius is too small for the hydrogen model, so its binding is only a rough size.

Local fields differ between the axes, so they can change the birefringence by far more than its error bar here. A self-consistent response to a field includes them, and this spectrum doesn't.



Further known sources of error: the limited number of empty bands.

## Carrier masses of Mg3Ga2B4O12 (F3)

The bands are VASP's, in r²SCAN, with a Hubbard U where the polymorph has one.

The values are those of one ordering, F3-1, which stands for 82% of the polymorph at 300 K. The other orderings are left out, and so is the scattering by disorder.

### The bands

The cell, in Å, is the one relaxed in r²SCAN+rVV10, with 21 atoms. Tensors below are in its Cartesian frame, directions in square brackets are the nearest short multiples of its vectors, within 8°, and k-points are fractions of its reciprocal vectors.

```
    3.1188    -0.0382    -0.0238
   -0.7020     7.5867    -0.0063
   -1.5364    -1.5056     8.4604
```

The density was found in r²SCAN without spin–orbit coupling, in VASP, with plane waves to 500 eV on an 8×4×3 mesh. rVV10, which serves the forces, is left out.

VASP printed these iterations, with the energy, its change and the residuals:

```
       N       E                     dE             d eps       ncg     rms          rms(c)
DAV:   1    -0.191680238696E+03   -0.19168E+03   -0.37271E+00  9762   0.165E+01    0.194E+00
DAV:   2    -0.191653312270E+03    0.26926E-01   -0.32957E-01 12904   0.532E+00    0.241E+00
DAV:   3    -0.191656604321E+03   -0.32921E-02   -0.32740E-02 13234   0.104E+00    0.251E+00
DAV:   4    -0.191658358366E+03   -0.17540E-02   -0.10885E-02 14304   0.705E-01    0.145E+00
DAV:   5    -0.191650860166E+03    0.74982E-02   -0.17983E-02 12713   0.823E-01    0.197E+00
DAV:   6    -0.191652423154E+03   -0.15630E-02   -0.47722E-03 12312   0.492E-01    0.225E-01
DAV:   7    -0.191652514295E+03   -0.91141E-04   -0.41126E-04 13800   0.106E-01    0.167E-01
DAV:   8    -0.191652489804E+03    0.24491E-04   -0.18139E-05  7449   0.284E-02    0.180E-01
DAV:   9    -0.191653080397E+03   -0.59059E-03   -0.14560E-04 10234   0.153E-01    0.398E-01
DAV:  10    -0.191653985868E+03   -0.90547E-03   -0.63280E-04 14177   0.240E-01    0.110E+00
DAV:  11    -0.191654106980E+03   -0.12111E-03   -0.88188E-05  8095   0.629E-02    0.125E+00
DAV:  12    -0.191654462641E+03   -0.35566E-03   -0.48217E-05  7495   0.106E-01    0.166E+00
DAV:  13    -0.191654555581E+03   -0.92941E-04   -0.63791E-05  7362   0.449E-02    0.176E+00
DAV:  14    -0.191654536379E+03    0.19202E-04   -0.11998E-05  6139   0.331E-02    0.172E+00
DAV:  15    -0.191654080549E+03    0.45583E-03   -0.33898E-05  6320   0.112E-01    0.117E+00
DAV:  16    -0.191653151614E+03    0.92894E-03   -0.43704E-04 12058   0.194E-01    0.363E-01
DAV:  17    -0.191652939334E+03    0.21228E-03   -0.78313E-05  7323   0.594E-02    0.176E-01
DAV:  18    -0.191652772118E+03    0.16722E-03   -0.25637E-05  6177   0.359E-02    0.211E-02
DAV:  19    -0.191652726528E+03    0.45589E-04   -0.19051E-05  6104   0.345E-02    0.285E-02
DAV:  20    -0.191652747099E+03   -0.20571E-04   -0.63214E-06  5672   0.256E-02    0.136E-02
DAV:  21    -0.191652764428E+03   -0.17328E-04   -0.18178E-06  5185   0.106E-02    0.348E-03
DAV:  22    -0.191652767149E+03   -0.27218E-05   -0.56778E-07  4990   0.794E-03
   1 F= -.19165277E+03 E0= -.19165277E+03  d E =-.313646E-27
```

Transport needs the bands' slopes within a few kT of each edge, which a uniform mesh smooths over where a valley is narrow. So the levels were found on a 14×6×6 mesh, and its spacing was then halved, up to three times, wherever a band bends sharply near an edge. That gave 309 distinct k-points, 256 of them on the uniform mesh. 9 valence and 2 conduction bands come within 1.2 eV of the edges, and BoltzTraP2 fitted each by a Fourier series that reaches 94 Å in real space. The density, the levels and the fit took 831 s on 16 CPUs (AMD EPYC).

These are the levels in eV that VASP returned at the 160 k-points that come nearest to either edge, with the nearest first. V1 is the highest valence level and C1 the lowest conduction level.

| k | V3 | V2 | V1 | C1 | C2 |
| --- | --- | --- | --- | --- | --- |
| (0, 0, 0) | 2.5173 | 3.0346 | 3.1644 | 7.7671 | 9.4613 |
| (0.107, −0.083, 0) | 2.4641 | 3.0126 | 3.1698 | 8.2018 | 9.7569 |
| (0.071, −0.083, 0) | 2.4936 | 3.0248 | 3.1672 | 7.9836 | 9.5978 |
| (0.107, 0, −0.083) | 2.4431 | 3.0283 | 3.1661 | 8.1858 | 9.7575 |
| (0.071, 0, 0) | 2.4779 | 3.0215 | 3.1659 | 7.9662 | 9.6026 |
| (0.107, 0, 0) | 2.4437 | 3.0074 | 3.1654 | 8.1933 | 9.7584 |
| (0.036, 0, 0) | 2.5064 | 3.0312 | 3.1650 | 7.8185 | 9.4981 |
| (0.071, 0, −0.083) | 2.4759 | 3.0334 | 3.1638 | 7.9674 | 9.6018 |
| (0.143, −0.167, 0) | 2.4500 | 3.0022 | 3.1635 | 8.5328 | 9.9157 |
| (0.036, −0.083, 0) | 2.5149 | 3.0321 | 3.1628 | 7.8460 | 9.4910 |
| (0.143, 0, 0) | 2.4148 | 2.9899 | 3.1623 | 8.4770 | 9.9417 |
| (0.036, 0, −0.083) | 2.5057 | 3.0302 | 3.1603 | 7.8301 | 9.4971 |
| (0.071, −0.083, 0.083) | 2.4943 | 2.9912 | 3.1597 | 8.0141 | 9.5931 |
| (0.036, −0.083, 0.083) | 2.5121 | 3.0068 | 3.1592 | 7.8691 | 9.4857 |
| (0, 0.083, 0) | 2.5186 | 3.0337 | 3.1583 | 7.8044 | 9.4519 |
| (0, 0.083, −0.083) | 2.5115 | 3.0207 | 3.1578 | 7.8181 | 9.4465 |
| (0, 0, 0.083) | 2.5199 | 3.0190 | 3.1575 | 7.7894 | 9.4598 |
| (0.071, −0.167, 0) | 2.5049 | 3.0263 | 3.1567 | 8.0671 | 9.5662 |
| (0.036, 0.083, −0.083) | 2.4884 | 3.0296 | 3.1567 | 7.8673 | 9.4802 |
| (0.071, 0.083, −0.083) | 2.4481 | 3.0311 | 3.1558 | 8.0110 | 9.5798 |
| (0.036, 0, 0.083) | 2.5134 | 3.0025 | 3.1556 | 7.8499 | 9.4966 |
| (0.036, 0.083, 0) | 2.5001 | 3.0287 | 3.1550 | 7.8639 | 9.4853 |
| (0.143, 0, −0.167) | 2.4382 | 3.0231 | 3.1546 | 8.4794 | 9.9387 |
| (0.107, 0.083, −0.083) | 2.4094 | 3.0244 | 3.1542 | 8.2330 | 9.7285 |
| (0.214, −0.167, 0) | 2.3941 | 2.9582 | 3.1538 | 9.1370 | 10.2668 |
| (0.071, 0, 0.083) | 2.4902 | 2.9846 | 3.1538 | 8.0041 | 9.6014 |
| (0.071, 0.083, 0) | 2.4637 | 3.0181 | 3.1525 | 8.0171 | 9.5846 |
| (0.036, −0.083, −0.083) | 2.5231 | 3.0295 | 3.1510 | 7.8653 | 9.4942 |
| (0.036, −0.167, 0.083) | 2.5111 | 3.0117 | 3.1509 | 7.9571 | 9.4499 |
| (0.036, −0.167, 0) | 2.5220 | 3.0311 | 3.1495 | 7.9428 | 9.4580 |
| (0.071, 0, −0.167) | 2.4919 | 3.0189 | 3.1474 | 8.0078 | 9.5991 |
| (0.214, 0, −0.167) | 2.3941 | 2.9913 | 3.1470 | 9.0938 | 10.2800 |
| (0, 0.167, −0.083) | 2.5079 | 3.0218 | 3.1463 | 7.9169 | 9.4076 |
| (0.214, 0, 0) | 2.3647 | 2.9499 | 3.1455 | 9.1126 | 10.2804 |
| (0, 0.083, 0.083) | 2.5294 | 3.0177 | 3.1447 | 7.8339 | 9.4545 |
| (0.036, 0.083, −0.167) | 2.4925 | 3.0034 | 3.1443 | 7.9113 | 9.4738 |
| (0, 0.083, −0.167) | 2.5101 | 2.9817 | 3.1428 | 7.8722 | 9.4399 |
| (0.036, 0, −0.167) | 2.5166 | 3.0011 | 3.1421 | 7.8826 | 9.4933 |
| (0, 0.167, 0) | 2.5212 | 3.0309 | 3.1420 | 7.9116 | 9.4157 |
| (0.036, 0.167, −0.083) | 2.4807 | 3.0278 | 3.1414 | 7.9731 | 9.4354 |
| (0.036, −0.083, 0.167) | 2.5125 | 2.9592 | 3.1410 | 7.9300 | 9.4794 |
| (0.036, 0.083, 0.083) | 2.5155 | 3.0008 | 3.1404 | 7.9016 | 9.4877 |
| (0, 0, 0.167) | 2.5284 | 2.9770 | 3.1377 | 7.8517 | 9.4554 |
| (0.214, −0.167, −0.167) | 2.4281 | 2.9955 | 3.1365 | 9.1306 | 10.2706 |
| (0.036, −0.167, 0.167) | 2.5020 | 2.9725 | 3.1362 | 8.0078 | 9.4424 |
| (0.071, −0.167, 0.167) | 2.4888 | 2.9566 | 3.1361 | 8.1432 | 9.5525 |
| (0.036, 0.167, 0) | 2.4980 | 3.0256 | 3.1360 | 7.9769 | 9.4432 |
| (0, 0.167, −0.167) | 2.4977 | 2.9903 | 3.1352 | 7.9605 | 9.3994 |
| (0.036, 0, 0.167) | 2.5229 | 2.9526 | 3.1339 | 7.9181 | 9.4920 |
| (0.036, 0.167, −0.167) | 2.4794 | 3.0070 | 3.1333 | 8.0070 | 9.4274 |
| (0.036, −0.167, −0.083) | 2.5355 | 3.0275 | 3.1316 | 7.9679 | 9.4645 |
| (0.071, 0.167, 0) | 2.4556 | 3.0156 | 3.1315 | 8.1309 | 9.5339 |
| (0.071, 0.167, −0.167) | 2.4537 | 3.0182 | 3.1306 | 8.1422 | 9.5192 |
| (0.143, −0.167, −0.167) | 2.4757 | 3.0245 | 3.1305 | 8.5565 | 9.9262 |
| (0.071, 0, 0.167) | 2.5032 | 2.9331 | 3.1304 | 8.0734 | 9.5976 |
| (0.036, −0.25, 0) | 2.5251 | 3.0276 | 3.1296 | 8.0975 | 9.3830 |
| (0.143, −0.167, 0.167) | 2.4394 | 2.9286 | 3.1292 | 8.6130 | 9.9076 |
| (0.286, −0.167, 0) | 2.3273 | 2.9059 | 3.1272 | 9.6437 | 10.1286 |
| (0, 0.25, −0.083) | 2.5096 | 3.0213 | 3.1271 | 8.0747 | 9.3278 |
| (0.036, −0.083, −0.167) | 2.5365 | 3.0010 | 3.1265 | 7.9234 | 9.4936 |
| (0.143, −0.333, 0) | 2.4498 | 3.0071 | 3.1259 | 8.7719 | 9.7399 |
| (0, 0.167, 0.083) | 2.5366 | 3.0168 | 3.1235 | 7.9456 | 9.4214 |
| (0.286, −0.167, −0.167) | 2.3770 | 2.9431 | 3.1223 | 9.6279 | 10.1021 |
| (0.036, −0.25, 0.167) | 2.4985 | 2.9868 | 3.1219 | 8.1434 | 9.3684 |
| (0.143, 0.167, 0) | 2.3730 | 2.9845 | 3.1217 | 8.6301 | 9.8385 |
| (0.143, 0, 0.167) | 2.4466 | 2.9109 | 3.1215 | 8.5761 | 9.9405 |
| (0.143, 0.167, −0.167) | 2.3820 | 3.0149 | 3.1211 | 8.6134 | 9.8279 |
| (0, 0.25, 0) | 2.5232 | 3.0266 | 3.1210 | 8.0759 | 9.3354 |
| (0.286, 0, −0.167) | 2.3406 | 2.9463 | 3.1207 | 9.6271 | 10.0895 |
| (0, 0.083, 0.167) | 2.5430 | 2.9780 | 3.1205 | 7.9006 | 9.4530 |
| (0.036, 0.25, −0.083) | 2.4859 | 3.0245 | 3.1201 | 8.1356 | 9.3486 |
| (0.036, 0.083, −0.25) | 2.5224 | 2.9596 | 3.1200 | 7.9871 | 9.4672 |
| (0.214, −0.333, 0) | 2.4036 | 2.9662 | 3.1185 | 9.2841 | 10.1285 |
| (0, 0.25, −0.167) | 2.5050 | 2.9988 | 3.1179 | 8.1073 | 9.3208 |
| (0.071, −0.333, 0) | 2.5057 | 3.0223 | 3.1172 | 8.3877 | 9.3738 |
| (0, 0.083, −0.25) | 2.5276 | 2.9298 | 3.1164 | 7.9559 | 9.4329 |
| (0.036, 0, −0.25) | 2.5374 | 2.9548 | 3.1138 | 7.9656 | 9.4867 |
| (0.286, 0, 0) | 2.2931 | 2.9159 | 3.1137 | 9.6413 | 10.1440 |
| (0.036, 0.167, −0.25) | 2.5138 | 2.9697 | 3.1130 | 8.0720 | 9.4209 |
| (0, 0.167, −0.25) | 2.5171 | 2.9451 | 3.1121 | 8.0337 | 9.3934 |
| (0.214, −0.167, 0.167) | 2.3808 | 2.8996 | 3.1119 | 9.2000 | 10.2629 |
| (0.071, −0.167, −0.167) | 2.5303 | 3.0185 | 3.1106 | 8.1318 | 9.5769 |
| (0, 0, 0.25) | 2.5441 | 2.9237 | 3.1084 | 7.9415 | 9.4475 |
| (0.071, −0.333, 0.167) | 2.4683 | 2.9888 | 3.1064 | 8.4270 | 9.3685 |
| (0.143, −0.333, 0.167) | 2.3938 | 2.9619 | 3.1058 | 8.8215 | 9.7342 |
| (0.214, 0, 0.167) | 2.3839 | 2.8999 | 3.1047 | 9.1802 | 10.2779 |
| (0.214, 0.167, 0) | 2.3423 | 2.9477 | 3.1026 | 9.2248 | 10.1682 |
| (0, 0.333, 0) | 2.5246 | 3.0218 | 3.1019 | 8.2792 | 9.2023 |
| (0.214, 0.167, −0.167) | 2.3358 | 2.9822 | 3.1018 | 9.1977 | 10.1658 |
| (0, 0.25, −0.25) | 2.5185 | 2.9639 | 3.0978 | 8.1672 | 9.3165 |
| (0.214, 0, −0.333) | 2.4419 | 2.9950 | 3.0971 | 9.1410 | 10.2771 |
| (0, 0.333, −0.167) | 2.5130 | 3.0048 | 3.0960 | 8.2967 | 9.1993 |
| (0.286, −0.333, 0) | 2.3560 | 2.9031 | 3.0959 | 9.6909 | 10.0298 |
| (0, 0.167, 0.167) | 2.5520 | 2.9839 | 3.0958 | 8.0120 | 9.4229 |
| (0.036, 0.25, −0.25) | 2.5124 | 2.9814 | 3.0952 | 8.2119 | 9.3373 |
| (0.143, 0, −0.333) | 2.4845 | 2.9912 | 3.0950 | 8.5827 | 9.9346 |
| (0.071, 0.167, 0.167) | 2.5011 | 2.9483 | 3.0925 | 8.2427 | 9.5380 |
| (0.071, 0.333, 0) | 2.4609 | 3.0136 | 3.0923 | 8.4907 | 9.2936 |
| (0.143, 0.167, 0.167) | 2.4267 | 2.9254 | 3.0901 | 8.7243 | 9.8383 |
| (0.357, −0.167, −0.167) | 2.3172 | 2.8915 | 3.0896 | 9.6338 | 9.8026 |
| (0.214, −0.333, 0.167) | 2.3441 | 2.9166 | 3.0889 | 9.3307 | 10.1145 |
| (0.143, 0.5, 0) | 2.4123 | 3.0014 | 3.0883 | 9.0676 | 9.4716 |
| (0.357, −0.167, 0) | 2.2474 | 2.8685 | 3.0875 | 9.6607 | 9.7604 |
| (0.071, 0.5, 0) | 2.4846 | 3.0153 | 3.0873 | 8.7504 | 9.0688 |
| (0.071, 0, −0.333) | 2.5363 | 2.9413 | 3.0862 | 8.1665 | 9.5879 |
| (0.071, 0.167, −0.333) | 2.5209 | 2.9573 | 3.0858 | 8.2690 | 9.5093 |
| (0.143, 0.333, 0) | 2.3676 | 2.9909 | 3.0855 | 8.9300 | 9.5937 |
| (0.286, 0, −0.333) | 2.3976 | 2.9645 | 3.0852 | 9.6378 | 10.0627 |
| (0, 0.5, 0) | 2.5257 | 3.0167 | 3.0844 | 8.6332 | 8.9065 |
| (0.286, −0.167, 0.167) | 2.3101 | 2.8740 | 3.0840 | 9.6810 | 10.0747 |
| (0.071, 0.333, −0.167) | 2.4689 | 3.0152 | 3.0824 | 8.4842 | 9.2944 |
| (0, 0.167, −0.333) | 2.5451 | 2.9013 | 3.0821 | 8.1203 | 9.3905 |
| (0.143, 0.167, −0.333) | 2.4606 | 2.9931 | 3.0816 | 8.6892 | 9.8172 |
| (0.357, 0, −0.167) | 2.2736 | 2.9151 | 3.0801 | 9.6893 | 9.8234 |
| (0.214, −0.333, −0.167) | 2.4385 | 2.9939 | 3.0781 | 9.2861 | 10.1312 |
| (0, 0, 0.333) | 2.5619 | 2.8784 | 3.0760 | 8.0381 | 9.4359 |
| (0.286, 0, 0.167) | 2.3039 | 2.8989 | 3.0755 | 9.6650 | 10.1798 |
| (0.071, −0.167, 0.333) | 2.4946 | 2.8701 | 3.0752 | 8.2982 | 9.5487 |
| (0.214, 0.5, 0) | 2.3792 | 2.9660 | 3.0752 | 9.4701 | 9.9376 |
| (0.214, 0.167, 0.167) | 2.3690 | 2.9118 | 3.0751 | 9.2816 | 10.1591 |
| (0.143, 0.5, 0.167) | 2.3657 | 2.9761 | 3.0740 | 9.0981 | 9.4841 |
| (0.143, −0.333, −0.167) | 2.4809 | 3.0191 | 3.0725 | 8.8045 | 9.7482 |
| (0.286, 0.167, −0.167) | 2.3013 | 2.9436 | 3.0709 | 9.6691 | 10.0554 |
| (0.286, −0.333, −0.167) | 2.3985 | 2.9413 | 3.0706 | 9.6679 | 10.0819 |
| (0.071, 0.5, 0.167) | 2.4710 | 2.9988 | 3.0705 | 8.7782 | 9.0905 |
| (0.071, 0, 0.333) | 2.5209 | 2.8568 | 3.0704 | 8.2407 | 9.5828 |
| (0.357, 0, 0) | 2.1942 | 2.9055 | 3.0696 | 9.6801 | 9.8351 |
| (0.286, 0.167, 0) | 2.2909 | 2.9220 | 3.0691 | 9.6868 | 10.0771 |
| (0.214, 0.167, −0.333) | 2.4077 | 2.9855 | 3.0686 | 9.2255 | 10.1546 |
| (0.214, 0.333, 0) | 2.3453 | 2.9558 | 3.0681 | 9.4222 | 9.9762 |
| (0.143, 0.333, −0.167) | 2.3798 | 3.0068 | 3.0680 | 8.9087 | 9.5973 |
| (0.143, 0.333, 0.167) | 2.3943 | 2.9572 | 3.0666 | 8.9962 | 9.5936 |
| (0.143, 0, 0.333) | 2.4653 | 2.8771 | 3.0660 | 8.6891 | 9.9357 |
| (0.143, −0.167, 0.333) | 2.4434 | 2.8694 | 3.0656 | 8.7277 | 9.9104 |
| (0.357, −0.333, 0) | 2.3027 | 2.8380 | 3.0641 | 9.6046 | 9.6949 |
| (0.071, 0.333, 0.167) | 2.4876 | 2.9805 | 3.0625 | 8.5757 | 9.2972 |
| (0.286, −0.167, −0.333) | 2.4034 | 2.9644 | 3.0611 | 9.6496 | 10.0427 |
| (0.286, −0.333, 0.167) | 2.2960 | 2.8622 | 3.0608 | 9.7309 | 9.9773 |
| (0.357, 0, −0.333) | 2.3473 | 2.9294 | 3.0594 | 9.7101 | 9.7851 |
| (0.071, −0.333, −0.167) | 2.5345 | 3.0176 | 3.0590 | 8.4515 | 9.3824 |
| (0.214, −0.167, −0.333) | 2.4418 | 2.9955 | 3.0590 | 9.1871 | 10.2700 |
| (0, 0.5, 0.167) | 2.5324 | 3.0079 | 3.0575 | 8.6599 | 8.9253 |
| (0.214, 0.5, 0.167) | 2.3214 | 2.9331 | 3.0566 | 9.5006 | 9.9263 |
| (0.071, −0.333, 0.333) | 2.4738 | 2.9292 | 3.0553 | 8.5368 | 9.3716 |
| (0, 0.333, 0.167) | 2.5513 | 3.0005 | 3.0543 | 8.3635 | 9.2091 |
| (0, 0.333, −0.333) | 2.5352 | 2.9530 | 3.0538 | 8.4019 | 9.2025 |
| (0.214, 0, 0.333) | 2.4129 | 2.9050 | 3.0538 | 9.2316 | 10.2751 |
| (0.143, −0.167, −0.333) | 2.4841 | 2.9873 | 3.0514 | 8.6656 | 9.9289 |
| (0.214, 0.333, 0.167) | 2.3541 | 2.9286 | 3.0500 | 9.4593 | 9.9666 |
| (0.357, −0.333, −0.167) | 2.3525 | 2.8752 | 3.0499 | 9.5780 | 9.7230 |
| (0.214, −0.167, 0.333) | 2.3940 | 2.8773 | 3.0498 | 9.2606 | 10.2626 |
| (0.071, 0.5, −0.167) | 2.5058 | 3.0136 | 3.0491 | 8.7749 | 9.0769 |
| (0.214, 0.333, −0.167) | 2.3299 | 2.9761 | 3.0486 | 9.3965 | 9.9816 |
| (0.286, 0.5, 0) | 2.3605 | 2.9112 | 3.0484 | 9.7514 | 9.9769 |
| (0.143, 0.167, 0.333) | 2.4542 | 2.9091 | 3.0483 | 8.8092 | 9.8276 |
| (0.357, −0.167, −0.333) | 2.3602 | 2.9188 | 3.0480 | 9.6214 | 9.8097 |
| (0.357, −0.167, 0.167) | 2.2306 | 2.8674 | 3.0477 | 9.6938 | 9.7096 |
| (0.143, −0.333, 0.333) | 2.3718 | 2.9049 | 3.0476 | 8.9100 | 9.7361 |
| (0.071, 0.167, 0.333) | 2.5259 | 2.8950 | 3.0468 | 8.3818 | 9.5268 |
| (0.286, 0.167, −0.333) | 2.3605 | 2.9513 | 3.0462 | 9.6573 | 10.0753 |

BoltzTraP2 returned 3.1710 eV for the valence band's top and 7.7671 eV for the conduction band's bottom. Their difference is a gap of 4.596 eV, against 4.562 eV in the run that relaxed the cell, which had rVV10 and other settings. A semilocal gap is too narrow, and a hybrid functional widens it by mixing in exact exchange. In separate runs in our DFT code, the dielectric-dependent hybrid of r²SCAN made this state's gap 3.059 eV wider than r²SCAN did, so for transport the two sides were moved that much further apart. That matters only for carriers that heat excites across it, and leaves the masses as they are.

A series can swing between its points, so 32 further k-points beside the edges were calculated and kept out of the fit:

| k | V1 calculated | V1 fitted | C1 calculated | C1 fitted |
| --- | --- | --- | --- | --- |
| (0.002, −0.012, −0.007) | 3.1642 | 3.1642 | 7.7682 | 7.7682 |
| (−0.011, −0.009, 0.019) | 3.1642 | 3.1642 | 7.7731 | 7.7732 |
| (−0.007, 0.032, −0.047) | 3.1628 | 3.1628 | 7.7804 | 7.7805 |
| (−0.029, 0.059, 0.038) | 3.1612 | 3.1612 | 7.8181 | 7.8181 |
| (0.002, −0.012, 0.159) | 3.1411 | 3.1411 | 7.8449 | 7.8449 |
| (−0.011, −0.009, 0.185) | 3.1344 | 3.1343 | 7.8679 | 7.8679 |
| (−0.007, 0.032, 0.12) | 3.1468 | 3.1467 | 7.8202 | 7.8200 |
| (−0.029, 0.059, 0.205) | 3.1180 | 3.1178 | 7.9295 | 7.9295 |
| (0.002, 0.155, −0.007) | 3.1454 | 3.1453 | 7.8925 | 7.8923 |
| (−0.011, 0.158, 0.019) | 3.1433 | 3.1433 | 7.9007 | 7.9007 |
| (−0.007, 0.199, −0.047) | 3.1405 | 3.1405 | 7.9641 | 7.9650 |
| (−0.029, 0.226, 0.038) | 3.1266 | 3.1264 | 8.0444 | 8.0444 |
| (0.002, 0.155, −0.174) | 3.1353 | 3.1353 | 7.9496 | 7.9493 |
| (−0.011, 0.158, −0.148) | 3.1409 | 3.1409 | 7.9398 | 7.9397 |
| (−0.007, 0.199, −0.214) | 3.1185 | 3.1184 | 8.0482 | 8.0490 |
| (−0.029, 0.226, −0.129) | 3.1336 | 3.1336 | 8.0616 | 8.0625 |
| (0.074, −0.012, −0.007) | 3.1672 | 3.1673 | 7.9742 | 7.9741 |
| (0.06, −0.009, 0.019) | 3.1651 | 3.1651 | 7.9137 | 7.9138 |
| (0.065, 0.032, −0.047) | 3.1637 | 3.1638 | 7.9368 | 7.9368 |
| (0.042, 0.059, 0.038) | 3.1541 | 3.1542 | 7.8763 | 7.8763 |
| (0.074, −0.178, −0.007) | 3.1542 | 3.1541 | 8.0933 | 8.0927 |
| (0.06, −0.175, 0.019) | 3.1542 | 3.1543 | 8.0323 | 8.0320 |
| (0.065, −0.135, −0.047) | 3.1552 | 3.1551 | 7.9997 | 8.0007 |
| (0.042, −0.108, 0.038) | 3.1617 | 3.1617 | 7.8902 | 7.8902 |
| (0.145, −0.012, −0.007) | 3.1645 | 3.1645 | 8.4892 | 8.4892 |
| (0.132, −0.009, 0.019) | 3.1623 | 3.1624 | 8.3878 | 8.3887 |
| (0.136, 0.032, −0.047) | 3.1617 | 3.1616 | 8.4204 | 8.4201 |
| (0.114, 0.059, 0.038) | 3.1488 | 3.1488 | 8.2894 | 8.2905 |
| (0.145, −0.178, −0.007) | 3.1618 | 3.1619 | 8.5597 | 8.5586 |
| (0.132, −0.175, 0.019) | 3.1616 | 3.1616 | 8.4586 | 8.4583 |
| (0.136, −0.135, −0.047) | 3.1662 | 3.1664 | 8.4450 | 8.4465 |
| (0.114, −0.108, 0.038) | 3.1661 | 3.1661 | 8.2732 | 8.2742 |

Over all the bands, weighted by how near each level is to its edge, the root mean square miss is 0.1 meV. The series overshoots the calculated edges by 1 meV at most.

### Valleys and band edges

A valley is a minimum of a band's distance from the gap. Minima with a barrier of under 15 meV between them count as one valley, which is placed at a point of symmetry if it holds one, and its depth is that of its lowest point. These lie within 0.3 eV of their edge. Copies are those that symmetry makes, less any that are joined in that way, and more copies or bands hold more carriers at the same energy.

| Carriers | k | Depth (eV) | Copies | Bands |
| --- | --- | --- | --- | --- |
| holes | (0, 0, 0) | 0.000 | 1 | 1 |
| holes | (0, 0, 0) | 0.136 | 1 | 1 |
| electrons | (0, 0, 0) | 0.000 | 1 | 1 |

The highest valence band is 0.26 eV wide among the calculated points, and the lowest conduction band 2.00 eV.

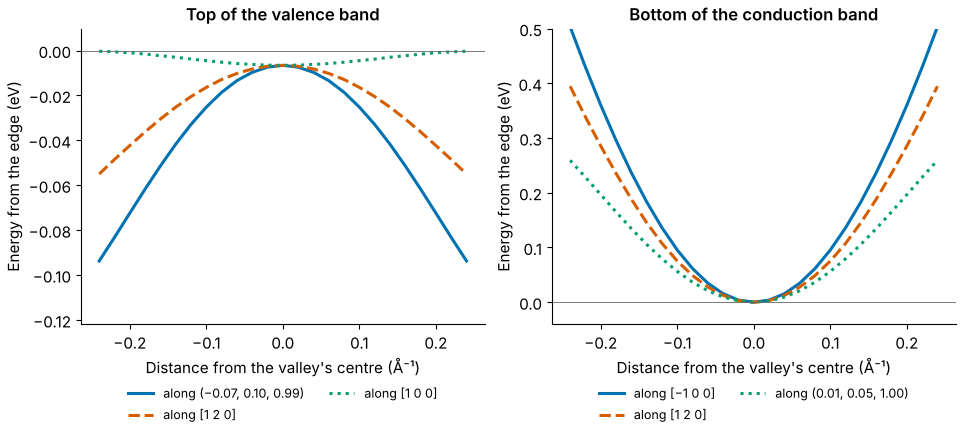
The interpolated bands of Mg3Ga2B4O12 (F3) near each edge, in r²SCAN, along the three principal axes of that side's conductivity. Thick lines are the band at the edge, and thin ones any of the next three that come into view. The two panels have their own scales.

The band at the holes' edge, in eV from that edge, through k = (0, 0, 0):

| Distance (Å⁻¹) | Along (−0.07, 0.10, 0.99) | Along [1 2 0] | Along [1 0 0] |
| --- | --- | --- | --- |
| −0.24 | −0.0937 | −0.0550 | −0.0003 |
| −0.22 | −0.0832 | −0.0485 | −0.0006 |
| −0.20 | −0.0724 | −0.0423 | −0.0010 |
| −0.18 | −0.0617 | −0.0362 | −0.0016 |
| −0.16 | −0.0514 | −0.0305 | −0.0023 |
| −0.14 | −0.0417 | −0.0252 | −0.0030 |
| −0.12 | −0.0329 | −0.0205 | −0.0038 |
| −0.10 | −0.0252 | −0.0164 | −0.0045 |
| −0.08 | −0.0186 | −0.0129 | −0.0052 |
| −0.06 | −0.0134 | −0.0102 | −0.0058 |
| −0.04 | −0.0097 | −0.0082 | −0.0062 |
| −0.02 | −0.0074 | −0.0070 | −0.0065 |
| 0.00 | −0.0066 | −0.0066 | −0.0066 |
| 0.02 | −0.0074 | −0.0070 | −0.0065 |
| 0.04 | −0.0097 | −0.0082 | −0.0062 |
| 0.06 | −0.0134 | −0.0102 | −0.0058 |
| 0.08 | −0.0186 | −0.0129 | −0.0052 |
| 0.10 | −0.0252 | −0.0164 | −0.0045 |
| 0.12 | −0.0329 | −0.0205 | −0.0038 |
| 0.14 | −0.0417 | −0.0252 | −0.0030 |
| 0.16 | −0.0514 | −0.0305 | −0.0023 |
| 0.18 | −0.0617 | −0.0362 | −0.0016 |
| 0.20 | −0.0724 | −0.0423 | −0.0010 |
| 0.22 | −0.0832 | −0.0485 | −0.0006 |
| 0.24 | −0.0937 | −0.0550 | −0.0003 |

Its rise is its mean move away from the gap at ±0.04 Å⁻¹, and a parabola has m/mₑ = 3.81 eV Å² × k² over that rise. These masses are the fitted series' at this one point, and the next section's average over all the warm carriers.

| Along | Rise (meV) | Mass (mₑ) |
| --- | --- | --- |
| (−0.07, 0.10, 0.99) | 3.10 | 2.0 |
| [1 2 0] | 1.60 | 3.8 |
| [1 0 0] | −0.40 | bends towards the gap |

The band at the electrons' edge, in eV from that edge, through k = (0, 0, 0):

| Distance (Å⁻¹) | Along [−1 0 0] | Along [1 2 0] | Along (0.01, 0.05, 1.00) |
| --- | --- | --- | --- |
| −0.24 | 0.5034 | 0.3947 | 0.2594 |
| −0.22 | 0.4296 | 0.3385 | 0.2284 |
| −0.20 | 0.3602 | 0.2856 | 0.1966 |
| −0.18 | 0.2958 | 0.2354 | 0.1651 |
| −0.16 | 0.2367 | 0.1883 | 0.1345 |
| −0.14 | 0.1834 | 0.1454 | 0.1057 |
| −0.12 | 0.1362 | 0.1076 | 0.0795 |
| −0.10 | 0.0954 | 0.0753 | 0.0563 |
| −0.08 | 0.0615 | 0.0487 | 0.0366 |
| −0.06 | 0.0348 | 0.0277 | 0.0209 |
| −0.04 | 0.0155 | 0.0125 | 0.0094 |
| −0.02 | 0.0039 | 0.0031 | 0.0024 |
| 0.00 | 0.0000 | 0.0000 | 0.0000 |
| 0.02 | 0.0039 | 0.0031 | 0.0024 |
| 0.04 | 0.0155 | 0.0125 | 0.0094 |
| 0.06 | 0.0348 | 0.0277 | 0.0209 |
| 0.08 | 0.0615 | 0.0487 | 0.0366 |
| 0.10 | 0.0954 | 0.0753 | 0.0563 |
| 0.12 | 0.1362 | 0.1076 | 0.0795 |
| 0.14 | 0.1834 | 0.1454 | 0.1057 |
| 0.16 | 0.2367 | 0.1883 | 0.1345 |
| 0.18 | 0.2958 | 0.2354 | 0.1651 |
| 0.20 | 0.3602 | 0.2856 | 0.1966 |
| 0.22 | 0.4296 | 0.3385 | 0.2284 |
| 0.24 | 0.5034 | 0.3947 | 0.2594 |

Its rises and masses are found in the same way.

| Along | Rise (meV) | Mass (mₑ) |
| --- | --- | --- |
| [−1 0 0] | 15.50 | 0.39 |
| [1 2 0] | 12.50 | 0.49 |
| (0.01, 0.05, 1.00) | 9.40 | 0.65 |

### Effective masses

The mass that counts for conduction averages over every valley and band that the carriers occupy. With one time τ between collisions, σ = ne²τ/m, so the calculated σ/τ and n give the tensor 1/m without any knowledge of τ.

For holes at 300 K, BoltzTraP2 returned these densities and conductivities, with σ/τ in 10¹⁶ S/(m s):

| Fermi level into the band (eV) | Holes per cm³ | xx | xy | xz | yy | yz | zz |
| --- | --- | --- | --- | --- | --- | --- | --- |
| −0.270 | 1.39×10¹⁶ | 0.0019 | 0.0005 | −0.0011 | 0.0082 | 0.0008 | 0.0158 |
| −0.250 | 3.02×10¹⁶ | 0.0042 | 0.0010 | −0.0024 | 0.0179 | 0.0017 | 0.0342 |
| −0.230 | 6.54×10¹⁶ | 0.0090 | 0.0022 | −0.0051 | 0.0387 | 0.0038 | 0.0741 |
| −0.210 | 1.42×10¹⁷ | 0.0196 | 0.0048 | −0.0111 | 0.0840 | 0.0082 | 0.1607 |
| −0.190 | 3.07×10¹⁷ | 0.0425 | 0.0104 | −0.0240 | 0.1820 | 0.0178 | 0.3483 |
| −0.170 | 6.66×10¹⁷ | 0.0920 | 0.0224 | −0.0520 | 0.3943 | 0.0386 | 0.7547 |
| −0.150 | 1.44×10¹⁸ | 0.1994 | 0.0486 | −0.1127 | 0.8540 | 0.0835 | 1.6347 |
| −0.130 | 3.12×10¹⁸ | 0.4317 | 0.1052 | −0.2441 | 1.8482 | 0.1803 | 3.5381 |
| −0.110 | 6.75×10¹⁸ | 0.9333 | 0.2271 | −0.5277 | 3.9924 | 0.3884 | 7.6443 |
| −0.090 | 1.45×10¹⁹ | 2.0118 | 0.4884 | −1.1379 | 8.5897 | 0.8301 | 16.4544 |
| −0.070 | 3.11×10¹⁹ | 4.3090 | 1.0408 | −2.4390 | 18.3257 | 1.7457 | 35.1399 |
| −0.050 | 6.58×10¹⁹ | 9.1111 | 2.1775 | −5.1639 | 38.4287 | 3.5499 | 73.8425 |

Between those rows, the 1.0×10¹⁷ holes per cm³ of a net doping of 10¹⁷ have this σ/τ, in the same unit:

```
    0.013827     0.003371    -0.007816
    0.003371     0.059241     0.005795
   -0.007816     0.005795     0.113383
```

Dividing by ne²/mₑ = 0.2818, also in that unit, gives 1/m in 1/mₑ:

```
    0.04907     0.01196    -0.02774
    0.01196     0.21023     0.02057
   -0.02774     0.02057     0.40236
```

Its principal masses are 2.5 along (−0.07, 0.10, 0.99), 4.8 along [1 2 0] and 22 along [1 0 0]. The conductivity mass of grains side by side is their harmonic mean, 4.53 mₑ. The Fermi level lies 0.219 eV from the edge, inside the gap, where one parabolic band of free electrons would hold 5.25×10¹⁵ per cm³. The density-of-states mass is therefore (1.00×10¹⁷/5.25×10¹⁵)^(2/3) = 7.13 mₑ.

With four different tenths of the k-points left out of the fit, though never the two at the edges, the conductivity mass is 4.537, 4.522, 4.531 and 4.512. Its largest change, 0.022 mₑ, is taken as the error from the sampling.

For electrons at 300 K, BoltzTraP2 returned these densities and conductivities, with σ/τ in 10¹⁶ S/(m s):

| Fermi level into the band (eV) | Electrons per cm³ | xx | xy | xz | yy | yz | zz |
| --- | --- | --- | --- | --- | --- | --- | --- |
| −0.170 | 1.28×10¹⁶ | 0.0894 | −0.0008 | −0.0005 | 0.0704 | −0.0009 | 0.0515 |
| −0.150 | 2.77×10¹⁶ | 0.1936 | −0.0017 | −0.0012 | 0.1525 | −0.0019 | 0.1115 |
| −0.130 | 6.01×10¹⁶ | 0.4192 | −0.0037 | −0.0025 | 0.3301 | −0.0042 | 0.2415 |
| −0.110 | 1.30×10¹⁷ | 0.9062 | −0.0081 | −0.0054 | 0.7135 | −0.0091 | 0.5220 |
| −0.090 | 2.80×10¹⁷ | 1.9530 | −0.0174 | −0.0116 | 1.5378 | −0.0195 | 1.1247 |
| −0.070 | 5.99×10¹⁷ | 4.1821 | −0.0373 | −0.0249 | 3.2927 | −0.0417 | 2.4077 |
| −0.050 | 1.27×10¹⁸ | 8.8377 | −0.0788 | −0.0528 | 6.9569 | −0.0878 | 5.0844 |
| −0.030 | 2.61×10¹⁸ | 18.2055 | −0.1625 | −0.1093 | 14.3256 | −0.1794 | 10.4585 |
| −0.010 | 5.15×10¹⁸ | 35.8721 | −0.3212 | −0.2173 | 28.2084 | −0.3479 | 20.5512 |
| +0.010 | 9.52×10¹⁸ | 66.1550 | −0.5960 | −0.4062 | 51.9690 | −0.6250 | 37.7244 |
| +0.030 | 1.62×10¹⁹ | 112.4880 | −1.0249 | −0.7025 | 88.2513 | −1.0229 | 63.6976 |
| +0.050 | 2.55×10¹⁹ | 176.1170 | −1.6296 | −1.1221 | 137.9730 | −1.5278 | 98.7967 |
| +0.070 | 3.74×10¹⁹ | 256.3500 | −2.4112 | −1.6759 | 200.5480 | −2.1167 | 142.1630 |
| +0.090 | 5.15×10¹⁹ | 351.6460 | −3.3539 | −2.3677 | 274.7210 | −2.7841 | 192.4270 |
| +0.110 | 6.80×10¹⁹ | 460.4420 | −4.4309 | −3.1767 | 359.1530 | −3.5585 | 248.1840 |
| +0.130 | 8.64×10¹⁹ | 581.4660 | −5.6113 | −4.0794 | 452.6160 | −4.5034 | 308.1430 |

Between those rows, the 1.0×10¹⁷ electrons per cm³ of a net doping of 10¹⁷ have this σ/τ, in the same unit:

```
    0.6978    -0.0062    -0.0042
   -0.0062     0.5495    -0.0070
   -0.0042    -0.0070     0.4020
```

Dividing by ne²/mₑ = 0.2818, also in that unit, gives 1/m in 1/mₑ:

```
    2.476    -0.022    -0.015
   -0.022     1.950    -0.025
   -0.015    -0.025     1.426
```

Its principal masses are 0.40 along [1 0 0], 0.51 along [1 2 0] and 0.70 along (0.01, 0.05, 1.00). The conductivity mass of grains side by side is their harmonic mean, 0.513 mₑ. The Fermi level lies 0.117 eV from the edge, inside the gap, where one parabolic band of free electrons would hold 2.73×10¹⁷ per cm³. The density-of-states mass is therefore (1.00×10¹⁷/2.73×10¹⁷)^(2/3) = 0.512 mₑ.

With four different tenths of the k-points left out of the fit, though never the two at the edges, the conductivity mass is 0.5121, 0.5120, 0.5125 and 0.5118. Its largest change, 7.6×10⁻⁴ mₑ, is taken as the error from the sampling. BoltzTraP2's four fits and sums, for both carriers, took 22 s on 4 CPUs (AMD EPYC).

Hotter carriers reach further from the edge, where a band is no longer a parabola and other valleys begin:

| Carriers | T (K) | Lightest | Middle | Heaviest | Conductivity mass | Density-of-states mass |
| --- | --- | --- | --- | --- | --- | --- |
| holes | 300 | 2.46 | 4.78 | 21.8 | 4.53 | 7.13 |
| holes | 600 | 3.97 | 8.21 | 24.4 | 7.23 | 7.63 |
| holes | 900 | 5.85 | 12.3 | over 30 | 10.5 | 7.80 |
| electrons | 300 | 0.404 | 0.513 | 0.702 | 0.513 | 0.512 |
| electrons | 600 | 0.415 | 0.534 | 0.773 | 0.538 | 0.526 |
| electrons | 900 | 0.428 | 0.558 | 0.880 | 0.570 | 0.544 |

### The undoped crystal

A band holds carriers as N = 2(m kT/2πħ²)^(3/2) levels at its edge would, with m the density-of-states mass above. Heat then excites nᵢ = √(N_c N_v) exp(−E_g/2kT) of each kind. The gap is 4.596 + 3.059 = 7.655 eV, with the correction from the dielectric-dependent hybrid of r²SCAN, and is kept at its value for atoms at rest. Hybrids differ in how much exact exchange they mix in, and so in the gap. In the calculation of this polymorph's optics, HSE06 widens it by 5.856 − 4.604 = 1.252 eV. That would multiply nᵢ at 300 K by exp((3.059 − 1.252) eV/2kT), which is about 1.5×10¹⁵, and shows how uncertain nᵢ is.

| T (K) | N_c (per cm³) | N_v (per cm³) | E_g/2kT | nᵢ (per cm³) | Fermi level above the valence top (eV) |
| --- | --- | --- | --- | --- | --- |
| 300 | 9.19×10¹⁸ | 4.78×10²⁰ | 148.06 | 3.32×10⁻⁴⁵ | 3.879 |
| 600 | 2.71×10¹⁹ | 1.50×10²¹ | 74.03 | 1.43×10⁻¹² | 3.931 |
| 900 | 5.23×10¹⁹ | 2.84×10²¹ | 49.35 | 0.142 | 3.982 |

### The Hall effect

With one kind of carrier alone, a Hall measurement gives n/r in place of the carriers' density n. With one time between collisions, the factor r is 1 for a single parabolic band, and departs from it where bands are warped or where light and heavy carriers conduct together. The sums were taken on a mesh of 165×75×63. For each carrier, S is the sum of v²(−∂f/∂E) along an axis, in 1/mₑ, and A is that of the slopes times the band's curvature in the plane of two axes, in 1/mₑ². For a field along axis 3, r₃ = A₁₂/(S₁S₂), and likewise for the others. None is given where the carriers would have to move along an axis with a mass over 3, since they would hop. A time that changes with energy would raise r. The fit and these sums took 15 s on 16 CPUs (AMD EPYC).

For electrons, axes 1, 2 and 3 lie along [−1 0 0], [1 2 0] and (0.01, 0.05, 1.00).

| T (K) | Per cm³ | S₁ | S₂ | S₃ | A₂₃ | A₁₃ | A₁₂ | r₁ | r₂ | r₃ |
| --- | --- | --- | --- | --- | --- | --- | --- | --- | --- | --- |
| 300 | 10¹⁷ | 2.480 | 1.951 | 1.426 | 2.786 | 3.539 | 4.840 | 1.00 | 1.00 | 1.00 |
| 300 | 10¹⁹ | 2.467 | 1.937 | 1.404 | 2.723 | 3.468 | 4.780 | 1.00 | 1.00 | 1.00 |
| 300 | 10²⁰ | 2.376 | 1.845 | 1.242 | 2.299 | 2.958 | 4.387 | 1.00 | 1.00 | 1.00 |
| 600 | 10¹⁷ | 2.409 | 1.874 | 1.294 | 2.446 | 3.135 | 4.524 | 1.01 | 1.01 | 1.00 |
| 600 | 10¹⁹ | 2.400 | 1.865 | 1.278 | 2.405 | 3.086 | 4.486 | 1.01 | 1.01 | 1.00 |
| 600 | 10²⁰ | 2.329 | 1.787 | 1.139 | 2.064 | 2.677 | 4.172 | 1.01 | 1.01 | 1.00 |
| 900 | 10¹⁷ | 2.334 | 1.791 | 1.137 | 2.089 | 2.699 | 4.201 | 1.03 | 1.02 | 1.01 |
| 900 | 10¹⁹ | 2.327 | 1.783 | 1.123 | 2.057 | 2.659 | 4.172 | 1.03 | 1.02 | 1.01 |
| 900 | 10²⁰ | 2.269 | 1.718 | 0.9994 | 1.780 | 2.320 | 3.922 | 1.04 | 1.02 | 1.01 |

### Limits

A mass's error bar is its largest change when a tenth of the k-points is left out of the fit. That covers the sampling alone, and not the functional or the model. No Boltzmann mobility is given for holes. The holes' conductivity mass is over 3 electron masses, so they would go only about an atomic spacing between collisions, and band transport doesn't describe them. No Boltzmann mobility is given for electrons. It would need the static permittivity and the elastic constants of this cell from DFT. Whether the crystal can be doped is a question for its defects.
